# Simulated properties of Ba3Sr2PbSe6O18, polymorph F3

The nominal charges in Ba3Sr2PbSe6O18 are Ba +2, Sr +2, Pb +2, Se +4 and O -2. A structure search gave the polymorphs and their orderings their names. “The learned potential” is the interatomic potential of that search. Our DFT code, like VASP, is a plane-wave DFT code. These logs supplement a report on the compound, whose other calculations supply the inputs that aren't derived here.

F3-89, an ordering of polymorph F3, as relaxed in r²SCAN+rVV10 with no U, in fractional coordinates:
P1; a 8.846, b 10.640, c 10.875, α 104.3, β 93.3, γ 96.0
Ba 0.020 0.067 0.215
Ba 0.524 0.997 0.294
Ba 0.024 0.996 0.789
Ba 0.698 0.334 0.123
Ba 0.520 0.067 0.714
Ba 0.342 0.729 0.888
Sr 0.670 0.395 0.532
Sr 0.357 0.670 0.475
Sr 0.169 0.393 0.035
Sr 0.862 0.668 0.970
Pb 0.204 0.336 0.629
Pb 0.838 0.730 0.380
Se 0.209 0.992 0.484
Se 0.173 0.757 0.188
Se 0.037 0.655 0.650
Se 0.017 0.434 0.354
Se 0.867 0.326 0.805
Se 0.853 0.094 0.514
Se 0.709 0.987 0.983
Se 0.676 0.757 0.682
Se 0.541 0.658 0.156
Se 0.515 0.432 0.852
Se 0.366 0.323 0.308
Se 0.347 0.098 0.011
O 0.223 0.090 0.636
O 0.093 0.783 0.589
O 0.369 0.915 0.484
O 0.990 0.794 0.204
O 0.648 0.636 0.545
O 0.757 0.886 0.632
O 0.036 0.732 0.807
O 0.884 0.435 0.715
O 0.204 0.585 0.648
O 0.833 0.468 0.367
O 0.002 0.330 0.205
O 0.104 0.575 0.330
O 0.382 0.424 0.458
O 0.263 0.102 0.400
O 0.041 0.268 0.800
O 0.677 0.146 0.529
O 0.821 0.971 0.377
O 0.949 0.214 0.461
O 0.719 0.080 0.136
O 0.579 0.786 0.091
O 0.870 0.912 0.982
O 0.495 0.797 0.698
O 0.146 0.635 0.051
O 0.250 0.885 0.134
O 0.546 0.733 0.314
O 0.394 0.426 0.213
O 0.713 0.598 0.152
O 0.328 0.458 0.865
O 0.499 0.333 0.701
O 0.597 0.577 0.836
O 0.885 0.423 0.957
O 0.761 0.103 0.904
O 0.537 0.262 0.310
O 0.169 0.147 0.025
O 0.318 0.975 0.875
O 0.442 0.218 0.958
Ba has 9 O at 2.69–3.10 Å; Sr has 7 or 8 O at 2.56–2.94 Å; Pb has 7 or 9 O at 2.59–3.02 Å; Se has 3 O at 1.69–1.72 Å.
By those neighbours, the Ba polyhedra share corners and edges with one another and form sheets; the Sr polyhedra share edges with one another and form isolated groups; no two Pb share an anion; no two Se share an anion. All the bonds between cations and anions together form a three-dimensional network.

F3-376, an ordering of polymorph F3, as relaxed in r²SCAN+rVV10 with no U, in fractional coordinates:
P1; a 8.849, b 10.670, c 10.925, α 105.4, β 92.8, γ 97.0
Ba 0.527 0.001 0.292
Ba 0.852 0.734 0.383
Ba 0.357 0.660 0.463
Ba 0.518 0.069 0.715
Ba 0.349 0.733 0.884
Ba 0.855 0.662 0.960
Sr 0.675 0.397 0.542
Sr 0.033 0.006 0.803
Sr 0.163 0.401 0.049
Sr 0.702 0.331 0.133
Pb 0.201 0.330 0.632
Pb 0.011 0.069 0.213
Se 0.199 0.984 0.485
Se 0.180 0.766 0.180
Se 0.037 0.647 0.651
Se 0.011 0.433 0.343
Se 0.859 0.316 0.817
Se 0.854 0.111 0.512
Se 0.719 0.990 0.983
Se 0.690 0.764 0.686
Se 0.536 0.651 0.153
Se 0.509 0.431 0.846
Se 0.364 0.316 0.316
Se 0.350 0.103 0.016
O 0.206 0.076 0.640
O 0.090 0.753 0.563
O 0.369 0.923 0.483
O 0.002 0.812 0.196
O 0.664 0.640 0.548
O 0.787 0.889 0.638
O 0.046 0.752 0.799
O 0.877 0.438 0.742
O 0.201 0.577 0.657
O 0.828 0.462 0.365
O 0.986 0.309 0.204
O 0.081 0.561 0.287
O 0.384 0.406 0.472
O 0.238 0.100 0.407
O 0.032 0.260 0.807
O 0.671 0.146 0.528
O 0.834 0.993 0.369
O 0.937 0.245 0.472
O 0.725 0.088 0.135
O 0.590 0.770 0.079
O 0.888 0.928 0.987
O 0.512 0.808 0.698
O 0.152 0.640 0.044
O 0.272 0.888 0.127
O 0.549 0.744 0.307
O 0.380 0.435 0.238
O 0.696 0.576 0.148
O 0.324 0.454 0.871
O 0.485 0.317 0.700
O 0.577 0.569 0.805
O 0.877 0.405 0.974
O 0.764 0.099 0.899
O 0.540 0.265 0.305
O 0.174 0.155 0.023
O 0.319 0.984 0.875
O 0.462 0.224 0.974
Ba has 9 O at 2.71–3.24 Å; Sr has 7 or 8 O at 2.58–3.00 Å; Pb has 7 or 8 O at 2.58–3.04 Å (uncounted ones from 3.10); Se has 3 O at 1.69–1.72 Å.
By those neighbours, the Ba polyhedra share corners and edges with one another and form sheets; the Sr polyhedra share edges with one another and form isolated groups; the Pb polyhedra share corners with one another and form isolated groups; no two Se share an anion. All the bonds between cations and anions together form a three-dimensional network.

F3-1, one ordering of polymorph F3, as relaxed in r²SCAN+rVV10 with no U, in fractional coordinates:
P1; a 8.846, b 10.573, c 11.021, α 105.6, β 93.2, γ 96.9
Ba 0.026 0.997 0.793
Ba 0.851 0.734 0.382
Ba 0.358 0.661 0.460
Ba 0.184 0.401 0.048
Ba 0.693 0.329 0.128
Ba 0.518 0.068 0.713
Sr 0.679 0.391 0.540
Sr 0.204 0.326 0.627
Sr 0.016 0.060 0.207
Sr 0.541 0.994 0.294
Pb 0.352 0.724 0.870
Pb 0.875 0.666 0.962
Se 0.198 0.990 0.483
Se 0.186 0.774 0.181
Se 0.037 0.642 0.652
Se 0.015 0.428 0.349
Se 0.864 0.323 0.817
Se 0.852 0.108 0.513
Se 0.707 0.976 0.985
Se 0.681 0.761 0.680
Se 0.535 0.658 0.151
Se 0.517 0.441 0.844
Se 0.371 0.309 0.318
Se 0.349 0.095 0.013
O 0.219 0.083 0.638
O 0.084 0.760 0.576
O 0.371 0.935 0.467
O 0.003 0.807 0.197
O 0.658 0.634 0.545
O 0.761 0.889 0.626
O 0.044 0.737 0.804
O 0.874 0.445 0.744
O 0.204 0.576 0.655
O 0.833 0.464 0.367
O 0.991 0.301 0.213
O 0.092 0.556 0.294
O 0.379 0.403 0.471
O 0.209 0.114 0.411
O 0.037 0.267 0.799
O 0.668 0.137 0.527
O 0.834 0.998 0.366
O 0.933 0.253 0.492
O 0.715 0.070 0.137
O 0.559 0.783 0.082
O 0.879 0.916 0.987
O 0.499 0.799 0.695
O 0.162 0.663 0.034
O 0.270 0.918 0.159
O 0.551 0.749 0.307
O 0.417 0.430 0.243
O 0.704 0.596 0.141
O 0.332 0.467 0.860
O 0.497 0.327 0.699
O 0.589 0.584 0.813
O 0.887 0.414 0.972
O 0.750 0.095 0.908
O 0.538 0.244 0.319
O 0.168 0.132 0.033
O 0.323 0.972 0.874
O 0.428 0.225 0.962
Ba has 9 O at 2.71–3.08 Å; Sr has 8 O at 2.57–2.84 Å; Pb has 8 O at 2.56–2.86 Å; Se has 3 O at 1.69–1.72 Å.
By those neighbours, the Ba polyhedra share corners and edges with one another and form sheets; the Sr polyhedra share corners and edges with one another and form chains; the Pb polyhedra share corners and edges with one another and form chains; no two Se share an anion. All the bonds between cations and anions together form a three-dimensional network.

A calculation below may use another cell or other axes, or relax the structure again.

## Charges and bonding of Ba3Sr2PbSe6O18 in polymorph F3

Values are weighted means over 3 orderings of this polymorph, ordering F3-89 (P1) (57%), ordering F3-376 (P1) (21%) and ordering F3-1 (P1) (18%), which together stand for 96% of its weight at 300 K. Each one's share includes the orderings that it stands for, which have no DFT of their own.

Bader's analysis divides space at the surfaces across which the electron density has no gradient, so that each nucleus has a basin. The basins were found in the density of all electrons, rebuilt from the projector-augmented waves, with the weights of Yu and Trinkle in critic2. The smooth valence density was then added up in them, since a grid can't resolve the cusps at the nuclei.

### Ordering F3-89 (P1)

The cell has 60 atoms, and these vectors in Å, which fix the axes x, y and z and all fractional coordinates: a₁ = (8.8455, 0.0713, -0.0275); a₂ = (-1.2003, 10.5715, 0.1129); a₃ = (-0.5627, -2.8771, 10.4723). The density is that of r²SCAN+rVV10 in VASP at 600 eV, on a 2×2×2 mesh of k-points, and is tabulated on a grid of 128×160×160 points.

```
       N       E                     dE             d eps       ncg     rms          rms(c)
DAV:   1    -0.847570410734E+03   -0.84757E+03   -0.10769E+01  6176   0.162E+01    0.163E+01
DAV:   2    -0.847591842367E+03   -0.21432E-01   -0.96992E-01  7208   0.387E+00    0.965E+00
DAV:   3    -0.847596307984E+03   -0.44656E-02   -0.44784E-01  7480   0.270E+00    0.191E+00
DAV:   4    -0.847573115861E+03    0.23192E-01   -0.95904E-02  7392   0.133E+00    0.632E-01
DAV:   5    -0.847572434579E+03    0.68128E-03   -0.43716E-02  7992   0.763E-01    0.267E-01
DAV:   6    -0.847572192641E+03    0.24194E-03   -0.27772E-03  7448   0.306E-01    0.161E-01
DAV:   7    -0.847572337961E+03   -0.14532E-03   -0.15755E-03  7648   0.148E-01    0.836E-02
DAV:   8    -0.847572275825E+03    0.62136E-04   -0.19208E-04  5816   0.990E-02    0.259E-02
DAV:   9    -0.847572287993E+03   -0.12167E-04   -0.14491E-04  5696   0.387E-02
   1 F= -.84757229E+03 E0= -.84757229E+03  d E =-.161821E-54
```

This is critic2's table, with the atoms in order of atomic number. Volumes are in bohr³, each of 0.14818 Å³. The last column has the valence electrons in each basin, and the columns cp, ncp and mult, which label the sites, aren't used. Nor are Pop and Lap, the sums of the whole density and its Laplacian, which the cusps spoil.

```
* Integrated atomic properties
# Integrable properties 1 to 4
# Id   cp   ncp   Name  Z   mult     Volume            Pop             Lap          electrons
  1    1    1      O    8   --   9.95505479E+01  9.13923068E+00 -2.52183219E+00  7.17445291E+00
  2    2    2      O    8   --   1.06426613E+02  9.20320717E+00  7.14331786E-01  7.17909903E+00
  3    3    3      O    8   --   1.01709402E+02  9.17022164E+00  2.00761378E+00  7.19614095E+00
  4    4    4      O    8   --   9.98092355E+01  9.16819521E+00  4.10835578E+00  7.17219496E+00
  5    5    5      O    8   --   1.04178536E+02  9.25973060E+00  5.34345967E-01  7.18104352E+00
  6    6    6      O    8   --   1.04822611E+02  9.30852665E+00  1.91895673E-01  7.18519769E+00
  7    7    7      O    8   --   1.04499151E+02  9.20456953E+00 -1.29494326E+00  7.19632155E+00
  8    8    8      O    8   --   1.10992059E+02  9.15164548E+00 -2.40298769E+00  7.17683210E+00
  9    9    9      O    8   --   1.01115719E+02  9.17043652E+00 -2.34332415E+00  7.18409795E+00
  10   10   10     O    8   --   1.03619846E+02  9.17788288E+00  5.73103709E+00  7.18873137E+00
  11   11   11     O    8   --   1.04360892E+02  9.20649664E+00 -1.26793658E+00  7.20293653E+00
  12   12   12     O    8   --   1.07651052E+02  9.19152988E+00 -2.19424678E+00  7.17716324E+00
  13   13   13     O    8   --   1.02849767E+02  9.20719613E+00  1.80975414E+00  7.18296458E+00
  14   14   14     O    8   --   1.03751618E+02  9.19685909E+00  8.87417752E-02  7.18595355E+00
  15   15   15     O    8   --   1.01318192E+02  9.23799986E+00 -2.91081160E-02  7.17852246E+00
  16   16   16     O    8   --   1.03112510E+02  9.15597322E+00  7.98815612E-01  7.19911091E+00
  17   17   17     O    8   --   9.96913551E+01  9.17842304E+00  9.82002087E-01  7.16824466E+00
  18   18   18     O    8   --   1.07228549E+02  9.13852077E+00 -6.49942143E-01  7.16545984E+00
  19   19   19     O    8   --   1.01443720E+02  9.23975887E+00 -1.41901383E-01  7.19084693E+00
  20   20   20     O    8   --   1.04826999E+02  9.20911343E+00  2.49657148E-01  7.18984276E+00
  21   21   21     O    8   --   1.03195974E+02  9.22025832E+00  4.76852004E-01  7.19532902E+00
  22   22   22     O    8   --   1.01229447E+02  9.16526150E+00 -8.18570383E-01  7.19763175E+00
  23   23   23     O    8   --   1.04986176E+02  9.18496364E+00  1.57225442E+00  7.20012423E+00
  24   24   24     O    8   --   1.06196032E+02  9.18271870E+00 -2.01031290E-01  7.19452314E+00
  25   25   25     O    8   --   1.03517231E+02  9.18163275E+00  1.24453954E+00  7.16994934E+00
  26   26   26     O    8   --   1.11967736E+02  9.18129261E+00 -1.94887238E-01  7.18985540E+00
  27   27   27     O    8   --   9.99029781E+01  9.15581771E+00 -1.85131086E-01  7.18168719E+00
  28   28   28     O    8   --   1.02274114E+02  9.19209107E+00  1.00048565E+00  7.18454688E+00
  29   29   29     O    8   --   1.03300754E+02  9.26200708E+00 -1.79183334E+00  7.17798374E+00
  30   30   30     O    8   --   1.08240212E+02  9.15572493E+00 -1.27627513E+00  7.18434560E+00
  31   31   31     O    8   --   1.03407325E+02  9.20298189E+00  1.60634468E-01  7.20407533E+00
  32   32   32     O    8   --   1.06472053E+02  9.15824614E+00 -1.16266504E-01  7.19765425E+00
  33   33   33     O    8   --   1.02082855E+02  9.21012630E+00  7.22843618E-01  7.20445809E+00
  34   34   34     O    8   --   1.03100115E+02  9.18525935E+00  1.04314202E+00  7.20058659E+00
  35   35   35     O    8   --   1.00764001E+02  9.24492536E+00  9.41704583E-01  7.18746290E+00
  36   36   36     O    8   --   1.04958724E+02  9.16828938E+00 -7.83538092E-02  7.18685945E+00
  37   37   37     Se   34  --   9.77523987E+01  3.06167796E+01 -3.27974810E-01  4.07455396E+00
  38   38   38     Se   34  --   9.93675816E+01  4.18592099E+01 -2.61485388E+00  4.07803061E+00
  39   39   39     Se   34  --   9.69035946E+01  3.31840258E+01  9.42398566E-01  4.07115944E+00
  40   40   40     Se   34  --   9.68396391E+01  3.06103016E+01 -1.39165687E-01  4.06972821E+00
  41   41   41     Se   34  --   9.73661284E+01  3.34673203E+01  2.17779112E+00  4.08008478E+00
  42   42   42     Se   34  --   9.75075019E+01  3.45418416E+01 -6.86832200E-01  4.08965832E+00
  43   43   43     Se   34  --   9.89151150E+01  3.12312185E+01  2.65312872E-01  4.08095975E+00
  44   44   44     Se   34  --   9.98829656E+01  3.08963690E+01 -8.08172773E-01  4.08094238E+00
  45   45   45     Se   34  --   9.91738158E+01  3.40938617E+01 -3.21647023E-01  4.07272580E+00
  46   46   46     Se   34  --   9.72811853E+01  3.28656847E+01 -1.19238692E+00  4.07668017E+00
  47   47   47     Se   34  --   9.64279399E+01  3.06065760E+01 -9.73650456E-02  4.07603211E+00
  48   48   48     Se   34  --   1.00147920E+02  3.06324795E+01  2.35456785E-02  4.08805927E+00
  49   49   49     Sr   38  --   1.18216496E+02  3.62415527E+01 -1.71869394E+00  8.31299046E+00
  50   50   50     Sr   38  --   1.16539609E+02  3.72346118E+01 -4.05811495E+00  8.31190250E+00
  51   51   51     Sr   38  --   1.17970916E+02  3.51051825E+01 -1.90289926E+00  8.31293337E+00
  52   52   52     Sr   38  --   1.17124591E+02  3.49234666E+01 -6.21365228E-01  8.31023937E+00
  53   53   53     Ba   56  --   1.59183233E+02  5.14977093E+01  1.79202154E+00  8.34267446E+00
  54   54   54     Ba   56  --   1.57266223E+02  5.33332372E+01 -8.95943367E-01  8.34478361E+00
  55   55   55     Ba   56  --   1.58073511E+02  5.32719263E+01  1.64382267E+00  8.34528904E+00
  56   56   56     Ba   56  --   1.59308285E+02  5.18644316E+01 -5.64820426E-02  8.34267896E+00
  57   57   57     Ba   56  --   1.59324093E+02  5.21377178E+01  2.15159839E+00  8.34378079E+00
  58   58   58     Ba   56  --   1.58079824E+02  5.30651027E+01 -3.27436062E-01  8.34197492E+00
  59   59   59     Pb   82  --   1.47812113E+02  8.17081256E+01  5.54398382E+00  1.45081672E+01
  60   60   60     Pb   82  --   1.47097793E+02  8.15502538E+01 -5.64157754E+00  1.45117393E+01
------------------------------------------------------------------------------------------------
  Sum                            6.63211658E+03  1.34750610E+03  1.19246835E-11  4.19999999E+02
```

critic2 took 6.3 s, reading the grids included, with 16 threads (AMD EPYC).

The basins hold 420.000 of the cell's 420 valence electrons, and fill 982.78 of its 982.78 Å³. An atom's charge is the valence count that the calculation gives it, less the electrons N in its basin. Its radius is that of a sphere of the basin's volume.

| Site | Atoms | Fractional position | Valence | N | Charge (e) | Volume (Å³) | Radius (Å) |
| --- | --- | --- | --- | --- | --- | --- | --- |
| Ba1 | 1 | 0.020 0.067 0.215 | 10 | 8.343 | +1.657 | 23.59 | 1.78 |
| Ba2 | 1 | 0.524 0.997 0.294 | 10 | 8.345 | +1.655 | 23.30 | 1.77 |
| Ba3 | 1 | 0.024 0.996 0.789 | 10 | 8.345 | +1.655 | 23.42 | 1.77 |
| Ba4 | 1 | 0.698 0.334 0.123 | 10 | 8.343 | +1.657 | 23.61 | 1.78 |
| Ba5 | 1 | 0.520 0.067 0.714 | 10 | 8.344 | +1.656 | 23.61 | 1.78 |
| Ba6 | 1 | 0.342 0.729 0.888 | 10 | 8.342 | +1.658 | 23.43 | 1.77 |
| Sr1 | 1 | 0.670 0.395 0.532 | 10 | 8.313 | +1.687 | 17.52 | 1.61 |
| Sr2 | 1 | 0.357 0.670 0.475 | 10 | 8.312 | +1.688 | 17.27 | 1.60 |
| Sr3 | 1 | 0.169 0.393 0.035 | 10 | 8.313 | +1.687 | 17.48 | 1.61 |
| Sr4 | 1 | 0.862 0.668 0.970 | 10 | 8.310 | +1.690 | 17.36 | 1.61 |
| Pb1 | 1 | 0.204 0.336 0.629 | 16 | 14.508 | +1.492 | 21.90 | 1.74 |
| Pb2 | 1 | 0.838 0.730 0.380 | 16 | 14.512 | +1.488 | 21.80 | 1.73 |
| Se1 | 1 | 0.209 0.992 0.484 | 6 | 4.075 | +1.925 | 14.49 | 1.51 |
| Se2 | 1 | 0.173 0.757 0.188 | 6 | 4.078 | +1.922 | 14.72 | 1.52 |
| Se3 | 1 | 0.037 0.655 0.650 | 6 | 4.071 | +1.929 | 14.36 | 1.51 |
| Se4 | 1 | 0.017 0.434 0.354 | 6 | 4.070 | +1.930 | 14.35 | 1.51 |
| Se5 | 1 | 0.867 0.326 0.805 | 6 | 4.080 | +1.920 | 14.43 | 1.51 |
| Se6 | 1 | 0.853 0.094 0.514 | 6 | 4.090 | +1.910 | 14.45 | 1.51 |
| Se7 | 1 | 0.709 0.987 0.983 | 6 | 4.081 | +1.919 | 14.66 | 1.52 |
| Se8 | 1 | 0.676 0.757 0.682 | 6 | 4.081 | +1.919 | 14.80 | 1.52 |
| Se9 | 1 | 0.541 0.658 0.156 | 6 | 4.073 | +1.927 | 14.70 | 1.52 |
| Se10 | 1 | 0.515 0.432 0.852 | 6 | 4.077 | +1.923 | 14.42 | 1.51 |
| Se11 | 1 | 0.366 0.323 0.308 | 6 | 4.076 | +1.924 | 14.29 | 1.51 |
| Se12 | 1 | 0.347 0.098 0.011 | 6 | 4.088 | +1.912 | 14.84 | 1.52 |
| O1 | 1 | 0.223 0.090 0.636 | 6 | 7.175 | -1.175 | 14.75 | 1.52 |
| O2 | 1 | 0.093 0.783 0.589 | 6 | 7.179 | -1.179 | 15.77 | 1.56 |
| O3 | 1 | 0.369 0.915 0.484 | 6 | 7.196 | -1.196 | 15.07 | 1.53 |
| O4 | 1 | 0.990 0.794 0.204 | 6 | 7.172 | -1.172 | 14.79 | 1.52 |
| O5 | 1 | 0.648 0.636 0.544 | 6 | 7.181 | -1.181 | 15.44 | 1.54 |
| O6 | 1 | 0.757 0.886 0.632 | 6 | 7.185 | -1.185 | 15.53 | 1.55 |
| O7 | 1 | 0.036 0.732 0.807 | 6 | 7.196 | -1.196 | 15.49 | 1.55 |
| O8 | 1 | 0.884 0.435 0.715 | 6 | 7.177 | -1.177 | 16.45 | 1.58 |
| O9 | 1 | 0.204 0.585 0.648 | 6 | 7.184 | -1.184 | 14.98 | 1.53 |
| O10 | 1 | 0.833 0.468 0.367 | 6 | 7.189 | -1.189 | 15.35 | 1.54 |
| O11 | 1 | 0.002 0.330 0.205 | 6 | 7.203 | -1.203 | 15.46 | 1.55 |
| O12 | 1 | 0.104 0.575 0.330 | 6 | 7.177 | -1.177 | 15.95 | 1.56 |
| O13 | 1 | 0.382 0.424 0.458 | 6 | 7.183 | -1.183 | 15.24 | 1.54 |
| O14 | 1 | 0.263 0.102 0.400 | 6 | 7.186 | -1.186 | 15.37 | 1.54 |
| O15 | 1 | 0.041 0.268 0.800 | 6 | 7.178 | -1.178 | 15.01 | 1.53 |
| O16 | 1 | 0.676 0.146 0.529 | 6 | 7.199 | -1.199 | 15.28 | 1.54 |
| O17 | 1 | 0.821 0.971 0.377 | 6 | 7.168 | -1.168 | 14.77 | 1.52 |
| O18 | 1 | 0.949 0.214 0.461 | 6 | 7.165 | -1.165 | 15.89 | 1.56 |
| O19 | 1 | 0.719 0.080 0.136 | 6 | 7.191 | -1.191 | 15.03 | 1.53 |
| O20 | 1 | 0.579 0.786 0.091 | 6 | 7.190 | -1.190 | 15.53 | 1.55 |
| O21 | 1 | 0.870 0.912 0.982 | 6 | 7.195 | -1.195 | 15.29 | 1.54 |
| O22 | 1 | 0.495 0.797 0.698 | 6 | 7.198 | -1.198 | 15.00 | 1.53 |
| O23 | 1 | 0.146 0.635 0.051 | 6 | 7.200 | -1.200 | 15.56 | 1.55 |
| O24 | 1 | 0.250 0.885 0.134 | 6 | 7.194 | -1.194 | 15.74 | 1.55 |
| O25 | 1 | 0.546 0.733 0.314 | 6 | 7.170 | -1.170 | 15.34 | 1.54 |
| O26 | 1 | 0.394 0.426 0.213 | 6 | 7.190 | -1.190 | 16.59 | 1.58 |
| O27 | 1 | 0.713 0.598 0.152 | 6 | 7.182 | -1.182 | 14.80 | 1.52 |
| O28 | 1 | 0.328 0.458 0.865 | 6 | 7.184 | -1.184 | 15.16 | 1.54 |
| O29 | 1 | 0.499 0.333 0.701 | 6 | 7.178 | -1.178 | 15.31 | 1.54 |
| O30 | 1 | 0.597 0.577 0.836 | 6 | 7.184 | -1.184 | 16.04 | 1.56 |
| O31 | 1 | 0.885 0.423 0.957 | 6 | 7.204 | -1.204 | 15.32 | 1.54 |
| O32 | 1 | 0.761 0.103 0.904 | 6 | 7.198 | -1.198 | 15.78 | 1.56 |
| O33 | 1 | 0.537 0.262 0.310 | 6 | 7.205 | -1.205 | 15.13 | 1.53 |
| O34 | 1 | 0.169 0.147 0.025 | 6 | 7.201 | -1.201 | 15.28 | 1.54 |
| O35 | 1 | 0.318 0.975 0.875 | 6 | 7.188 | -1.188 | 14.93 | 1.53 |
| O36 | 1 | 0.442 0.218 0.958 | 6 | 7.187 | -1.187 | 15.55 | 1.55 |

For an error bar the charges were found again in r²SCAN with lighter settings: 500 eV, a 1×1×1 mesh, a grid of 108×128×128 points and no rVV10.

```
* Integrated atomic properties
# Integrable properties 1 to 4
# Id   cp   ncp   Name  Z   mult     Volume            Pop             Lap          electrons
  1    1    1      O    8   --   9.94104814E+01  9.12017217E+00 -4.77689863E+00  7.17116094E+00
  2    2    2      O    8   --   1.06189549E+02  9.18208546E+00  1.52806331E+00  7.17685323E+00
  3    3    3      O    8   --   1.01711605E+02  9.49813795E+00  1.27932676E+00  7.19665416E+00
  4    4    4      O    8   --   9.99183450E+01  9.22544636E+00  2.73222716E-01  7.17311864E+00
  5    5    5      O    8   --   1.04014364E+02  9.14670086E+00  4.60244008E-01  7.17835378E+00
  6    6    6      O    8   --   1.04783763E+02  9.15759691E+00  7.30416366E-01  7.18433521E+00
  7    7    7      O    8   --   1.04384173E+02  9.15830882E+00 -5.90795229E-01  7.19320450E+00
  8    8    8      O    8   --   1.10883468E+02  9.08337171E+00 -3.43242639E-01  7.17370700E+00
  9    9    9      O    8   --   1.01048925E+02  9.45173434E+00 -1.56046258E+00  7.18469322E+00
  10   10   10     O    8   --   1.03798085E+02  9.50301159E+00  3.53279287E-01  7.19017061E+00
  11   11   11     O    8   --   1.04239585E+02  9.25326158E+00  2.87452222E-01  7.20078103E+00
  12   12   12     O    8   --   1.07562967E+02  9.11666381E+00 -1.69452524E+00  7.17494168E+00
  13   13   13     O    8   --   1.02710220E+02  9.12347098E+00  2.14620404E-01  7.17961609E+00
  14   14   14     O    8   --   1.03642059E+02  9.16868910E+00  6.96512537E-01  7.18583211E+00
  15   15   15     O    8   --   1.01517783E+02  9.08978640E+00  8.84005726E-01  7.18253252E+00
  16   16   16     O    8   --   1.03287754E+02  9.22026294E+00  5.31851918E-01  7.20028420E+00
  17   17   17     O    8   --   9.95769575E+01  9.11884945E+00 -1.21219343E+00  7.16598102E+00
  18   18   18     O    8   --   1.07135558E+02  9.11303700E+00  9.82078125E-02  7.16372091E+00
  19   19   19     O    8   --   1.01356718E+02  9.13542594E+00  2.60168349E+00  7.18851713E+00
  20   20   20     O    8   --   1.04608533E+02  9.11903120E+00  7.80195407E-01  7.18807677E+00
  21   21   21     O    8   --   1.03272524E+02  9.22648332E+00  6.23163205E-01  7.19641242E+00
  22   22   22     O    8   --   1.01498519E+02  9.14058797E+00  1.83546186E+00  7.19937180E+00
  23   23   23     O    8   --   1.04842764E+02  9.15003586E+00  7.51898932E-01  7.19705865E+00
  24   24   24     O    8   --   1.06168687E+02  9.32456151E+00 -2.71964259E-01  7.19338541E+00
  25   25   25     O    8   --   1.03451415E+02  9.28426788E+00 -2.00084274E+00  7.16839336E+00
  26   26   26     O    8   --   1.11855345E+02  9.10214350E+00  3.06509015E-01  7.18848138E+00
  27   27   27     O    8   --   9.99135358E+01  9.12931651E+00  2.61686432E-01  7.18360976E+00
  28   28   28     O    8   --   1.02443877E+02  9.11597878E+00  1.52839742E+00  7.18704565E+00
  29   29   29     O    8   --   1.03241191E+02  9.15291077E+00 -4.23292609E-01  7.17476055E+00
  30   30   30     O    8   --   1.08155655E+02  9.20312606E+00 -9.96492780E-01  7.18202597E+00
  31   31   31     O    8   --   1.03282386E+02  9.13086974E+00  5.96059678E-01  7.20090831E+00
  32   32   32     O    8   --   1.06260770E+02  9.23969244E+00  5.11986786E-01  7.19676385E+00
  33   33   33     O    8   --   1.02187368E+02  9.17841166E+00  8.04121651E-01  7.20592145E+00
  34   34   34     O    8   --   1.03354783E+02  9.17673171E+00  1.03588752E+00  7.20244240E+00
  35   35   35     O    8   --   1.00663209E+02  9.21851777E+00  1.90000204E+00  7.18495672E+00
  36   36   36     O    8   --   1.04860083E+02  9.15765201E+00 -2.02006754E-01  7.18518079E+00
  37   37   37     Se   34  --   9.78522280E+01  3.13458086E+01 -3.48287745E-01  4.07956222E+00
  38   38   38     Se   34  --   9.93413531E+01  3.15905318E+01 -7.78018436E-02  4.08014140E+00
  39   39   39     Se   34  --   9.69988277E+01  3.40816594E+01 -3.62395177E-01  4.07697324E+00
  40   40   40     Se   34  --   9.67369055E+01  3.04327437E+01 -7.83664604E-01  4.07199081E+00
  41   41   41     Se   34  --   9.72868950E+01  3.07930806E+01  1.04232516E-01  4.08333341E+00
  42   42   42     Se   34  --   9.74224019E+01  3.63518138E+01 -1.53463672E+00  4.09096814E+00
  43   43   43     Se   34  --   9.89972501E+01  3.04513637E+01 -5.39258639E-02  4.08522701E+00
  44   44   44     Se   34  --   9.98145251E+01  3.24479993E+01 -1.16044515E+00  4.08290715E+00
  45   45   45     Se   34  --   9.92063092E+01  3.11533766E+01 -1.83167532E-02  4.07688716E+00
  46   46   46     Se   34  --   9.72168341E+01  3.07069884E+01 -2.66468867E-01  4.07840879E+00
  47   47   47     Se   34  --   9.64378048E+01  3.03983527E+01 -2.95120886E-02  4.07998341E+00
  48   48   48     Se   34  --   1.00031404E+02  3.03947260E+01 -3.07948706E-02  4.08949968E+00
  49   49   49     Sr   38  --   1.18328581E+02  3.47015316E+01 -7.39184198E-01  8.31292517E+00
  50   50   50     Sr   38  --   1.16793417E+02  3.48822725E+01 -1.10193893E+00  8.31206557E+00
  51   51   51     Sr   38  --   1.18079714E+02  3.45960171E+01 -1.52080171E+00  8.31271250E+00
  52   52   52     Sr   38  --   1.17301277E+02  3.48704344E+01 -1.25476834E+00  8.31019633E+00
  53   53   53     Ba   56  --   1.59306401E+02  5.07613682E+01 -5.31558524E-01  8.34251323E+00
  54   54   54     Ba   56  --   1.57439872E+02  5.06291109E+01  1.44507689E+00  8.34514748E+00
  55   55   55     Ba   56  --   1.58215050E+02  5.11671950E+01  3.55098433E-01  8.34515513E+00
  56   56   56     Ba   56  --   1.59403790E+02  5.22383627E+01 -3.20748647E+00  8.34157446E+00
  57   57   57     Ba   56  --   1.59465603E+02  5.10360488E+01  3.62353521E-01  8.34343477E+00
  58   58   58     Ba   56  --   1.58231180E+02  5.24659002E+01 -3.19191987E+00  8.34194833E+00
  59   59   59     Pb   82  --   1.47843129E+02  7.62822286E+01  5.97912034E+00  1.45066757E+01
  60   60   60     Pb   82  --   1.47132818E+02  7.33222733E+01  1.16648642E+00  1.45105146E+01
------------------------------------------------------------------------------------------------
  Sum                            6.63211658E+03  1.30801752E+03 -7.56350538E-12  4.19999999E+02
```

critic2 took 8.7 s, reading the grids included, with 16 threads (AMD EPYC).

Then they were found with those settings in the hybrid HSE06.

```
       N       E                     dE             d eps       ncg     rms          rms(c)
DAV:   1    -0.471741917057E+03   -0.47174E+03   -0.13452E+01   688   0.173E+01    0.582E+00
DAV:   2    -0.471801377803E+03   -0.59461E-01   -0.82327E-01   816   0.422E+00    0.785E+00
DAV:   3    -0.471762124835E+03    0.39253E-01   -0.12590E-01   816   0.198E+00    0.720E+00
DAV:   4    -0.471743335332E+03    0.18790E-01   -0.33950E-02   768   0.110E+00    0.588E+00
DAV:   5    -0.471735903001E+03    0.74323E-02   -0.11335E-02   560   0.607E-01    0.456E+00
DAV:   6    -0.471733070284E+03    0.28327E-02   -0.38052E-03   400   0.366E-01    0.347E+00
DAV:   7    -0.471731949041E+03    0.11212E-02   -0.20273E-03   352   0.271E-01    0.262E+00
DAV:   8    -0.471731532497E+03    0.41654E-03   -0.14034E-03   304   0.236E-01    0.198E+00
DAV:   9    -0.471731405731E+03    0.12677E-03   -0.98734E-04   288   0.203E-01    0.150E+00
DAV:  10    -0.471731388183E+03    0.17548E-04   -0.71657E-04   288   0.176E-01    0.114E+00
DAV:  11    -0.471731418417E+03   -0.30235E-04   -0.55197E-04   288   0.148E-01    0.869E-01
DAV:  12    -0.471731458548E+03   -0.40130E-04   -0.39167E-04   288   0.130E-01    0.664E-01
DAV:  13    -0.471731494417E+03   -0.35869E-04   -0.27814E-04   288   0.114E-01    0.507E-01
DAV:  14    -0.471731526032E+03   -0.31615E-04   -0.20227E-04   288   0.927E-02
   1 F= -.47173153E+03 E0= -.47173153E+03  d E =-.126493-122
```

```
* Integrated atomic properties
# Integrable properties 1 to 4
# Id   cp   ncp   Name  Z   mult     Volume            Pop             Lap          electrons
  1    1    1      O    8   --   1.00055300E+02  9.13902692E+00 -4.64617035E+00  7.18998900E+00
  2    2    2      O    8   --   1.06856080E+02  9.20254676E+00  1.49123444E+00  7.19717280E+00
  3    3    3      O    8   --   1.02054695E+02  9.51275341E+00  1.29214907E+00  7.21095678E+00
  4    4    4      O    8   --   1.00496759E+02  9.24357544E+00  3.55383598E-01  7.19105975E+00
  5    5    5      O    8   --   1.04519362E+02  9.16416138E+00  5.38989829E-01  7.19551471E+00
  6    6    6      O    8   --   1.05462434E+02  9.17732506E+00  8.21821694E-01  7.20403342E+00
  7    7    7      O    8   --   1.04759308E+02  9.17406997E+00 -6.19188501E-01  7.20829711E+00
  8    8    8      O    8   --   1.11452090E+02  9.10155215E+00 -2.24812442E-01  7.19181119E+00
  9    9    9      O    8   --   1.01692893E+02  9.47029073E+00 -8.89227927E-01  7.20310630E+00
  10   10   10     O    8   --   1.04331804E+02  9.52030457E+00  1.20281609E-01  7.20736605E+00
  11   11   11     O    8   --   1.04611428E+02  9.26870002E+00  2.87007252E-01  7.21575008E+00
  12   12   12     O    8   --   1.08162939E+02  9.13600894E+00 -1.57821942E+00  7.19413363E+00
  13   13   13     O    8   --   1.03241881E+02  9.14148744E+00  2.47998319E-01  7.19738584E+00
  14   14   14     O    8   --   1.04270834E+02  9.18767818E+00  7.68948886E-01  7.20481229E+00
  15   15   15     O    8   --   1.02092793E+02  9.10767389E+00  8.61598063E-01  7.20029261E+00
  16   16   16     O    8   --   1.03673035E+02  9.23567878E+00  6.66823019E-01  7.21532548E+00
  17   17   17     O    8   --   1.00214160E+02  9.13781036E+00 -1.00431170E+00  7.18487108E+00
  18   18   18     O    8   --   1.07875340E+02  9.13385331E+00  4.39643869E-02  7.18464491E+00
  19   19   19     O    8   --   1.01803095E+02  9.15126964E+00  2.68953860E+00  7.20390065E+00
  20   20   20     O    8   --   1.05097830E+02  9.13659617E+00  7.70299847E-01  7.20525725E+00
  21   21   21     O    8   --   1.03621591E+02  9.24101258E+00  6.27684836E-01  7.21031859E+00
  22   22   22     O    8   --   1.01842633E+02  9.15560258E+00  1.82290418E+00  7.21382641E+00
  23   23   23     O    8   --   1.05165743E+02  9.16494485E+00  7.94946311E-01  7.21115680E+00
  24   24   24     O    8   --   1.06705687E+02  9.34207249E+00 -2.92476523E-01  7.21061599E+00
  25   25   25     O    8   --   1.04031966E+02  9.30200218E+00 -1.99369146E+00  7.18589980E+00
  26   26   26     O    8   --   1.12332983E+02  9.11904694E+00  2.43553877E-01  7.20516393E+00
  27   27   27     O    8   --   1.00496294E+02  9.14706123E+00  1.76271920E-01  7.20083804E+00
  28   28   28     O    8   --   1.02979272E+02  9.13290989E+00  1.53425859E+00  7.20355008E+00
  29   29   29     O    8   --   1.03835685E+02  9.17102485E+00 -5.90203966E-01  7.19273425E+00
  30   30   30     O    8   --   1.08641730E+02  9.22036762E+00 -8.65086144E-01  7.19897352E+00
  31   31   31     O    8   --   1.03597235E+02  9.14587181E+00  5.80511608E-01  7.21519600E+00
  32   32   32     O    8   --   1.06779716E+02  9.25669760E+00  5.01911237E-01  7.21349796E+00
  33   33   33     O    8   --   1.02525292E+02  9.19295141E+00  7.63681990E-01  7.22010084E+00
  34   34   34     O    8   --   1.03729530E+02  9.19149377E+00  1.03245463E+00  7.21662595E+00
  35   35   35     O    8   --   1.01077629E+02  9.23402575E+00  1.89852131E+00  7.19993511E+00
  36   36   36     O    8   --   1.05355252E+02  9.17491952E+00 -1.96464768E-01  7.20220047E+00
  37   37   37     Se   34  --   9.72536991E+01  3.13112023E+01 -3.12394336E-01  4.04562310E+00
  38   38   38     Se   34  --   9.86285545E+01  3.15554973E+01 -1.41446199E-01  4.04564320E+00
  39   39   39     Se   34  --   9.63364111E+01  3.40469269E+01 -4.51032897E-01  4.04288150E+00
  40   40   40     Se   34  --   9.60929149E+01  3.03988433E+01 -7.68028006E-01  4.03878556E+00
  41   41   41     Se   34  --   9.65923639E+01  3.07583701E+01  8.85507402E-02  4.04915650E+00
  42   42   42     Se   34  --   9.67577237E+01  3.63174705E+01 -1.53847187E+00  4.05748059E+00
  43   43   43     Se   34  --   9.83439942E+01  3.04165937E+01 -2.84152256E-02  4.05089445E+00
  44   44   44     Se   34  --   9.90774346E+01  3.24130105E+01 -1.28782319E+00  4.04836638E+00
  45   45   45     Se   34  --   9.84995159E+01  3.11178960E+01 -4.20811154E-02  4.04185649E+00
  46   46   46     Se   34  --   9.65264533E+01  3.06725076E+01 -2.66861623E-01  4.04452838E+00
  47   47   47     Se   34  --   9.57714543E+01  3.03640546E+01 -2.20384359E-02  4.04633159E+00
  48   48   48     Se   34  --   9.93576078E+01  3.03602713E+01 -6.79122711E-03  4.05555285E+00
  49   49   49     Sr   38  --   1.18102097E+02  3.46933255E+01 -7.60397307E-01  8.30511675E+00
  50   50   50     Sr   38  --   1.16565544E+02  3.48741335E+01 -1.13045812E+00  8.30420786E+00
  51   51   51     Sr   38  --   1.17850325E+02  3.45878862E+01 -1.53307071E+00  8.30468071E+00
  52   52   52     Sr   38  --   1.17070716E+02  3.48623240E+01 -1.25935619E+00  8.30210507E+00
  53   53   53     Ba   56  --   1.58576406E+02  5.07477378E+01 -5.51647953E-01  8.32909795E+00
  54   54   54     Ba   56  --   1.56714775E+02  5.06155135E+01  1.46180116E+00  8.33187173E+00
  55   55   55     Ba   56  --   1.57481382E+02  5.11535907E+01  3.61077224E-01  8.33172515E+00
  56   56   56     Ba   56  --   1.58666553E+02  5.22248064E+01 -3.17059831E+00  8.32819968E+00
  57   57   57     Ba   56  --   1.58741988E+02  5.10222398E+01  3.53436965E-01  8.33000191E+00
  58   58   58     Ba   56  --   1.57496486E+02  5.24524266E+01 -3.15069244E+00  8.32856469E+00
  59   59   59     Pb   82  --   1.45421493E+02  7.62387578E+01  5.00562882E+00  1.44637719E+01
  60   60   60     Pb   82  --   1.44748388E+02  7.32787007E+01  1.11822432E+00  1.44672403E+01
------------------------------------------------------------------------------------------------
  Sum                            6.63211658E+03  1.30801845E+03 -4.18509671E-12  4.19999999E+02
```

The error bar is the root of the sum of the squares of the two changes in each element's mean. It covers the settings and the choice between these two functionals, and not the choice of how to divide space.

| Element | First run (e) | Lighter settings (e) | HSE06 (e) | ± |
| --- | --- | --- | --- | --- |
| Ba | +1.656 | +1.657 | +1.670 | 0.013 |
| Sr | +1.688 | +1.688 | +1.696 | 0.008 |
| Pb | +1.490 | +1.491 | +1.534 | 0.043 |
| Se | +1.922 | +1.919 | +1.953 | 0.034 |
| O | -1.187 | -1.186 | -1.203 | 0.017 |

Hirshfeld's rule divides space otherwise. It shares the density at each point among the atoms in proportion to their free, neutral densities, and usually gives smaller charges. Here it was applied to the smooth valence density of the first run.

```
* Integrated atomic properties
# Integrable properties 1 to 4
# Id   cp   ncp   Name  Z   mult     Volume            Pop             Lap          electrons
  1    1    1      O    8   --   6.20193016E+01  8.26316455E+00 -2.33138306E+00  6.28328933E+00
  2    2    2      O    8   --   6.52210471E+01  8.33292184E+00 -2.24899316E+00  6.29368037E+00
  3    3    3      O    8   --   6.21986209E+01  8.27046179E+00 -2.38043679E+00  6.28156547E+00
  4    4    4      O    8   --   6.19675879E+01  8.28515174E+00 -2.31692759E+00  6.27377243E+00
  5    5    5      O    8   --   6.32206197E+01  8.37538917E+00 -2.32670753E+00  6.28154462E+00
  6    6    6      O    8   --   6.45248663E+01  8.43875039E+00 -2.28247263E+00  6.30048343E+00
  7    7    7      O    8   --   6.30265609E+01  8.30852770E+00 -2.37622346E+00  6.28550014E+00
  8    8    8      O    8   --   6.70029514E+01  8.28584622E+00 -2.19282852E+00  6.29509426E+00
  9    9    9      O    8   --   6.21197440E+01  8.28577052E+00 -2.33837575E+00  6.28461337E+00
  10   10   10     O    8   --   6.29161063E+01  8.29535765E+00 -2.33046909E+00  6.29111529E+00
  11   11   11     O    8   --   6.27836819E+01  8.30883371E+00 -2.40061351E+00  6.29085892E+00
  12   12   12     O    8   --   6.56367703E+01  8.32976191E+00 -2.21472469E+00  6.29957489E+00
  13   13   13     O    8   --   6.27985790E+01  8.32195770E+00 -2.33204325E+00  6.28274708E+00
  14   14   14     O    8   --   6.40583014E+01  8.32590807E+00 -2.27190714E+00  6.29977746E+00
  15   15   15     O    8   --   6.21890644E+01  8.35144430E+00 -2.34470436E+00  6.27690592E+00
  16   16   16     O    8   --   6.25846795E+01  8.25567641E+00 -2.38510271E+00  6.28406066E+00
  17   17   17     O    8   --   6.21683136E+01  8.30521640E+00 -2.32594707E+00  6.27996791E+00
  18   18   18     O    8   --   6.54271592E+01  8.27864117E+00 -2.21103592E+00  6.29004378E+00
  19   19   19     O    8   --   6.20515753E+01  8.34468781E+00 -2.40137412E+00  6.28075383E+00
  20   20   20     O    8   --   6.41218918E+01  8.32287624E+00 -2.30828989E+00  6.28832585E+00
  21   21   21     O    8   --   6.24581441E+01  8.31481567E+00 -2.39675333E+00  6.27493938E+00
  22   22   22     O    8   --   6.20239184E+01  8.26566407E+00 -2.38483843E+00  6.28304831E+00
  23   23   23     O    8   --   6.27251023E+01  8.27979753E+00 -2.38349768E+00  6.28018962E+00
  24   24   24     O    8   --   6.43887654E+01  8.29268011E+00 -2.32112381E+00  6.28994337E+00
  25   25   25     O    8   --   6.31475767E+01  8.29800226E+00 -2.32130966E+00  6.27105552E+00
  26   26   26     O    8   --   6.66172617E+01  8.29918812E+00 -2.26752234E+00  6.29252433E+00
  27   27   27     O    8   --   6.16726742E+01  8.26706454E+00 -2.34653487E+00  6.27781770E+00
  28   28   28     O    8   --   6.22452683E+01  8.30389363E+00 -2.34610520E+00  6.28108995E+00
  29   29   29     O    8   --   6.29846972E+01  8.37729851E+00 -2.34584813E+00  6.27827470E+00
  30   30   30     O    8   --   6.53677418E+01  8.27601114E+00 -2.27157543E+00  6.28907304E+00
  31   31   31     O    8   --   6.22038985E+01  8.29691085E+00 -2.40590970E+00  6.28343820E+00
  32   32   32     O    8   --   6.41719679E+01  8.26376476E+00 -2.34010319E+00  6.28851844E+00
  33   33   33     O    8   --   6.19101298E+01  8.30784099E+00 -2.40283857E+00  6.28750697E+00
  34   34   34     O    8   --   6.22715829E+01  8.27840226E+00 -2.41277552E+00  6.27889071E+00
  35   35   35     O    8   --   6.19992748E+01  8.35146907E+00 -2.39909339E+00  6.27891651E+00
  36   36   36     O    8   --   6.39955368E+01  8.28402024E+00 -2.31100329E+00  6.28726876E+00
  37   37   37     Se   34  --   1.30883316E+02  3.20294229E+01  2.75713839E+00  5.54874931E+00
  38   38   38     Se   34  --   1.32093915E+02  4.32545347E+01  2.68543642E+00  5.53471340E+00
  39   39   39     Se   34  --   1.32368297E+02  3.46098120E+01  2.83294667E+00  5.55584884E+00
  40   40   40     Se   34  --   1.32984692E+02  3.20357067E+01  2.85941315E+00  5.55358996E+00
  41   41   41     Se   34  --   1.31073717E+02  3.48650058E+01  2.73748818E+00  5.53865083E+00
  42   42   42     Se   34  --   1.31077573E+02  3.59422888E+01  2.73595417E+00  5.55089701E+00
  43   43   43     Se   34  --   1.29610904E+02  3.26082778E+01  2.61961463E+00  5.52286276E+00
  44   44   44     Se   34  --   1.32374886E+02  3.22927656E+01  2.74499570E+00  5.53836969E+00
  45   45   45     Se   34  --   1.31797048E+02  3.54955770E+01  2.73224582E+00  5.53546668E+00
  46   46   46     Se   34  --   1.30914332E+02  3.42629913E+01  2.76170032E+00  5.53494756E+00
  47   47   47     Se   34  --   1.30867247E+02  3.20085114E+01  2.76207361E+00  5.53917794E+00
  48   48   48     Se   34  --   1.30295311E+02  3.20006036E+01  2.59918962E+00  5.52101978E+00
  49   49   49     Sr   38  --   2.18716319E+02  3.75731098E+01  4.40573146E+00  9.62886170E+00
  50   50   50     Sr   38  --   2.13729992E+02  3.85807097E+01  4.46279990E+00  9.64111334E+00
  51   51   51     Sr   38  --   2.15834683E+02  3.64207497E+01  4.33002749E+00  9.61341973E+00
  52   52   52     Sr   38  --   2.12928413E+02  3.62467156E+01  4.36821299E+00  9.61758606E+00
  53   53   53     Ba   56  --   2.51324680E+02  5.28441593E+01  4.66926834E+00  9.66644803E+00
  54   54   54     Ba   56  --   2.49647163E+02  5.46843708E+01  4.69805119E+00  9.67415421E+00
  55   55   55     Ba   56  --   2.50514080E+02  5.46258959E+01  4.68815021E+00  9.67669405E+00
  56   56   56     Ba   56  --   2.53412234E+02  5.32058240E+01  4.65743492E+00  9.66276119E+00
  57   57   57     Ba   56  --   2.50758394E+02  5.34790966E+01  4.64493299E+00  9.66271152E+00
  58   58   58     Ba   56  --   2.51488945E+02  5.44131304E+01  4.70739314E+00  9.66837677E+00
  59   59   59     Pb   82  --   2.05395809E+02  8.25702384E+01  2.74953252E+00  1.53715345E+01
  60   60   60     Pb   82  --   2.03803664E+02  8.24134333E+01  2.76766095E+00  1.53758738E+01
------------------------------------------------------------------------------------------------
  Sum                            6.63211658E+03  1.34750610E+03 -1.27755850E-09  4.19999999E+02
```

critic2 took 12.8 s, reading the grids included, with 16 threads (AMD EPYC).

| Element | Valence | Mean N | Hirshfeld charge (e) | Bader charge (e) |
| --- | --- | --- | --- | --- |
| Ba | 10 | 9.669 | +0.331 | +1.656 |
| Sr | 10 | 9.625 | +0.375 | +1.688 |
| Pb | 16 | 15.374 | +0.626 | +1.490 |
| Se | 6 | 5.540 | +0.460 | +1.922 |
| O | 6 | 6.285 | -0.285 | -1.187 |

The nominal charges are oxidation states that were assumed with the composition, and not calculated, so they need not be this structure's. Against them the mean Bader charges are Ba +1.66 for +2 (83%), Sr +1.69 for +2 (84%), Pb +1.49 for +2 (75%), Se +1.92 for +4 (48%) and O -1.19 for -2 (59%).

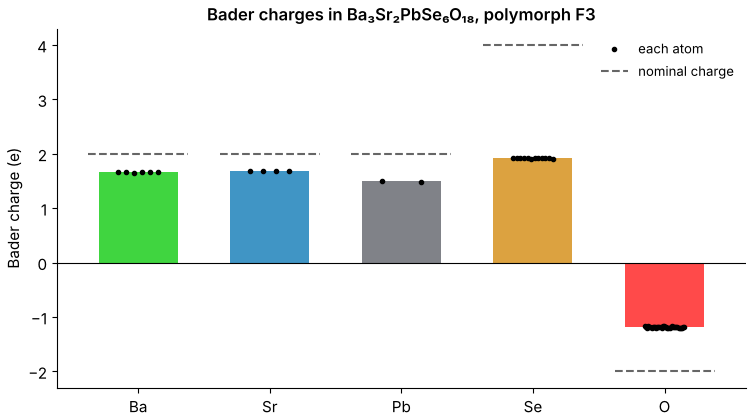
Ordering F3-89 (P1). The Bader charge of each atom (dots) and each element's mean (bars), with the assumed nominal charges (dashed).

Neighbours are pairs with no third atom in the sphere that they span, and within 1.2 times either atom's nearest distance, with each distance scaled by the two covalent radii. A contact with under a fifth of the density of the densest one between the same elements is left out, as is one whose line dips twice. Along each pair's straight line the density of all electrons was interpolated, and its least value found. That lies close to the bond critical point of an unbent bond. It is low where closed shells touch, and higher where electrons are shared. Its place divides the distance into two radii.

| Pair | Distance (Å) | In the cell | Least density (e/Å³) | First radius (Å) | Second radius (Å) |
| --- | --- | --- | --- | --- | --- |
| Se5–O8 | 1.690 | 1 | 1.474 | 0.81 | 0.88 |
| Se4–O12 | 1.694 | 1 | 1.460 | 0.81 | 0.88 |
| Se10–O30 | 1.694 | 1 | 1.459 | 0.81 | 0.88 |
| Se12–O36 | 1.695 | 1 | 1.458 | 0.81 | 0.88 |
| Se6–O18 | 1.696 | 1 | 1.456 | 0.81 | 0.88 |
| Se9–O20 | 1.698 | 1 | 1.446 | 0.82 | 0.88 |
| Se1–O14 | 1.700 | 1 | 1.443 | 0.82 | 0.88 |
| Se11–O26 | 1.700 | 1 | 1.442 | 0.82 | 0.88 |
| Se12–O35 | 1.701 | 1 | 1.438 | 0.82 | 0.88 |
| Se3–O2 | 1.703 | 1 | 1.436 | 0.82 | 0.89 |
| Se7–O21 | 1.703 | 1 | 1.432 | 0.82 | 0.89 |
| Se7–O19 | 1.704 | 1 | 1.429 | 0.82 | 0.89 |
| Se8–O5 | 1.704 | 1 | 1.428 | 0.82 | 0.89 |
| Se1–O3 | 1.706 | 1 | 1.422 | 0.82 | 0.89 |
| Se7–O32 | 1.706 | 1 | 1.425 | 0.82 | 0.89 |
| Se8–O6 | 1.706 | 1 | 1.425 | 0.82 | 0.89 |
| Se2–O23 | 1.707 | 1 | 1.420 | 0.82 | 0.89 |
| Se8–O22 | 1.707 | 1 | 1.421 | 0.82 | 0.89 |
| Se9–O25 | 1.707 | 1 | 1.424 | 0.82 | 0.89 |
| Se2–O24 | 1.708 | 1 | 1.419 | 0.82 | 0.89 |
| Se12–O34 | 1.708 | 1 | 1.415 | 0.82 | 0.89 |
| Se2–O4 | 1.709 | 1 | 1.414 | 0.82 | 0.89 |
| Se3–O7 | 1.710 | 1 | 1.411 | 0.82 | 0.89 |
| Se6–O16 | 1.710 | 1 | 1.410 | 0.82 | 0.89 |
| Se10–O28 | 1.710 | 1 | 1.411 | 0.82 | 0.89 |
| Se11–O13 | 1.710 | 1 | 1.413 | 0.82 | 0.89 |
| Se1–O1 | 1.711 | 1 | 1.407 | 0.82 | 0.89 |
| Se10–O29 | 1.711 | 1 | 1.410 | 0.82 | 0.89 |
| Se5–O31 | 1.712 | 1 | 1.405 | 0.82 | 0.89 |
| Se6–O17 | 1.712 | 1 | 1.405 | 0.82 | 0.89 |
| Se9–O27 | 1.712 | 1 | 1.407 | 0.82 | 0.89 |
| Se11–O33 | 1.712 | 1 | 1.406 | 0.82 | 0.89 |
| Se4–O10 | 1.713 | 1 | 1.401 | 0.82 | 0.89 |
| Se5–O15 | 1.714 | 1 | 1.402 | 0.82 | 0.89 |
| Se4–O11 | 1.717 | 1 | 1.390 | 0.82 | 0.89 |
| Se3–O9 | 1.719 | 1 | 1.383 | 0.83 | 0.89 |
| Pb2–O4 | 2.592 | 1 | 0.239 | 1.37 | 1.22 |
| Pb2–O17 | 2.594 | 1 | 0.238 | 1.37 | 1.22 |
| Pb1–O9 | 2.603 | 1 | 0.236 | 1.38 | 1.22 |
| Pb1–O15 | 2.607 | 1 | 0.235 | 1.38 | 1.23 |
| Pb2–O27 | 2.645 | 1 | 0.219 | 1.40 | 1.24 |
| Pb2–O25 | 2.648 | 1 | 0.218 | 1.40 | 1.24 |
| Pb1–O1 | 2.659 | 1 | 0.212 | 1.41 | 1.25 |
| Pb1–O28 | 2.687 | 1 | 0.200 | 1.42 | 1.26 |
| Pb1–O29 | 2.690 | 1 | 0.201 | 1.43 | 1.26 |
| Pb2–O10 | 2.754 | 1 | 0.177 | 1.46 | 1.29 |
| Pb1–O13 | 2.777 | 1 | 0.167 | 1.47 | 1.31 |
| Pb1–O18 | 2.800 | 1 | 0.164 | 1.48 | 1.32 |
| Pb2–O5 | 2.803 | 1 | 0.160 | 1.49 | 1.32 |
| Pb2–O6 | 2.994 | 1 | 0.111 | 1.59 | 1.41 |
| Pb2–O2 | 3.012 | 1 | 0.114 | 1.60 | 1.42 |
| Pb2–O12 | 3.017 | 1 | 0.106 | 1.60 | 1.42 |
| Sr4–O21 | 2.562 | 1 | 0.205 | 1.33 | 1.23 |
| Sr3–O23 | 2.563 | 1 | 0.203 | 1.33 | 1.23 |
| Sr1–O5 | 2.564 | 1 | 0.203 | 1.33 | 1.23 |
| Sr3–O28 | 2.570 | 1 | 0.201 | 1.34 | 1.23 |
| Sr1–O10 | 2.574 | 1 | 0.200 | 1.34 | 1.24 |
| Sr2–O3 | 2.575 | 1 | 0.198 | 1.34 | 1.24 |
| Sr4–O7 | 2.578 | 1 | 0.195 | 1.34 | 1.24 |
| Sr3–O11 | 2.599 | 1 | 0.190 | 1.35 | 1.25 |
| Sr3–O34 | 2.600 | 1 | 0.190 | 1.35 | 1.25 |
| Sr4–O31 | 2.600 | 1 | 0.191 | 1.35 | 1.25 |
| Sr1–O8 | 2.601 | 1 | 0.193 | 1.35 | 1.25 |
| Sr2–O13 | 2.606 | 1 | 0.186 | 1.36 | 1.25 |
| Sr1–O29 | 2.609 | 1 | 0.184 | 1.36 | 1.25 |
| Sr1–O33 | 2.612 | 1 | 0.188 | 1.36 | 1.25 |
| Sr2–O12 | 2.618 | 1 | 0.186 | 1.36 | 1.26 |
| Sr2–O22 | 2.626 | 1 | 0.182 | 1.37 | 1.26 |
| Sr3–O26 | 2.630 | 1 | 0.182 | 1.37 | 1.26 |
| Sr1–O16 | 2.642 | 1 | 0.172 | 1.37 | 1.27 |
| Sr2–O25 | 2.643 | 1 | 0.167 | 1.37 | 1.27 |
| Sr4–O30 | 2.648 | 1 | 0.173 | 1.38 | 1.27 |
| Sr4–O27 | 2.652 | 1 | 0.170 | 1.38 | 1.27 |
| Sr2–O9 | 2.654 | 1 | 0.171 | 1.38 | 1.27 |
| Sr3–O31 | 2.683 | 1 | 0.160 | 1.40 | 1.29 |
| Sr4–O4 | 2.685 | 1 | 0.159 | 1.40 | 1.29 |
| Sr3–O15 | 2.692 | 1 | 0.156 | 1.40 | 1.29 |
| Sr1–O13 | 2.693 | 1 | 0.157 | 1.40 | 1.29 |
| Sr4–O23 | 2.700 | 1 | 0.154 | 1.40 | 1.30 |
| Sr2–O5 | 2.725 | 1 | 0.146 | 1.42 | 1.31 |
| Sr2–O2 | 2.939 | 1 | 0.091 | 1.50 | 1.44 |
| Ba6–O35 | 2.689 | 1 | 0.214 | 1.45 | 1.24 |
| Ba4–O27 | 2.731 | 1 | 0.198 | 1.47 | 1.26 |
| Ba6–O22 | 2.731 | 1 | 0.196 | 1.47 | 1.26 |
| Ba2–O19 | 2.740 | 1 | 0.193 | 1.48 | 1.26 |
| Ba5–O16 | 2.755 | 1 | 0.189 | 1.49 | 1.27 |
| Ba4–O33 | 2.762 | 1 | 0.186 | 1.49 | 1.27 |
| Ba4–O19 | 2.764 | 1 | 0.186 | 1.49 | 1.27 |
| Ba2–O33 | 2.765 | 1 | 0.183 | 1.49 | 1.27 |
| Ba3–O1 | 2.765 | 1 | 0.184 | 1.49 | 1.27 |
| Ba3–O35 | 2.766 | 1 | 0.185 | 1.49 | 1.27 |
| Ba1–O34 | 2.769 | 1 | 0.183 | 1.50 | 1.27 |
| Ba5–O1 | 2.770 | 1 | 0.184 | 1.50 | 1.27 |
| Ba1–O19 | 2.778 | 1 | 0.181 | 1.50 | 1.28 |
| Ba4–O36 | 2.785 | 1 | 0.180 | 1.50 | 1.28 |
| Ba4–O31 | 2.788 | 1 | 0.175 | 1.51 | 1.28 |
| Ba2–O17 | 2.790 | 1 | 0.175 | 1.51 | 1.28 |
| Ba5–O3 | 2.791 | 1 | 0.176 | 1.51 | 1.28 |
| Ba1–O14 | 2.794 | 1 | 0.179 | 1.51 | 1.29 |
| Ba4–O11 | 2.797 | 1 | 0.174 | 1.51 | 1.29 |
| Ba3–O6 | 2.799 | 1 | 0.176 | 1.51 | 1.29 |
| Ba6–O7 | 2.806 | 1 | 0.171 | 1.52 | 1.29 |
| Ba4–O10 | 2.810 | 1 | 0.169 | 1.52 | 1.29 |
| Ba2–O3 | 2.811 | 1 | 0.169 | 1.52 | 1.29 |
| Ba5–O32 | 2.815 | 1 | 0.172 | 1.52 | 1.29 |
| Ba5–O22 | 2.818 | 1 | 0.165 | 1.52 | 1.30 |
| Ba6–O28 | 2.821 | 1 | 0.166 | 1.52 | 1.30 |
| Ba6–O9 | 2.821 | 1 | 0.165 | 1.52 | 1.30 |
| Ba2–O16 | 2.827 | 1 | 0.163 | 1.53 | 1.30 |
| Ba3–O34 | 2.827 | 1 | 0.163 | 1.53 | 1.30 |
| Ba1–O21 | 2.830 | 1 | 0.162 | 1.53 | 1.30 |
| Ba6–O23 | 2.831 | 1 | 0.162 | 1.53 | 1.30 |
| Ba2–O20 | 2.836 | 1 | 0.160 | 1.53 | 1.30 |
| Ba5–O35 | 2.842 | 1 | 0.157 | 1.53 | 1.31 |
| Ba3–O21 | 2.844 | 1 | 0.157 | 1.54 | 1.31 |
| Ba2–O14 | 2.846 | 1 | 0.157 | 1.54 | 1.31 |
| Ba1–O11 | 2.847 | 1 | 0.156 | 1.54 | 1.31 |
| Ba1–O17 | 2.849 | 1 | 0.155 | 1.54 | 1.31 |
| Ba3–O15 | 2.853 | 1 | 0.152 | 1.54 | 1.31 |
| Ba1–O4 | 2.855 | 1 | 0.153 | 1.54 | 1.31 |
| Ba6–O20 | 2.861 | 1 | 0.157 | 1.54 | 1.32 |
| Ba2–O24 | 2.868 | 1 | 0.152 | 1.55 | 1.32 |
| Ba3–O2 | 2.870 | 1 | 0.150 | 1.55 | 1.32 |
| Ba1–O18 | 2.884 | 1 | 0.145 | 1.56 | 1.33 |
| Ba3–O7 | 2.886 | 1 | 0.144 | 1.56 | 1.33 |
| Ba5–O29 | 2.893 | 1 | 0.141 | 1.56 | 1.33 |
| Ba2–O25 | 2.896 | 1 | 0.141 | 1.56 | 1.33 |
| Ba3–O32 | 2.905 | 1 | 0.139 | 1.57 | 1.34 |
| Ba6–O30 | 2.906 | 1 | 0.138 | 1.57 | 1.34 |
| Ba5–O36 | 2.908 | 1 | 0.138 | 1.57 | 1.34 |
| Ba1–O24 | 2.975 | 1 | 0.120 | 1.61 | 1.37 |
| Ba6–O24 | 2.985 | 1 | 0.118 | 1.61 | 1.37 |
| Ba5–O6 | 3.011 | 1 | 0.112 | 1.63 | 1.39 |
| Ba4–O26 | 3.084 | 1 | 0.096 | 1.67 | 1.42 |
| Ba4–O32 | 3.099 | 1 | 0.093 | 1.67 | 1.43 |
| Pb1–Se4 | 3.753 | 1 | 0.052 | 1.84 | 1.91 |
| Ba3–Se6 | 3.694 | 1 | 0.058 | 1.81 | 1.88 |
| Ba4–Se10 | 3.702 | 1 | 0.057 | 1.81 | 1.89 |
| Ba1–Se11 | 3.786 | 1 | 0.048 | 1.86 | 1.93 |
| Ba2–Se12 | 3.806 | 1 | 0.047 | 1.83 | 1.98 |
| Ba5–Se5 | 3.809 | 1 | 0.046 | 1.83 | 1.98 |

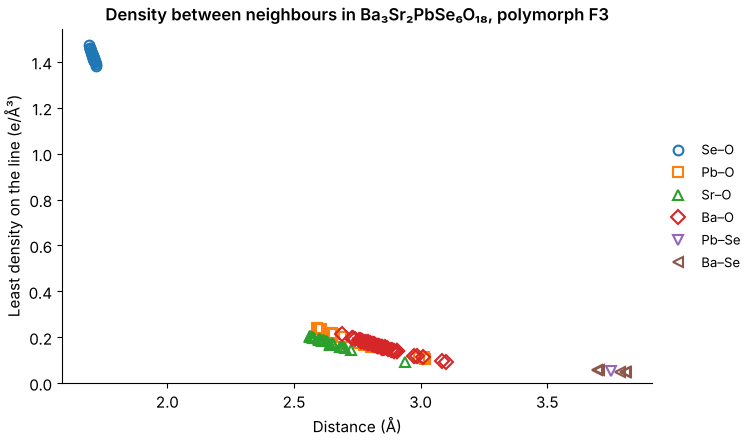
Ordering F3-89 (P1). The least electron density on the straight line between each pair of neighbours, against their distance.

This is the density in e/Å³ along the densest contact of each pair of elements, against the share of the way from the first atom to the second.

| Share | Se–O, 1.69 Å | Pb–O, 2.59 Å | Sr–O, 2.56 Å | Ba–O, 2.69 Å | Pb–Se, 3.75 Å | Ba–Se, 3.69 Å |
| --- | --- | --- | --- | --- | --- | --- |
| 0.15 | 77.5 | 28.2 | 14.9 | 26.3 | 9.37 | 6.39 |
| 0.20 | 33.7 | 12.4 | 4.66 | 7.36 | 2.83 | 2.16 |
| 0.25 | 12.9 | 5.45 | 2.75 | 2.86 | 0.978 | 1.12 |
| 0.30 | 5.21 | 2.4 | 1.66 | 1.65 | 0.4 | 0.548 |
| 0.35 | 2.6 | 1.13 | 0.934 | 1.02 | 0.183 | 0.251 |
| 0.40 | 1.75 | 0.592 | 0.51 | 0.615 | 0.0934 | 0.117 |
| 0.45 | 1.5 | 0.35 | 0.294 | 0.369 | 0.0586 | 0.0663 |
| 0.50 | 1.49 | 0.253 | 0.212 | 0.246 | 0.0532 | 0.0589 |
| 0.55 | 1.63 | 0.245 | 0.218 | 0.215 | 0.0718 | 0.0813 |
| 0.60 | 1.91 | 0.316 | 0.306 | 0.266 | 0.122 | 0.138 |
| 0.65 | 2.36 | 0.487 | 0.497 | 0.417 | 0.226 | 0.251 |
| 0.70 | 3.04 | 0.841 | 0.877 | 0.736 | 0.42 | 0.456 |
| 0.75 | 3.96 | 1.54 | 1.6 | 1.39 | 0.76 | 0.804 |
| 0.80 | 5.09 | 2.81 | 2.91 | 2.6 | 1.33 | 1.39 |
| 0.85 | 6.9 | 4.88 | 5.01 | 4.68 | 3.29 | 3.52 |

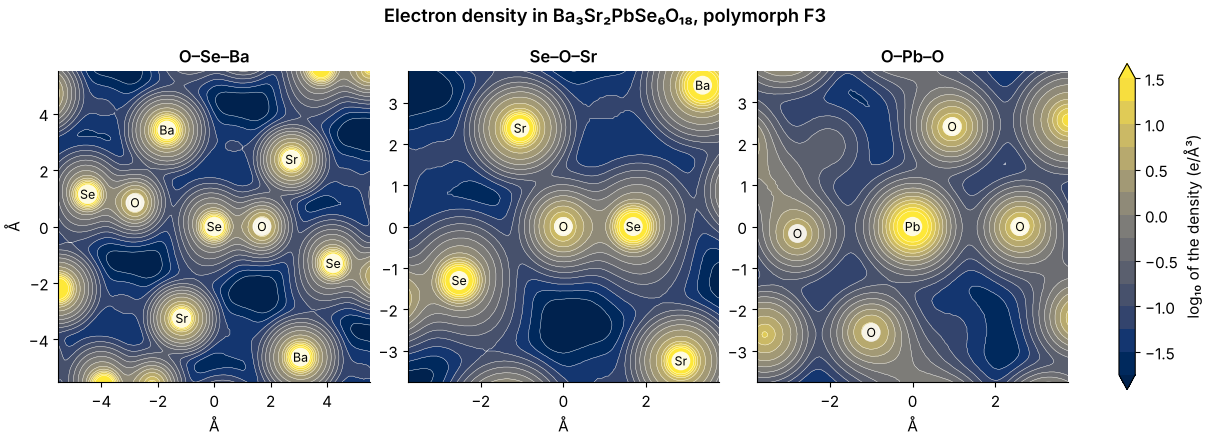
Ordering F3-89 (P1). The density of all electrons in planes through O–Se–Ba, Se–O–Sr and O–Pb–O, with contours a quarter of a decade apart. Atoms within 0.35 Å of a plane are labelled.

The electron localisation function, ELF, is near 1 where electrons pair, 0.5 in a uniform gas, and near 0 between closed shells. It was found from the smooth valence orbitals on a grid of 54×64×70 points, so it is only qualitative near a nucleus, and means nothing inside the cores. These are its values along the same lines.

| Share | Se–O | Pb–O | Sr–O | Ba–O | Pb–Se | Ba–Se |
| --- | --- | --- | --- | --- | --- | --- |
| 0.25 | 0.61 | 0.17 | 0.88 | 0.88 | 0.44 | 0.91 |
| 0.30 | 0.67 | 0.27 | 0.88 | 0.90 | 0.44 | 0.84 |
| 0.35 | 0.71 | 0.38 | 0.80 | 0.87 | 0.34 | 0.65 |
| 0.40 | 0.74 | 0.37 | 0.56 | 0.76 | 0.17 | 0.22 |
| 0.45 | 0.75 | 0.22 | 0.21 | 0.43 | 0.05 | 0.04 |
| 0.50 | 0.76 | 0.12 | 0.05 | 0.16 | 0.04 | 0.04 |
| 0.55 | 0.77 | 0.14 | 0.13 | 0.08 | 0.19 | 0.26 |
| 0.60 | 0.78 | 0.34 | 0.36 | 0.23 | 0.68 | 0.77 |
| 0.65 | 0.77 | 0.63 | 0.69 | 0.56 | 0.93 | 0.95 |
| 0.70 | 0.74 | 0.81 | 0.84 | 0.79 | 0.97 | 0.98 |
| 0.75 | 0.67 | 0.86 | 0.87 | 0.87 | 0.98 | 0.98 |

| Pair | Mean ELF where the density is least |
| --- | --- |
| Se–O | 0.75 |
| Pb–O | 0.10 |
| Sr–O | 0.06 |
| Ba–O | 0.07 |
| Pb–Se | 0.04 |
| Ba–Se | 0.03 |

Its maxima above 0.6 that lie over 0.45 Å from every nucleus mark bonding pairs, lone pairs, or the closed outer shell of an anion or a cation. One this close to a heavy atom can lie inside its core. In a void with almost no density the function is unreliable. Those over 0.5 Å beyond the nearest atom's covalent radius aren't listed. This is the highest beside each site.

| Nearest site | ELF | Fractional position | Distance (Å) | Next nearest | Its distance (Å) |
| --- | --- | --- | --- | --- | --- |
| Se4 | 0.98 | 0.056 0.406 0.414 | 0.85 | O10 | 2.21 |
| Se6 | 0.98 | 0.889 0.078 0.586 | 0.89 | O16 | 2.20 |
| Se10 | 0.98 | 0.556 0.406 0.914 | 0.86 | O30 | 2.20 |
| Se3 | 0.98 | 0.963 0.609 0.614 | 0.79 | O2 | 2.16 |
| Se2 | 0.98 | 0.222 0.750 0.257 | 0.87 | O24 | 2.20 |
| Se7 | 0.98 | 0.630 0.938 0.957 | 0.82 | O21 | 2.18 |
| Se11 | 0.98 | 0.278 0.266 0.286 | 0.92 | O26 | 2.24 |
| Se12 | 0.98 | 0.389 0.078 0.071 | 0.82 | O35 | 2.17 |
| Se1 | 0.98 | 0.130 0.938 0.457 | 0.85 | O3 | 2.17 |
| Se5 | 0.98 | 0.796 0.266 0.786 | 0.82 | O15 | 2.16 |
| Se8 | 0.98 | 0.722 0.734 0.743 | 0.86 | O5 | 2.18 |
| Se9 | 0.98 | 0.463 0.609 0.129 | 0.81 | O25 | 2.16 |
| Ba6 | 0.91 | 0.426 0.781 0.900 | 0.86 | O22 | 2.35 |
| Ba2 | 0.91 | 0.481 0.016 0.229 | 0.86 | O24 | 2.37 |
| Ba1 | 0.91 | 0.093 0.125 0.229 | 0.83 | O34 | 2.41 |
| Ba4 | 0.91 | 0.778 0.391 0.143 | 0.86 | O11 | 2.27 |
| Ba5 | 0.91 | 0.593 0.125 0.729 | 0.82 | O16 | 2.39 |
| Ba3 | 0.91 | 0.981 0.016 0.729 | 0.81 | O6 | 2.33 |
| Sr4 | 0.89 | 0.926 0.719 0.986 | 0.72 | O21 | 2.17 |
| Sr1 | 0.89 | 0.630 0.422 0.486 | 0.73 | O13 | 2.20 |
| Sr3 | 0.89 | 0.148 0.422 0.986 | 0.71 | O28 | 2.18 |
| Sr2 | 0.89 | 0.426 0.703 0.500 | 0.67 | O22 | 2.16 |
| O25 | 0.88 | 0.500 0.703 0.343 | 0.63 | Se9 | 2.03 |
| O3 | 0.88 | 0.352 0.859 0.486 | 0.60 | Se1 | 1.99 |
| O1 | 0.88 | 0.167 0.078 0.657 | 0.58 | Se1 | 1.96 |
| O7 | 0.88 | 0.981 0.703 0.829 | 0.63 | Se3 | 1.99 |
| O10 | 0.88 | 0.815 0.453 0.414 | 0.60 | Se4 | 1.95 |
| O36 | 0.88 | 0.481 0.250 0.000 | 0.58 | Se12 | 1.94 |
| O27 | 0.88 | 0.704 0.547 0.157 | 0.56 | Se9 | 1.96 |
| O8 | 0.88 | 0.833 0.422 0.671 | 0.62 | Sr1 | 1.99 |
| O29 | 0.88 | 0.519 0.281 0.700 | 0.59 | Se10 | 2.00 |
| O21 | 0.88 | 0.852 0.859 0.986 | 0.58 | Se7 | 1.95 |
| O5 | 0.88 | 0.685 0.594 0.557 | 0.62 | Se8 | 1.94 |
| O22 | 0.88 | 0.463 0.766 0.729 | 0.59 | Se8 | 1.99 |
| O30 | 0.88 | 0.556 0.594 0.800 | 0.59 | Se10 | 1.95 |
| O28 | 0.88 | 0.296 0.422 0.900 | 0.66 | Sr3 | 1.97 |
| O14 | 0.88 | 0.204 0.109 0.371 | 0.62 | Se1 | 1.96 |
| O26 | 0.88 | 0.333 0.422 0.186 | 0.59 | Se11 | 1.92 |
| O20 | 0.88 | 0.537 0.781 0.043 | 0.62 | Se9 | 2.01 |
| O35 | 0.88 | 0.315 0.922 0.886 | 0.60 | Se12 | 2.01 |
| O19 | 0.88 | 0.704 0.047 0.171 | 0.60 | Se7 | 2.00 |
| O15 | 0.88 | 0.037 0.219 0.757 | 0.61 | Se5 | 1.99 |
| O31 | 0.88 | 0.833 0.406 0.986 | 0.61 | Se5 | 2.00 |
| O23 | 0.88 | 0.148 0.578 0.057 | 0.62 | Sr3 | 1.95 |
| O12 | 0.88 | 0.167 0.594 0.357 | 0.60 | Sr2 | 2.03 |
| O6 | 0.88 | 0.815 0.906 0.657 | 0.56 | Se8 | 1.98 |
| O32 | 0.88 | 0.704 0.109 0.871 | 0.63 | Se7 | 1.99 |
| O24 | 0.88 | 0.315 0.906 0.157 | 0.61 | Se2 | 2.03 |
| O16 | 0.88 | 0.648 0.125 0.571 | 0.62 | Se6 | 1.98 |
| O17 | 0.88 | 0.870 0.984 0.343 | 0.62 | Se6 | 1.96 |
| O33 | 0.88 | 0.519 0.203 0.300 | 0.61 | Se11 | 1.94 |
| O11 | 0.88 | 0.019 0.281 0.214 | 0.58 | Se4 | 1.94 |
| O34 | 0.88 | 0.148 0.141 0.071 | 0.56 | Se12 | 1.97 |
| O13 | 0.88 | 0.352 0.469 0.457 | 0.57 | Se11 | 1.97 |
| O2 | 0.88 | 0.056 0.781 0.543 | 0.58 | Se3 | 1.98 |
| O18 | 0.88 | 0.907 0.234 0.429 | 0.59 | Se6 | 1.98 |
| O9 | 0.88 | 0.241 0.609 0.614 | 0.59 | Se3 | 1.95 |
| O4 | 0.88 | 0.000 0.844 0.243 | 0.58 | Se2 | 1.91 |

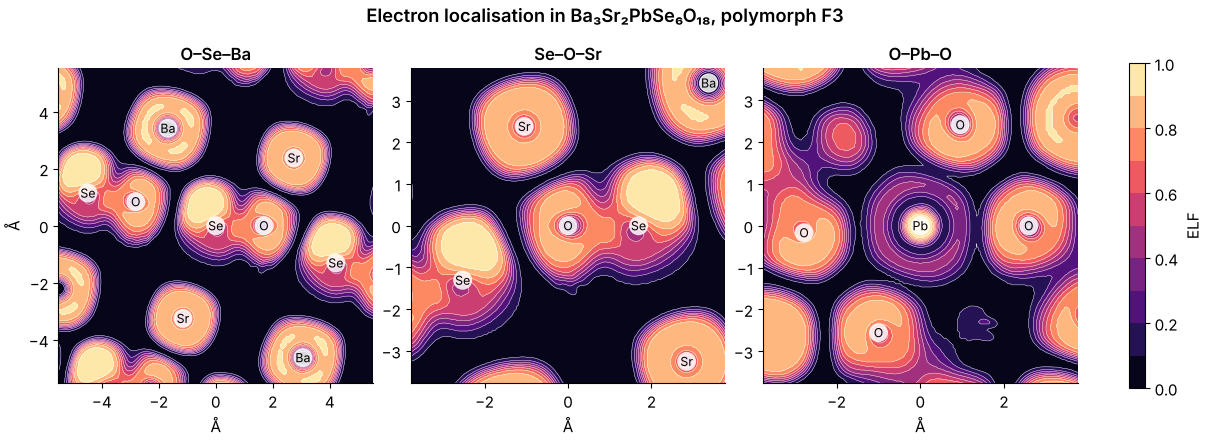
Ordering F3-89 (P1). The electron localisation function of the valence electrons in planes through O–Se–Ba, Se–O–Sr and O–Pb–O. Atoms within 0.35 Å of a plane are labelled, and values inside their cores mean nothing. Any specks or ragged edges where the density is low are numerical noise.

VASP averages an electron's electrostatic energy in the smooth density over a small sphere round each nucleus. Between atoms of one element, a lower energy tends to bind the core electrons more tightly. It isn't a core level, which also feels exchange and correlation, and the true shape of the atom's own shells inside its sphere. So calculated core levels can split by more or less. These are VASP's values in eV, with the atoms in order of atomic number.

```
 average (electrostatic) potential at core
       1-120.1650       2-119.7840       3-120.0666       4-120.1351       5-120.0385
       6-119.9093       7-119.9552       8-119.9640       9-120.0644      10-120.0217
      11-119.9985      12-119.8717      13-120.0526      14-119.9275      15-120.1822
      16-120.1134      17-120.1230      18-119.9842      19-120.1247      20-119.9456
      21-120.1118      22-119.9893      23-120.0982      24-119.9195      25-120.2180
      26-119.8839      27-120.2681      28-120.2193      29-120.2486      30-120.0299
      31-120.1115      32-119.9830      33-120.0111      34-120.1563      35-120.0974
      36-120.0046      37 -61.1865      38 -61.1728      39 -61.0467      40 -61.0472
      41 -61.1805      42 -61.1898      43 -61.2366      44 -61.0916      45 -61.2512
      46 -61.2636      47 -61.0944      48 -61.2482      49 -60.4125      50 -60.3972
      51 -60.4701      52 -60.5096      53 -87.3764      54 -87.2153      55 -87.2970
      56 -87.3098      57 -87.4069      58 -87.2369      59 -57.1379      60 -57.1151
```

| Site | Energy at the core (eV) | Below the element's mean (eV) | Madelung potential of the Bader charges (V) | Of the nominal charges (V) |
| --- | --- | --- | --- | --- |
| Ba1 | -87.376 | +0.07 | -14.37 | -18.92 |
| Ba2 | -87.215 | -0.09 | -14.69 | -19.61 |
| Ba3 | -87.297 | -0.01 | -14.41 | -19.00 |
| Ba4 | -87.310 | 0.00 | -14.56 | -19.40 |
| Ba5 | -87.407 | +0.10 | -14.31 | -18.84 |
| Ba6 | -87.237 | -0.07 | -14.85 | -19.93 |
| Sr1 | -60.413 | -0.03 | -16.32 | -22.04 |
| Sr2 | -60.397 | -0.05 | -16.37 | -22.04 |
| Sr3 | -60.470 | +0.02 | -16.34 | -22.16 |
| Sr4 | -60.510 | +0.06 | -16.39 | -22.20 |
| Pb1 | -57.138 | +0.01 | -14.51 | -20.67 |
| Pb2 | -57.115 | -0.01 | -14.59 | -20.81 |
| Se1 | -61.187 | +0.02 | -21.42 | -40.69 |
| Se2 | -61.173 | +0.01 | -21.70 | -41.42 |
| Se3 | -61.047 | -0.12 | -21.82 | -41.26 |
| Se4 | -61.047 | -0.12 | -21.74 | -40.95 |
| Se5 | -61.181 | +0.01 | -21.48 | -40.92 |
| Se6 | -61.190 | +0.02 | -21.20 | -40.47 |
| Se7 | -61.237 | +0.07 | -21.40 | -40.90 |
| Se8 | -61.092 | -0.08 | -21.62 | -41.20 |
| Se9 | -61.251 | +0.08 | -21.78 | -41.62 |
| Se10 | -61.264 | +0.10 | -21.58 | -41.21 |
| Se11 | -61.094 | -0.07 | -21.61 | -41.01 |
| Se12 | -61.248 | +0.08 | -21.24 | -40.68 |
| O1 | -120.165 | +0.12 | +12.60 | +22.34 |
| O2 | -119.784 | -0.27 | +13.25 | +24.59 |
| O3 | -120.067 | +0.02 | +12.86 | +22.06 |
| O4 | -120.135 | +0.09 | +12.09 | +21.31 |
| O5 | -120.038 | -0.01 | +12.37 | +21.60 |
| O6 | -119.909 | -0.14 | +13.82 | +25.56 |
| O7 | -119.955 | -0.09 | +12.63 | +21.73 |
| O8 | -119.964 | -0.09 | +13.56 | +25.47 |
| O9 | -120.064 | +0.02 | +12.42 | +21.74 |
| O10 | -120.022 | -0.03 | +12.61 | +22.03 |
| O11 | -119.999 | -0.05 | +13.03 | +22.34 |
| O12 | -119.872 | -0.18 | +13.59 | +25.55 |
| O13 | -120.053 | 0.00 | +12.56 | +21.94 |
| O14 | -119.927 | -0.12 | +13.99 | +25.73 |
| O15 | -120.182 | +0.13 | +12.49 | +22.03 |
| O16 | -120.113 | +0.06 | +13.10 | +22.60 |
| O17 | -120.123 | +0.07 | +12.33 | +22.03 |
| O18 | -119.984 | -0.07 | +13.62 | +25.84 |
| O19 | -120.125 | +0.08 | +12.89 | +22.29 |
| O20 | -119.946 | -0.10 | +13.58 | +24.62 |
| O21 | -120.112 | +0.06 | +12.83 | +22.02 |
| O22 | -119.989 | -0.06 | +12.65 | +21.65 |
| O23 | -120.098 | +0.05 | +12.72 | +21.49 |
| O24 | -119.919 | -0.13 | +13.84 | +24.99 |
| O25 | -120.218 | +0.17 | +12.14 | +21.39 |
| O26 | -119.884 | -0.17 | +13.73 | +25.29 |
| O27 | -120.268 | +0.22 | +12.37 | +21.43 |
| O28 | -120.219 | +0.17 | +12.47 | +21.57 |
| O29 | -120.249 | +0.20 | +12.63 | +22.18 |
| O30 | -120.030 | -0.02 | +13.84 | +25.41 |
| O31 | -120.112 | +0.06 | +13.00 | +21.98 |
| O32 | -119.983 | -0.07 | +14.18 | +25.61 |
| O33 | -120.011 | -0.04 | +12.95 | +22.05 |
| O34 | -120.156 | +0.11 | +13.14 | +22.53 |
| O35 | -120.097 | +0.05 | +12.80 | +22.23 |
| O36 | -120.005 | -0.04 | +14.03 | +25.80 |

The Madelung potentials are Ewald sums over point charges at the other nuclei. A higher one binds electrons more tightly, but it leaves out the atom's own charge and the shapes of its neighbours, so it need not follow small shifts. Their energy, E = ½ Σ qV, is -11.26 eV per atom with the Bader charges and -34.35 with the nominal ones.

### Ordering F3-376 (P1)

The cell has 60 atoms, and these vectors in Å, which fix the axes x, y and z and all fractional coordinates: a₁ = (8.8493, -0.0017, 0.0010); a₂ = (-1.3059, 10.5897, 0.0001); a₃ = (-0.5296, -2.9868, 10.4958). The density is that of r²SCAN+rVV10 in VASP at 600 eV, on a 2×2×2 mesh of k-points, and is tabulated on a grid of 128×160×160 points.

```
       N       E                     dE             d eps       ncg     rms          rms(c)
DAV:   1    -0.847536494122E+03   -0.84754E+03   -0.10961E+01  6248   0.162E+01    0.160E+01
DAV:   2    -0.847541017757E+03   -0.45236E-02   -0.98623E-01  7112   0.415E+00    0.922E+00
DAV:   3    -0.847543875904E+03   -0.28581E-02   -0.46691E-01  7440   0.280E+00    0.162E+00
DAV:   4    -0.847521582301E+03    0.22294E-01   -0.94626E-02  7384   0.135E+00    0.683E-01
DAV:   5    -0.847520438106E+03    0.11442E-02   -0.46642E-02  7872   0.805E-01    0.254E-01
DAV:   6    -0.847520211615E+03    0.22649E-03   -0.30318E-03  7384   0.322E-01    0.154E-01
DAV:   7    -0.847520338903E+03   -0.12729E-03   -0.17409E-03  7848   0.161E-01    0.107E-01
DAV:   8    -0.847520281820E+03    0.57083E-04   -0.18799E-04  5664   0.944E-02    0.328E-02
DAV:   9    -0.847520294476E+03   -0.12657E-04   -0.16751E-04  5744   0.435E-02
   1 F= -.84752029E+03 E0= -.84752029E+03  d E =-.480880E-28
```

This is critic2's table, with the atoms in order of atomic number. Volumes are in bohr³, each of 0.14818 Å³. The last column has the valence electrons in each basin, and the columns cp, ncp and mult, which label the sites, aren't used. Nor are Pop and Lap, the sums of the whole density and its Laplacian, which the cusps spoil.

```
* Integrated atomic properties
# Integrable properties 1 to 4
# Id   cp   ncp   Name  Z   mult     Volume            Pop             Lap          electrons
  1    1    1      O    8   --   1.04053098E+02  9.16589631E+00  5.12190186E+00  7.18201388E+00
  2    2    2      O    8   --   1.06172935E+02  9.16896892E+00  3.88772027E-01  7.19302576E+00
  3    3    3      O    8   --   1.02603031E+02  9.19504081E+00  5.44125375E-01  7.19495403E+00
  4    4    4      O    8   --   9.91521215E+01  9.15200357E+00 -4.34955303E-01  7.17470922E+00
  5    5    5      O    8   --   1.03791984E+02  9.19410546E+00  3.61464669E-01  7.19207887E+00
  6    6    6      O    8   --   1.12168978E+02  9.21657855E+00  2.82341045E-01  7.19411761E+00
  7    7    7      O    8   --   1.03282497E+02  9.21953788E+00 -1.27782622E+00  7.18887625E+00
  8    8    8      O    8   --   1.08705123E+02  9.22168158E+00  1.56624800E+00  7.19058727E+00
  9    9    9      O    8   --   1.02225990E+02  9.18880828E+00  1.30416731E+00  7.18122558E+00
  10   10   10     O    8   --   1.02672743E+02  9.21114713E+00 -1.32586996E-01  7.19549763E+00
  11   11   11     O    8   --   9.85997232E+01  9.15899435E+00 -7.33785261E+00  7.17768896E+00
  12   12   12     O    8   --   1.04029160E+02  9.19632382E+00 -4.69537494E-03  7.19317273E+00
  13   13   13     O    8   --   1.01447248E+02  9.18893038E+00 -2.72863765E-01  7.17983905E+00
  14   14   14     O    8   --   1.06334839E+02  9.17430949E+00  1.62816007E-01  7.16476611E+00
  15   15   15     O    8   --   1.03599099E+02  9.19632392E+00 -1.15242701E+00  7.17836848E+00
  16   16   16     O    8   --   1.03401577E+02  9.19313676E+00  7.12094033E-01  7.20128102E+00
  17   17   17     O    8   --   1.00611286E+02  9.24026628E+00 -5.49620384E-01  7.17088963E+00
  18   18   18     O    8   --   1.05549827E+02  9.15503722E+00 -9.96602413E-01  7.15439728E+00
  19   19   19     O    8   --   9.97720843E+01  9.19845110E+00 -1.27389612E+00  7.17704856E+00
  20   20   20     O    8   --   1.06120549E+02  9.15846289E+00 -1.01779308E-01  7.19495428E+00
  21   21   21     O    8   --   9.97494709E+01  9.15815606E+00  3.03831816E-01  7.17539438E+00
  22   22   22     O    8   --   1.02644516E+02  9.16252087E+00  2.25663045E+00  7.19596453E+00
  23   23   23     O    8   --   1.02356394E+02  9.17893214E+00  1.85381173E+00  7.19384096E+00
  24   24   24     O    8   --   1.05252982E+02  9.20480020E+00 -1.17212515E-01  7.18436858E+00
  25   25   25     O    8   --   1.03277341E+02  9.24001641E+00 -2.90970445E+00  7.19363683E+00
  26   26   26     O    8   --   1.11163422E+02  9.17419370E+00 -2.03879037E-01  7.19221652E+00
  27   27   27     O    8   --   1.04828877E+02  9.24423775E+00  1.77912247E+00  7.19826149E+00
  28   28   28     O    8   --   1.04444734E+02  9.13443032E+00  3.44256386E-01  7.17589811E+00
  29   29   29     O    8   --   9.95834964E+01  9.26182588E+00  4.45831451E-01  7.17864292E+00
  30   30   30     O    8   --   1.04507568E+02  9.28130183E+00 -4.92228418E-01  7.18794306E+00
  31   31   31     O    8   --   1.02056228E+02  9.22737995E+00 -3.13257872E+00  7.20349881E+00
  32   32   32     O    8   --   1.04523934E+02  9.28911432E+00 -7.22150672E-01  7.18986530E+00
  33   33   33     O    8   --   1.03647402E+02  9.21820831E+00 -9.74023933E-01  7.20561646E+00
  34   34   34     O    8   --   1.04381532E+02  9.18199602E+00  1.43588350E+00  7.18865250E+00
  35   35   35     O    8   --   1.03573768E+02  9.20652152E+00 -9.15441231E-01  7.19444919E+00
  36   36   36     O    8   --   1.10408761E+02  9.30825531E+00 -1.04068235E-01  7.19019224E+00
  37   37   37     Se   34  --   9.74615628E+01  3.04616711E+01 -1.17526040E-01  4.08033925E+00
  38   38   38     Se   34  --   9.81406077E+01  3.11977593E+01 -3.93926416E-01  4.08267128E+00
  39   39   39     Se   34  --   9.86979549E+01  3.07752965E+01  3.28285571E-02  4.07842265E+00
  40   40   40     Se   34  --   9.70565237E+01  3.07597846E+01  1.14848421E-01  4.07645907E+00
  41   41   41     Se   34  --   9.52746155E+01  3.18385976E+01 -2.02728121E-01  4.07773270E+00
  42   42   42     Se   34  --   1.00063443E+02  3.12834120E+01 -3.73833583E-01  4.08407799E+00
  43   43   43     Se   34  --   1.00180971E+02  3.19640880E+01  4.88429674E-01  4.07849166E+00
  44   44   44     Se   34  --   9.69297958E+01  3.06489088E+01 -8.82284709E-02  4.08644584E+00
  45   45   45     Se   34  --   1.00010045E+02  3.05805657E+01  3.68575681E-02  4.08085008E+00
  46   46   46     Se   34  --   9.86848900E+01  3.13559307E+01 -6.52027587E-01  4.07904588E+00
  47   47   47     Se   34  --   9.70486617E+01  3.04876890E+01 -6.27952192E-02  4.07105655E+00
  48   48   48     Se   34  --   9.93350139E+01  3.06041208E+01  2.62150420E-01  4.08373339E+00
  49   49   49     Sr   38  --   1.17972184E+02  3.46968978E+01 -7.56976260E-01  8.30927833E+00
  50   50   50     Sr   38  --   1.18943850E+02  3.50563511E+01  2.60517979E+00  8.30770574E+00
  51   51   51     Sr   38  --   1.17348465E+02  3.62363563E+01 -3.14281707E+00  8.31166038E+00
  52   52   52     Sr   38  --   1.16721369E+02  3.63005985E+01 -1.08680959E+00  8.31251650E+00
  53   53   53     Ba   56  --   1.59996916E+02  5.24362937E+01  4.63454088E+00  8.34043268E+00
  54   54   54     Ba   56  --   1.58806239E+02  5.30881137E+01  9.99319044E-01  8.34354044E+00
  55   55   55     Ba   56  --   1.59215365E+02  5.23985857E+01 -5.40551869E-01  8.34094248E+00
  56   56   56     Ba   56  --   1.59802820E+02  5.22815022E+01 -2.45040737E+00  8.34171026E+00
  57   57   57     Ba   56  --   1.58446685E+02  5.17783263E+01  1.11939490E+00  8.34346297E+00
  58   58   58     Ba   56  --   1.57692439E+02  5.21708690E+01  2.66240374E+00  8.34384834E+00
  59   59   59     Pb   82  --   1.45977625E+02  7.86362663E+01 -6.87076153E+00  1.45059012E+01
  60   60   60     Pb   82  --   1.46934676E+02  8.05196700E+01  8.02653074E+00  1.45117419E+01
------------------------------------------------------------------------------------------------
  Sum                            6.63743704E+03  1.31882355E+03 -1.50901514E-11  4.20000002E+02
```

critic2 took 13.8 s, reading the grids included, with 16 threads (AMD EPYC).

The basins hold 420.000 of the cell's 420 valence electrons, and fill 983.57 of its 983.57 Å³. An atom's charge is the valence count that the calculation gives it, less the electrons N in its basin. Its radius is that of a sphere of the basin's volume.

| Site | Atoms | Fractional position | Valence | N | Charge (e) | Volume (Å³) | Radius (Å) |
| --- | --- | --- | --- | --- | --- | --- | --- |
| Ba1 | 1 | 0.527 0.001 0.292 | 10 | 8.340 | +1.660 | 23.71 | 1.78 |
| Ba2 | 1 | 0.852 0.734 0.383 | 10 | 8.344 | +1.656 | 23.53 | 1.78 |
| Ba3 | 1 | 0.357 0.660 0.463 | 10 | 8.341 | +1.659 | 23.59 | 1.78 |
| Ba4 | 1 | 0.518 0.069 0.715 | 10 | 8.342 | +1.658 | 23.68 | 1.78 |
| Ba5 | 1 | 0.349 0.733 0.884 | 10 | 8.344 | +1.656 | 23.48 | 1.78 |
| Ba6 | 1 | 0.855 0.662 0.960 | 10 | 8.344 | +1.656 | 23.37 | 1.77 |
| Sr1 | 1 | 0.675 0.397 0.542 | 10 | 8.309 | +1.691 | 17.48 | 1.61 |
| Sr2 | 1 | 0.033 0.006 0.803 | 10 | 8.308 | +1.692 | 17.63 | 1.61 |
| Sr3 | 1 | 0.163 0.401 0.049 | 10 | 8.312 | +1.688 | 17.39 | 1.61 |
| Sr4 | 1 | 0.702 0.331 0.133 | 10 | 8.312 | +1.688 | 17.30 | 1.60 |
| Pb1 | 1 | 0.201 0.330 0.632 | 16 | 14.506 | +1.494 | 21.63 | 1.73 |
| Pb2 | 1 | 0.011 0.069 0.213 | 16 | 14.512 | +1.488 | 21.77 | 1.73 |
| Se1 | 1 | 0.199 0.984 0.485 | 6 | 4.080 | +1.920 | 14.44 | 1.51 |
| Se2 | 1 | 0.180 0.766 0.180 | 6 | 4.083 | +1.917 | 14.54 | 1.51 |
| Se3 | 1 | 0.037 0.647 0.651 | 6 | 4.078 | +1.922 | 14.63 | 1.52 |
| Se4 | 1 | 0.011 0.433 0.343 | 6 | 4.077 | +1.923 | 14.38 | 1.51 |
| Se5 | 1 | 0.859 0.316 0.817 | 6 | 4.078 | +1.922 | 14.12 | 1.50 |
| Se6 | 1 | 0.854 0.111 0.512 | 6 | 4.084 | +1.916 | 14.83 | 1.52 |
| Se7 | 1 | 0.719 0.990 0.983 | 6 | 4.079 | +1.921 | 14.85 | 1.52 |
| Se8 | 1 | 0.690 0.764 0.686 | 6 | 4.086 | +1.914 | 14.36 | 1.51 |
| Se9 | 1 | 0.536 0.651 0.153 | 6 | 4.081 | +1.919 | 14.82 | 1.52 |
| Se10 | 1 | 0.509 0.431 0.846 | 6 | 4.079 | +1.921 | 14.62 | 1.52 |
| Se11 | 1 | 0.364 0.316 0.316 | 6 | 4.071 | +1.929 | 14.38 | 1.51 |
| Se12 | 1 | 0.350 0.103 0.016 | 6 | 4.084 | +1.916 | 14.72 | 1.52 |
| O1 | 1 | 0.206 0.076 0.640 | 6 | 7.182 | -1.182 | 15.42 | 1.54 |
| O2 | 1 | 0.090 0.753 0.563 | 6 | 7.193 | -1.193 | 15.73 | 1.55 |
| O3 | 1 | 0.369 0.923 0.483 | 6 | 7.195 | -1.195 | 15.20 | 1.54 |
| O4 | 1 | 0.002 0.812 0.196 | 6 | 7.175 | -1.175 | 14.69 | 1.52 |
| O5 | 1 | 0.664 0.640 0.548 | 6 | 7.192 | -1.192 | 15.38 | 1.54 |
| O6 | 1 | 0.787 0.889 0.638 | 6 | 7.194 | -1.194 | 16.62 | 1.58 |
| O7 | 1 | 0.046 0.752 0.799 | 6 | 7.189 | -1.189 | 15.30 | 1.54 |
| O8 | 1 | 0.877 0.438 0.742 | 6 | 7.191 | -1.191 | 16.11 | 1.57 |
| O9 | 1 | 0.201 0.577 0.657 | 6 | 7.181 | -1.181 | 15.15 | 1.53 |
| O10 | 1 | 0.828 0.462 0.365 | 6 | 7.196 | -1.196 | 15.21 | 1.54 |
| O11 | 1 | 0.986 0.309 0.204 | 6 | 7.178 | -1.178 | 14.61 | 1.52 |
| O12 | 1 | 0.081 0.561 0.286 | 6 | 7.193 | -1.193 | 15.42 | 1.54 |
| O13 | 1 | 0.384 0.406 0.472 | 6 | 7.180 | -1.180 | 15.03 | 1.53 |
| O14 | 1 | 0.238 0.100 0.407 | 6 | 7.165 | -1.165 | 15.76 | 1.56 |
| O15 | 1 | 0.032 0.260 0.807 | 6 | 7.178 | -1.178 | 15.35 | 1.54 |
| O16 | 1 | 0.671 0.146 0.528 | 6 | 7.201 | -1.201 | 15.32 | 1.54 |
| O17 | 1 | 0.834 0.993 0.369 | 6 | 7.171 | -1.171 | 14.91 | 1.53 |
| O18 | 1 | 0.937 0.245 0.472 | 6 | 7.154 | -1.154 | 15.64 | 1.55 |
| O19 | 1 | 0.725 0.088 0.135 | 6 | 7.177 | -1.177 | 14.78 | 1.52 |
| O20 | 1 | 0.590 0.770 0.079 | 6 | 7.195 | -1.195 | 15.73 | 1.55 |
| O21 | 1 | 0.888 0.928 0.987 | 6 | 7.175 | -1.175 | 14.78 | 1.52 |
| O22 | 1 | 0.512 0.808 0.698 | 6 | 7.196 | -1.196 | 15.21 | 1.54 |
| O23 | 1 | 0.152 0.640 0.044 | 6 | 7.194 | -1.194 | 15.17 | 1.54 |
| O24 | 1 | 0.272 0.888 0.127 | 6 | 7.184 | -1.184 | 15.60 | 1.55 |
| O25 | 1 | 0.549 0.744 0.307 | 6 | 7.194 | -1.194 | 15.30 | 1.54 |
| O26 | 1 | 0.380 0.435 0.238 | 6 | 7.192 | -1.192 | 16.47 | 1.58 |
| O27 | 1 | 0.696 0.576 0.148 | 6 | 7.198 | -1.198 | 15.53 | 1.55 |
| O28 | 1 | 0.324 0.454 0.871 | 6 | 7.176 | -1.176 | 15.48 | 1.55 |
| O29 | 1 | 0.485 0.317 0.700 | 6 | 7.179 | -1.179 | 14.76 | 1.52 |
| O30 | 1 | 0.577 0.569 0.805 | 6 | 7.188 | -1.188 | 15.49 | 1.55 |
| O31 | 1 | 0.877 0.405 0.974 | 6 | 7.204 | -1.204 | 15.12 | 1.53 |
| O32 | 1 | 0.764 0.099 0.899 | 6 | 7.190 | -1.190 | 15.49 | 1.55 |
| O33 | 1 | 0.540 0.265 0.305 | 6 | 7.206 | -1.206 | 15.36 | 1.54 |
| O34 | 1 | 0.174 0.155 0.023 | 6 | 7.189 | -1.189 | 15.47 | 1.55 |
| O35 | 1 | 0.319 0.984 0.875 | 6 | 7.194 | -1.194 | 15.35 | 1.54 |
| O36 | 1 | 0.462 0.224 0.974 | 6 | 7.190 | -1.190 | 16.36 | 1.57 |

For an error bar the charges were found again in r²SCAN with lighter settings: 500 eV, a 1×1×1 mesh, a grid of 108×128×144 points and no rVV10.

```
* Integrated atomic properties
# Integrable properties 1 to 4
# Id   cp   ncp   Name  Z   mult     Volume            Pop             Lap          electrons
  1    1    1      O    8   --   1.04215097E+02  9.20718381E+00 -7.99768004E+00  7.18233938E+00
  2    2    2      O    8   --   1.06155044E+02  9.16041843E+00  7.94374062E-01  7.19411159E+00
  3    3    3      O    8   --   1.02498968E+02  9.19353028E+00  1.89724517E+00  7.19440920E+00
  4    4    4      O    8   --   9.92545153E+01  9.18447027E+00 -5.29129944E+00  7.17384870E+00
  5    5    5      O    8   --   1.03593912E+02  9.31882136E+00  6.18516875E+00  7.19099309E+00
  6    6    6      O    8   --   1.11966395E+02  9.43125004E+00  8.43477423E-01  7.19174780E+00
  7    7    7      O    8   --   1.03474909E+02  9.29933789E+00 -1.69796089E+00  7.19000898E+00
  8    8    8      O    8   --   1.08651379E+02  9.27921490E+00  8.41911601E-01  7.18876664E+00
  9    9    9      O    8   --   1.02089946E+02  9.17501797E+00 -2.56943608E+00  7.18020306E+00
  10   10   10     O    8   --   1.02711737E+02  9.14660751E+00 -7.66209174E+00  7.19510033E+00
  11   11   11     O    8   --   9.83256505E+01  9.09028006E+00 -4.79149930E+00  7.17518143E+00
  12   12   12     O    8   --   1.03786664E+02  9.17276129E+00 -3.21069952E+00  7.18986320E+00
  13   13   13     O    8   --   1.01723150E+02  9.19284129E+00  8.47634985E-01  7.18057701E+00
  14   14   14     O    8   --   1.06262903E+02  9.15246132E+00 -1.80945740E+00  7.16482723E+00
  15   15   15     O    8   --   1.03732337E+02  9.15431919E+00  6.22061651E-01  7.18087172E+00
  16   16   16     O    8   --   1.03665618E+02  9.15018948E+00 -4.94172116E-01  7.20131024E+00
  17   17   17     O    8   --   1.00406997E+02  9.45922579E+00  1.70494196E+01  7.17019322E+00
  18   18   18     O    8   --   1.05287974E+02  9.18153900E+00  4.68987252E+00  7.14977889E+00
  19   19   19     O    8   --   9.98840226E+01  9.14149368E+00  1.57580505E+00  7.17862417E+00
  20   20   20     O    8   --   1.05979471E+02  9.12881736E+00 -2.09286539E-01  7.19504823E+00
  21   21   21     O    8   --   9.97718727E+01  9.28527520E+00  2.04895031E-01  7.17444736E+00
  22   22   22     O    8   --   1.02642338E+02  9.15030313E+00  8.41255381E+00  7.19571779E+00
  23   23   23     O    8   --   1.02072501E+02  9.16606138E+00  1.33518897E+00  7.19186887E+00
  24   24   24     O    8   --   1.05112636E+02  9.12959794E+00 -5.22908134E-02  7.18245341E+00
  25   25   25     O    8   --   1.03370870E+02  9.20818160E+00  1.26581150E+01  7.19454942E+00
  26   26   26     O    8   --   1.11070578E+02  9.20143348E+00  3.48626129E-01  7.19115667E+00
  27   27   27     O    8   --   1.04763729E+02  9.18442794E+00  1.66365322E-01  7.19779245E+00
  28   28   28     O    8   --   1.04563095E+02  9.23823486E+00  1.17932996E+00  7.17713143E+00
  29   29   29     O    8   --   9.93913593E+01  9.12453619E+00  1.03009988E+01  7.17763781E+00
  30   30   30     O    8   --   1.04211121E+02  9.22993183E+00 -1.48990879E-01  7.18417924E+00
  31   31   31     O    8   --   1.02198884E+02  9.20237671E+00 -1.27758791E+00  7.20414615E+00
  32   32   32     O    8   --   1.04436934E+02  9.11549509E+00 -3.79309526E-01  7.18992525E+00
  33   33   33     O    8   --   1.03649890E+02  9.26305508E+00  1.68824211E+01  7.20546682E+00
  34   34   34     O    8   --   1.04335326E+02  9.18829266E+00  7.20881779E-01  7.18685572E+00
  35   35   35     O    8   --   1.03428096E+02  9.19836696E+00  2.77603555E+00  7.19268586E+00
  36   36   36     O    8   --   1.10217259E+02  9.18465718E+00  9.74425111E-01  7.18689796E+00
  37   37   37     Se   34  --   9.72733169E+01  3.07367318E+01 -8.81953321E-01  4.08170191E+00
  38   38   38     Se   34  --   9.83232502E+01  3.08375812E+01  3.79557140E-01  4.08734230E+00
  39   39   39     Se   34  --   9.86210824E+01  3.33398203E+01  1.07115232E+00  4.07939819E+00
  40   40   40     Se   34  --   9.72432094E+01  3.07095667E+01 -1.67045394E+00  4.08150975E+00
  41   41   41     Se   34  --   9.51058402E+01  3.05286901E+01 -6.76502598E-01  4.07855429E+00
  42   42   42     Se   34  --   1.00190309E+02  3.08598367E+01 -1.11315141E-01  4.08763542E+00
  43   43   43     Se   34  --   1.00049996E+02  3.04738701E+01 -4.62906386E-01  4.07968381E+00
  44   44   44     Se   34  --   9.71777483E+01  3.07376309E+01 -2.14600731E+00  4.09109628E+00
  45   45   45     Se   34  --   9.99797172E+01  3.11451633E+01  1.80636306E-01  4.08243071E+00
  46   46   46     Se   34  --   9.88339915E+01  3.54611931E+01 -4.35936229E+00  4.08280105E+00
  47   47   47     Se   34  --   9.68627772E+01  3.04336599E+01 -1.60965089E-01  4.07210844E+00
  48   48   48     Se   34  --   9.95377466E+01  3.13380466E+01  5.48128017E-01  4.08831476E+00
  49   49   49     Sr   38  --   1.18100929E+02  4.10491802E+01 -3.32426691E+00  8.30907272E+00
  50   50   50     Sr   38  --   1.19051962E+02  3.46305466E+01  8.74134167E-01  8.30773255E+00
  51   51   51     Sr   38  --   1.17629846E+02  3.46448494E+01 -2.15637860E+00  8.31182519E+00
  52   52   52     Sr   38  --   1.16799883E+02  3.48019570E+01 -1.95934830E+00  8.31214087E+00
  53   53   53     Ba   56  --   1.60003961E+02  8.17580250E+01 -2.92315177E+01  8.33934172E+00
  54   54   54     Ba   56  --   1.59029315E+02  1.32359875E+02 -4.60555909E+00  8.34368122E+00
  55   55   55     Ba   56  --   1.59327062E+02  4.98394886E+01 -4.25796720E+00  8.34025665E+00
  56   56   56     Ba   56  --   1.59959624E+02  6.69236763E+01 -1.98776510E+01  8.34076371E+00
  57   57   57     Ba   56  --   1.58627511E+02  5.20862444E+01 -1.54522376E+00  8.34364547E+00
  58   58   58     Ba   56  --   1.57732793E+02  5.16400223E+01  1.69092695E+00  8.34293220E+00
  59   59   59     Pb   82  --   1.45936758E+02  8.14005465E+01  1.20754440E+01  1.45035185E+01
  60   60   60     Pb   82  --   1.47135233E+02  8.07100889E+01  6.89235448E+00  1.45117951E+01
------------------------------------------------------------------------------------------------
  Sum                            6.63743704E+03  1.44973630E+03 -3.15374393E-11  4.19999999E+02
```

critic2 took 7.7 s, reading the grids included, with 16 threads (AMD EPYC).

Then they were found with those settings in the hybrid HSE06.

```
       N       E                     dE             d eps       ncg     rms          rms(c)
DAV:   1    -0.471670586779E+03   -0.47167E+03   -0.13435E+01   688   0.174E+01    0.563E+00
DAV:   2    -0.471729578847E+03   -0.58992E-01   -0.82215E-01   816   0.420E+00    0.729E+00
DAV:   3    -0.471690459848E+03    0.39119E-01   -0.13011E-01   832   0.197E+00    0.696E+00
DAV:   4    -0.471671735686E+03    0.18724E-01   -0.34188E-02   768   0.110E+00    0.569E+00
DAV:   5    -0.471664308791E+03    0.74269E-02   -0.11390E-02   560   0.603E-01    0.445E+00
DAV:   6    -0.471661454445E+03    0.28543E-02   -0.35381E-03   368   0.363E-01    0.338E+00
DAV:   7    -0.471660326074E+03    0.11284E-02   -0.20994E-03   352   0.276E-01    0.256E+00
DAV:   8    -0.471659910478E+03    0.41560E-03   -0.14488E-03   304   0.242E-01    0.194E+00
DAV:   9    -0.471659783518E+03    0.12696E-03   -0.10114E-03   288   0.210E-01    0.147E+00
DAV:  10    -0.471659768575E+03    0.14943E-04   -0.74634E-04   288   0.180E-01    0.112E+00
DAV:  11    -0.471659800517E+03   -0.31942E-04   -0.57435E-04   288   0.152E-01    0.851E-01
DAV:  12    -0.471659841745E+03   -0.41228E-04   -0.40156E-04   288   0.131E-01    0.649E-01
DAV:  13    -0.471659878290E+03   -0.36544E-04   -0.28497E-04   288   0.118E-01    0.498E-01
DAV:  14    -0.471659910508E+03   -0.32218E-04   -0.21099E-04   288   0.943E-02
   1 F= -.47165991E+03 E0= -.47165991E+03  d E =-.123554E-63
```

```
* Integrated atomic properties
# Integrable properties 1 to 4
# Id   cp   ncp   Name  Z   mult     Volume            Pop             Lap          electrons
  1    1    1      O    8   --   1.04809857E+02  9.22565569E+00 -8.05483109E+00  7.20069781E+00
  2    2    2      O    8   --   1.06647507E+02  9.17775961E+00  9.63543387E-01  7.21108008E+00
  3    3    3      O    8   --   1.02920429E+02  9.20922049E+00  1.85423847E+00  7.20986980E+00
  4    4    4      O    8   --   9.98686451E+01  9.20284811E+00 -6.15182324E+00  7.19201625E+00
  5    5    5      O    8   --   1.03964074E+02  9.33390790E+00  5.93621042E+00  7.20555064E+00
  6    6    6      O    8   --   1.12475701E+02  9.44746951E+00  1.10802437E+00  7.20787089E+00
  7    7    7      O    8   --   1.03862941E+02  9.31525787E+00 -1.13449449E+00  7.20528231E+00
  8    8    8      O    8   --   1.09229980E+02  9.29729688E+00  1.06455080E+00  7.20677104E+00
  9    9    9      O    8   --   1.02771813E+02  9.19382602E+00 -1.75256960E+00  7.19873919E+00
  10   10   10     O    8   --   1.03011390E+02  9.16097392E+00 -3.72856380E+00  7.20882079E+00
  11   11   11     O    8   --   9.88559652E+01  9.10813007E+00 -2.73680684E+00  7.19279408E+00
  12   12   12     O    8   --   1.04236244E+02  9.18997207E+00 -3.05268780E+00  7.20678383E+00
  13   13   13     O    8   --   1.02281617E+02  9.21090271E+00  8.45008758E-01  7.19846026E+00
  14   14   14     O    8   --   1.07181536E+02  9.17581036E+00 -2.36177104E+00  7.18833509E+00
  15   15   15     O    8   --   1.04230748E+02  9.17165343E+00  6.01541346E-01  7.19796188E+00
  16   16   16     O    8   --   1.04068537E+02  9.16560497E+00 -3.22544092E-01  7.21639456E+00
  17   17   17     O    8   --   1.01065273E+02  9.47842491E+00  2.08877874E+01  7.18952441E+00
  18   18   18     O    8   --   1.06158286E+02  9.20481695E+00  4.47070076E+00  7.17317457E+00
  19   19   19     O    8   --   1.00465085E+02  9.15904462E+00  1.73153309E+00  7.19600610E+00
  20   20   20     O    8   --   1.06507275E+02  9.14625770E+00 -1.53736917E-01  7.21204817E+00
  21   21   21     O    8   --   1.00350493E+02  9.30292003E+00  9.66823004E-02  7.19182243E+00
  22   22   22     O    8   --   1.03063765E+02  9.16587126E+00  8.42828051E+00  7.21079859E+00
  23   23   23     O    8   --   1.02442481E+02  9.18139824E+00  1.34629873E+00  7.20639562E+00
  24   24   24     O    8   --   1.05770385E+02  9.14897420E+00  1.28791362E-01  7.20163845E+00
  25   25   25     O    8   --   1.03834601E+02  9.22407525E+00  1.37608173E+01  7.20998595E+00
  26   26   26     O    8   --   1.11557440E+02  9.21835643E+00  3.23518040E-01  7.20787828E+00
  27   27   27     O    8   --   1.05123112E+02  9.19935445E+00  1.82128734E-01  7.21202995E+00
  28   28   28     O    8   --   1.05137598E+02  9.25592352E+00  1.12553256E+00  7.19431756E+00
  29   29   29     O    8   --   9.99708209E+01  9.14254937E+00  1.01783009E+01  7.19529789E+00
  30   30   30     O    8   --   1.04694842E+02  9.24754971E+00 -2.43346824E-01  7.20135332E+00
  31   31   31     O    8   --   1.02452506E+02  9.21657796E+00 -1.24725770E+00  7.21759406E+00
  32   32   32     O    8   --   1.04866081E+02  9.13232607E+00 -3.00501419E-01  7.20636662E+00
  33   33   33     O    8   --   1.03954525E+02  9.27724331E+00  1.63039737E+01  7.21924464E+00
  34   34   34     O    8   --   1.04857265E+02  9.20564192E+00  7.23751522E-01  7.20394565E+00
  35   35   35     O    8   --   1.03796663E+02  9.21325267E+00  2.67011905E+00  7.20708840E+00
  36   36   36     O    8   --   1.10705100E+02  9.20169723E+00  8.38456141E-01  7.20375212E+00
  37   37   37     Se   34  --   9.65810808E+01  3.07016456E+01 -9.81009776E-01  4.04772275E+00
  38   38   38     Se   34  --   9.76725694E+01  3.08026843E+01  4.35405752E-01  4.05315946E+00
  39   39   39     Se   34  --   9.78811508E+01  3.33042615E+01  1.13743346E+00  4.04444059E+00
  40   40   40     Se   34  --   9.66636139E+01  3.06758533E+01 -1.53368634E+00  4.04826930E+00
  41   41   41     Se   34  --   9.44380449E+01  3.04945498E+01 -6.05977999E-01  4.04480676E+00
  42   42   42     Se   34  --   9.94370442E+01  3.08239737E+01 -2.29572107E-01  4.05292349E+00
  43   43   43     Se   34  --   9.93772530E+01  3.04388589E+01 -3.49129964E-01  4.04531752E+00
  44   44   44     Se   34  --   9.65223469E+01  3.07035125E+01 -2.29645877E+00  4.05747209E+00
  45   45   45     Se   34  --   9.92548648E+01  3.11095633E+01  2.26061591E-01  4.04726198E+00
  46   46   46     Se   34  --   9.81207603E+01  3.54259786E+01 -4.33161000E+00  4.04811313E+00
  47   47   47     Se   34  --   9.62380840E+01  3.04000652E+01 -2.82163885E-01  4.03922232E+00
  48   48   48     Se   34  --   9.88205548E+01  3.13037638E+01  7.07270211E-01  4.05465289E+00
  49   49   49     Sr   38  --   1.17872804E+02  4.10408267E+01 -3.50045148E+00  8.30094187E+00
  50   50   50     Sr   38  --   1.18827781E+02  3.46221621E+01  8.02939610E-01  8.29959507E+00
  51   51   51     Sr   38  --   1.17394730E+02  3.46366963E+01 -2.12512942E+00  8.30364361E+00
  52   52   52     Sr   38  --   1.16583365E+02  3.47939245E+01 -1.95837466E+00  8.30408775E+00
  53   53   53     Ba   56  --   1.59269543E+02  8.17441731E+01 -3.01587498E+01  8.32623978E+00
  54   54   54     Ba   56  --   1.58291917E+02  1.32345575E+02 -1.25808468E+01  8.33024669E+00
  55   55   55     Ba   56  --   1.58583922E+02  4.98259322E+01 -3.78614442E+00  8.32677926E+00
  56   56   56     Ba   56  --   1.59228860E+02  6.69101654E+01 -2.00219154E+01  8.32769230E+00
  57   57   57     Ba   56  --   1.57881834E+02  5.20726949E+01 -1.49226666E+00  8.33012033E+00
  58   58   58     Ba   56  --   1.57002716E+02  5.16266590E+01  1.31189938E+00  8.32950283E+00
  59   59   59     Pb   82  --   1.43529629E+02  8.13569567E+01  1.13748998E+01  1.44609466E+01
  60   60   60     Pb   82  --   1.44771990E+02  8.06663896E+01  5.90872290E+00  1.44691494E+01
------------------------------------------------------------------------------------------------
  Sum                            6.63743704E+03  1.44973541E+03 -4.84146057E-11  4.19999999E+02
```

The error bar is the root of the sum of the squares of the two changes in each element's mean. It covers the settings and the choice between these two functionals, and not the choice of how to divide space.

| Element | First run (e) | Lighter settings (e) | HSE06 (e) | ± |
| --- | --- | --- | --- | --- |
| Ba | +1.658 | +1.658 | +1.672 | 0.013 |
| Sr | +1.690 | +1.690 | +1.698 | 0.008 |
| Pb | +1.491 | +1.492 | +1.535 | 0.043 |
| Se | +1.920 | +1.917 | +1.951 | 0.034 |
| O | -1.187 | -1.186 | -1.203 | 0.017 |

Hirshfeld's rule divides space otherwise. It shares the density at each point among the atoms in proportion to their free, neutral densities, and usually gives smaller charges. Here it was applied to the smooth valence density of the first run.

```
* Integrated atomic properties
# Integrable properties 1 to 4
# Id   cp   ncp   Name  Z   mult     Volume            Pop             Lap          electrons
  1    1    1      O    8   --   6.31623640E+01  8.28371274E+00 -2.32740504E+00  6.28487860E+00
  2    2    2      O    8   --   6.39640777E+01  8.28168602E+00 -2.31405199E+00  6.29061673E+00
  3    3    3      O    8   --   6.25055643E+01  8.30112832E+00 -2.38419820E+00  6.28613506E+00
  4    4    4      O    8   --   6.19593640E+01  8.27419302E+00 -2.32649960E+00  6.28154208E+00
  5    5    5      O    8   --   6.27547702E+01  8.29545044E+00 -2.39008070E+00  6.27857430E+00
  6    6    6      O    8   --   6.63912555E+01  8.32781586E+00 -2.31334008E+00  6.29088171E+00
  7    7    7      O    8   --   6.31093548E+01  8.32557567E+00 -2.37507298E+00  6.28000179E+00
  8    8    8      O    8   --   6.60149243E+01  8.34898931E+00 -2.25068777E+00  6.30269688E+00
  9    9    9      O    8   --   6.24376969E+01  8.30545260E+00 -2.34680260E+00  6.28288807E+00
  10   10   10     O    8   --   6.23400115E+01  8.30823643E+00 -2.38656070E+00  6.27752268E+00
  11   11   11     O    8   --   6.14413302E+01  8.27368390E+00 -2.34062760E+00  6.27738764E+00
  12   12   12     O    8   --   6.34764675E+01  8.30221536E+00 -2.34258158E+00  6.28419473E+00
  13   13   13     O    8   --   6.23325506E+01  8.30729471E+00 -2.33795057E+00  6.28319003E+00
  14   14   14     O    8   --   6.58297492E+01  8.32633578E+00 -2.17184231E+00  6.30119510E+00
  15   15   15     O    8   --   6.32096867E+01  8.31044595E+00 -2.31641649E+00  6.27730066E+00
  16   16   16     O    8   --   6.24913861E+01  8.29387412E+00 -2.39362338E+00  6.28720847E+00
  17   17   17     O    8   --   6.22810476E+01  8.36493165E+00 -2.34290697E+00  6.28066574E+00
  18   18   18     O    8   --   6.56509805E+01  8.30984540E+00 -2.16411102E+00  6.29316376E+00
  19   19   19     O    8   --   6.18090844E+01  8.31184956E+00 -2.34592842E+00  6.27523197E+00
  20   20   20     O    8   --   6.45631559E+01  8.26915250E+00 -2.32572467E+00  6.29100409E+00
  21   21   21     O    8   --   6.19080168E+01  8.27057628E+00 -2.33481125E+00  6.27254331E+00
  22   22   22     O    8   --   6.24421746E+01  8.26503556E+00 -2.39182823E+00  6.28344335E+00
  23   23   23     O    8   --   6.23115746E+01  8.28194887E+00 -2.39147191E+00  6.28207539E+00
  24   24   24     O    8   --   6.48406244E+01  8.33742763E+00 -2.26520781E+00  6.30184348E+00
  25   25   25     O    8   --   6.25120032E+01  8.34487666E+00 -2.40101148E+00  6.28356792E+00
  26   26   26     O    8   --   6.60204057E+01  8.28744867E+00 -2.28482818E+00  6.29034370E+00
  27   27   27     O    8   --   6.28318018E+01  8.33768069E+00 -2.39959238E+00  6.27681756E+00
  28   28   28     O    8   --   6.34860904E+01  8.25082233E+00 -2.30920645E+00  6.27682348E+00
  29   29   29     O    8   --   6.17492417E+01  8.37676012E+00 -2.36294971E+00  6.27858023E+00
  30   30   30     O    8   --   6.39834705E+01  8.39816206E+00 -2.31853634E+00  6.28945301E+00
  31   31   31     O    8   --   6.18225478E+01  8.32057087E+00 -2.40986304E+00  6.28200310E+00
  32   32   32     O    8   --   6.36267484E+01  8.39656152E+00 -2.32243290E+00  6.28163136E+00
  33   33   33     O    8   --   6.25026233E+01  8.31192242E+00 -2.39841506E+00  6.28459011E+00
  34   34   34     O    8   --   6.33433532E+01  8.29339897E+00 -2.31951725E+00  6.28496750E+00
  35   35   35     O    8   --   6.26913779E+01  8.31038777E+00 -2.39128583E+00  6.28356788E+00
  36   36   36     O    8   --   6.59940864E+01  8.42704221E+00 -2.29643141E+00  6.29393452E+00
  37   37   37     Se   34  --   1.31592875E+02  3.18737161E+01  2.78256150E+00  5.55260167E+00
  38   38   38     Se   34  --   1.29582760E+02  3.25870166E+01  2.70365954E+00  5.53485423E+00
  39   39   39     Se   34  --   1.31974226E+02  3.21714853E+01  2.71486874E+00  5.53629260E+00
  40   40   40     Se   34  --   1.30838288E+02  3.21760255E+01  2.81091098E+00  5.55392106E+00
  41   41   41     Se   34  --   1.29636416E+02  3.32456605E+01  2.79305720E+00  5.54596367E+00
  42   42   42     Se   34  --   1.33163080E+02  3.26892954E+01  2.78743850E+00  5.54884326E+00
  43   43   43     Se   34  --   1.30801077E+02  3.33532641E+01  2.68977983E+00  5.52972951E+00
  44   44   44     Se   34  --   1.29357942E+02  3.20287901E+01  2.67280913E+00  5.52970803E+00
  45   45   45     Se   34  --   1.31496256E+02  3.19622175E+01  2.64080072E+00  5.52616752E+00
  46   46   46     Se   34  --   1.31233248E+02  3.27547445E+01  2.75880993E+00  5.53877391E+00
  47   47   47     Se   34  --   1.33173864E+02  3.19112434E+01  2.82413863E+00  5.55394453E+00
  48   48   48     Se   34  --   1.32865169E+02  3.19987171E+01  2.74454407E+00  5.53953529E+00
  49   49   49     Sr   38  --   2.13728679E+02  3.60232282E+01  4.37053545E+00  9.61943714E+00
  50   50   50     Sr   38  --   2.16362936E+02  3.63791614E+01  4.35781817E+00  9.61409484E+00
  51   51   51     Sr   38  --   2.14544046E+02  3.75696936E+01  4.41428020E+00  9.62905222E+00
  52   52   52     Sr   38  --   2.11943672E+02  3.76250696E+01  4.37883595E+00  9.62099730E+00
  53   53   53     Ba   56  --   2.55233171E+02  5.37853132E+01  4.66913566E+00  9.66762219E+00
  54   54   54     Ba   56  --   2.51798275E+02  5.44320477E+01  4.66411493E+00  9.66543938E+00
  55   55   55     Ba   56  --   2.52848517E+02  5.37384834E+01  4.64138392E+00  9.65923327E+00
  56   56   56     Ba   56  --   2.54628018E+02  5.36252292E+01  4.66487370E+00  9.66355158E+00
  57   57   57     Ba   56  --   2.52158698E+02  5.31248303E+01  4.67746070E+00  9.66833071E+00
  58   58   58     Ba   56  --   2.49925500E+02  5.35237379E+01  4.70971598E+00  9.67403409E+00
  59   59   59     Pb   82  --   2.05029345E+02  7.95200408E+01  2.83323600E+00  1.53905945E+01
  60   60   60     Pb   82  --   2.03730018E+02  8.13920468E+01  2.78903248E+00  1.53848132E+01
------------------------------------------------------------------------------------------------
  Sum                            6.63743704E+03  1.31882355E+03 -2.11584972E-10  4.20000002E+02
```

critic2 took 27.8 s, reading the grids included, with 16 threads (AMD EPYC).

| Element | Valence | Mean N | Hirshfeld charge (e) | Bader charge (e) |
| --- | --- | --- | --- | --- |
| Ba | 10 | 9.666 | +0.334 | +1.658 |
| Sr | 10 | 9.621 | +0.379 | +1.690 |
| Pb | 16 | 15.388 | +0.612 | +1.491 |
| Se | 6 | 5.541 | +0.459 | +1.920 |
| O | 6 | 6.285 | -0.285 | -1.187 |

The nominal charges are oxidation states that were assumed with the composition, and not calculated, so they need not be this structure's. Against them the mean Bader charges are Ba +1.66 for +2 (83%), Sr +1.69 for +2 (84%), Pb +1.49 for +2 (75%), Se +1.92 for +4 (48%) and O -1.19 for -2 (59%).

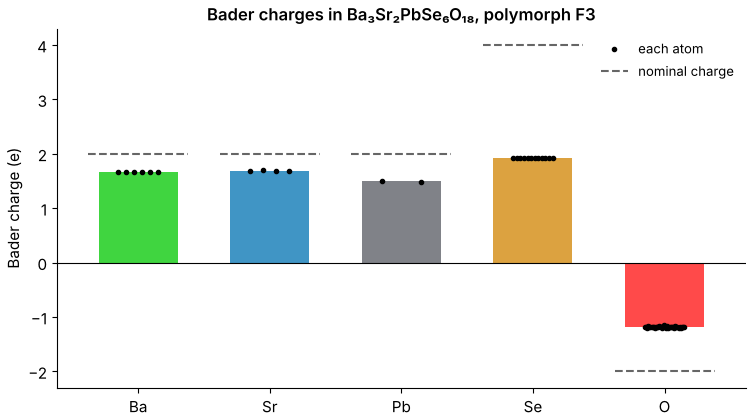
Ordering F3-376 (P1). The Bader charge of each atom (dots) and each element's mean (bars), with the assumed nominal charges (dashed).

Neighbours are pairs with no third atom in the sphere that they span, and within 1.2 times either atom's nearest distance, with each distance scaled by the two covalent radii. A contact with under a fifth of the density of the densest one between the same elements is left out, as is one whose line dips twice. Along each pair's straight line the density of all electrons was interpolated, and its least value found. That lies close to the bond critical point of an unbent bond. It is low where closed shells touch, and higher where electrons are shared. Its place divides the distance into two radii.

| Pair | Distance (Å) | In the cell | Least density (e/Å³) | First radius (Å) | Second radius (Å) |
| --- | --- | --- | --- | --- | --- |
| Se7–O32 | 1.691 | 1 | 1.471 | 0.81 | 0.88 |
| Se6–O18 | 1.693 | 1 | 1.466 | 0.81 | 0.88 |
| Se10–O30 | 1.697 | 1 | 1.452 | 0.81 | 0.88 |
| Se1–O14 | 1.700 | 1 | 1.446 | 0.82 | 0.88 |
| Se2–O24 | 1.700 | 1 | 1.443 | 0.82 | 0.88 |
| Se3–O2 | 1.700 | 1 | 1.442 | 0.82 | 0.88 |
| Se12–O36 | 1.701 | 1 | 1.438 | 0.82 | 0.88 |
| Se5–O8 | 1.702 | 1 | 1.435 | 0.82 | 0.89 |
| Se11–O26 | 1.702 | 1 | 1.436 | 0.82 | 0.89 |
| Se4–O12 | 1.703 | 1 | 1.434 | 0.82 | 0.89 |
| Se9–O27 | 1.704 | 1 | 1.427 | 0.82 | 0.89 |
| Se3–O7 | 1.705 | 1 | 1.428 | 0.82 | 0.89 |
| Se8–O5 | 1.705 | 1 | 1.426 | 0.82 | 0.89 |
| Se8–O22 | 1.705 | 1 | 1.424 | 0.82 | 0.89 |
| Se10–O28 | 1.705 | 1 | 1.429 | 0.82 | 0.89 |
| Se1–O3 | 1.706 | 1 | 1.422 | 0.82 | 0.89 |
| Se4–O10 | 1.706 | 1 | 1.425 | 0.82 | 0.89 |
| Se9–O25 | 1.706 | 1 | 1.423 | 0.82 | 0.89 |
| Se2–O4 | 1.707 | 1 | 1.421 | 0.82 | 0.89 |
| Se7–O19 | 1.707 | 1 | 1.421 | 0.82 | 0.89 |
| Se7–O21 | 1.707 | 1 | 1.424 | 0.82 | 0.89 |
| Se9–O20 | 1.707 | 1 | 1.423 | 0.82 | 0.89 |
| Se12–O35 | 1.707 | 1 | 1.421 | 0.82 | 0.89 |
| Se2–O23 | 1.708 | 1 | 1.419 | 0.82 | 0.89 |
| Se5–O15 | 1.708 | 1 | 1.417 | 0.82 | 0.89 |
| Se12–O34 | 1.708 | 1 | 1.419 | 0.82 | 0.89 |
| Se8–O6 | 1.709 | 1 | 1.418 | 0.82 | 0.89 |
| Se5–O31 | 1.710 | 1 | 1.410 | 0.82 | 0.89 |
| Se1–O1 | 1.711 | 1 | 1.407 | 0.82 | 0.89 |
| Se6–O16 | 1.711 | 1 | 1.407 | 0.82 | 0.89 |
| Se11–O33 | 1.711 | 1 | 1.408 | 0.82 | 0.89 |
| Se4–O11 | 1.712 | 1 | 1.405 | 0.82 | 0.89 |
| Se10–O29 | 1.713 | 1 | 1.404 | 0.82 | 0.89 |
| Se11–O13 | 1.713 | 1 | 1.405 | 0.82 | 0.89 |
| Se3–O9 | 1.716 | 1 | 1.393 | 0.82 | 0.89 |
| Se6–O17 | 1.717 | 1 | 1.390 | 0.82 | 0.89 |
| Pb2–O17 | 2.581 | 1 | 0.248 | 1.37 | 1.21 |
| Pb1–O9 | 2.584 | 1 | 0.243 | 1.37 | 1.21 |
| Pb1–O29 | 2.614 | 1 | 0.235 | 1.39 | 1.23 |
| Pb2–O21 | 2.625 | 1 | 0.229 | 1.39 | 1.23 |
| Pb2–O11 | 2.628 | 1 | 0.224 | 1.39 | 1.24 |
| Pb1–O13 | 2.657 | 1 | 0.210 | 1.41 | 1.25 |
| Pb2–O19 | 2.675 | 1 | 0.206 | 1.42 | 1.26 |
| Pb1–O15 | 2.680 | 1 | 0.202 | 1.42 | 1.26 |
| Pb2–O4 | 2.692 | 1 | 0.197 | 1.43 | 1.27 |
| Pb1–O28 | 2.696 | 1 | 0.198 | 1.43 | 1.27 |
| Pb1–O1 | 2.732 | 1 | 0.185 | 1.45 | 1.28 |
| Pb1–O18 | 2.759 | 1 | 0.181 | 1.46 | 1.30 |
| Pb2–O14 | 2.771 | 1 | 0.175 | 1.47 | 1.30 |
| Pb2–O34 | 2.865 | 1 | 0.142 | 1.52 | 1.35 |
| Pb1–O14 | 3.040 | 1 | 0.101 | 1.61 | 1.43 |
| Sr3–O23 | 2.577 | 1 | 0.199 | 1.34 | 1.24 |
| Sr4–O27 | 2.580 | 1 | 0.195 | 1.34 | 1.24 |
| Sr3–O34 | 2.584 | 1 | 0.196 | 1.34 | 1.24 |
| Sr1–O5 | 2.587 | 1 | 0.193 | 1.35 | 1.24 |
| Sr4–O31 | 2.595 | 1 | 0.191 | 1.35 | 1.25 |
| Sr2–O1 | 2.598 | 1 | 0.189 | 1.35 | 1.25 |
| Sr1–O10 | 2.603 | 1 | 0.186 | 1.35 | 1.25 |
| Sr3–O28 | 2.604 | 1 | 0.183 | 1.35 | 1.25 |
| Sr4–O33 | 2.609 | 1 | 0.186 | 1.36 | 1.25 |
| Sr4–O36 | 2.610 | 1 | 0.190 | 1.36 | 1.25 |
| Sr3–O31 | 2.626 | 1 | 0.181 | 1.37 | 1.26 |
| Sr1–O16 | 2.638 | 1 | 0.176 | 1.37 | 1.27 |
| Sr4–O19 | 2.640 | 1 | 0.174 | 1.37 | 1.27 |
| Sr4–O11 | 2.652 | 1 | 0.172 | 1.38 | 1.27 |
| Sr3–O11 | 2.657 | 1 | 0.169 | 1.38 | 1.28 |
| Sr4–O10 | 2.662 | 1 | 0.169 | 1.38 | 1.28 |
| Sr2–O34 | 2.663 | 1 | 0.168 | 1.38 | 1.28 |
| Sr1–O8 | 2.669 | 1 | 0.166 | 1.39 | 1.28 |
| Sr1–O13 | 2.671 | 1 | 0.164 | 1.39 | 1.28 |
| Sr2–O35 | 2.672 | 1 | 0.164 | 1.39 | 1.28 |
| Sr3–O26 | 2.672 | 1 | 0.165 | 1.39 | 1.28 |
| Sr1–O29 | 2.695 | 1 | 0.154 | 1.40 | 1.29 |
| Sr2–O6 | 2.696 | 1 | 0.158 | 1.40 | 1.29 |
| Sr2–O15 | 2.697 | 1 | 0.152 | 1.40 | 1.29 |
| Sr2–O21 | 2.697 | 1 | 0.155 | 1.40 | 1.29 |
| Sr2–O7 | 2.716 | 1 | 0.145 | 1.41 | 1.30 |
| Sr1–O33 | 2.724 | 1 | 0.146 | 1.42 | 1.31 |
| Sr3–O15 | 2.784 | 1 | 0.127 | 1.42 | 1.36 |
| Sr2–O32 | 2.829 | 1 | 0.116 | 1.44 | 1.39 |
| Sr3–O12 | 2.886 | 1 | 0.102 | 1.47 | 1.41 |
| Sr1–O18 | 3.002 | 1 | 0.079 | 1.53 | 1.47 |
| Ba3–O25 | 2.706 | 1 | 0.208 | 1.46 | 1.24 |
| Ba2–O4 | 2.735 | 1 | 0.196 | 1.48 | 1.26 |
| Ba4–O22 | 2.737 | 1 | 0.196 | 1.48 | 1.26 |
| Ba5–O35 | 2.745 | 1 | 0.191 | 1.48 | 1.26 |
| Ba4–O29 | 2.749 | 1 | 0.191 | 1.48 | 1.26 |
| Ba3–O3 | 2.752 | 1 | 0.188 | 1.49 | 1.27 |
| Ba4–O16 | 2.755 | 1 | 0.187 | 1.49 | 1.27 |
| Ba6–O21 | 2.756 | 1 | 0.187 | 1.49 | 1.27 |
| Ba5–O9 | 2.757 | 1 | 0.189 | 1.49 | 1.27 |
| Ba1–O24 | 2.758 | 1 | 0.192 | 1.49 | 1.27 |
| Ba1–O19 | 2.762 | 1 | 0.184 | 1.49 | 1.27 |
| Ba2–O2 | 2.767 | 1 | 0.188 | 1.49 | 1.27 |
| Ba3–O13 | 2.769 | 1 | 0.184 | 1.50 | 1.27 |
| Ba6–O7 | 2.770 | 1 | 0.182 | 1.50 | 1.27 |
| Ba4–O3 | 2.774 | 1 | 0.182 | 1.50 | 1.28 |
| Ba1–O33 | 2.775 | 1 | 0.182 | 1.50 | 1.28 |
| Ba5–O22 | 2.776 | 1 | 0.179 | 1.50 | 1.28 |
| Ba4–O35 | 2.778 | 1 | 0.180 | 1.50 | 1.28 |
| Ba1–O16 | 2.784 | 1 | 0.178 | 1.50 | 1.28 |
| Ba2–O25 | 2.786 | 1 | 0.178 | 1.50 | 1.28 |
| Ba6–O23 | 2.799 | 1 | 0.173 | 1.51 | 1.29 |
| Ba1–O3 | 2.805 | 1 | 0.170 | 1.51 | 1.29 |
| Ba5–O23 | 2.805 | 1 | 0.171 | 1.51 | 1.29 |
| Ba2–O5 | 2.809 | 1 | 0.169 | 1.52 | 1.29 |
| Ba6–O4 | 2.810 | 1 | 0.169 | 1.52 | 1.29 |
| Ba1–O25 | 2.815 | 1 | 0.167 | 1.52 | 1.29 |
| Ba3–O22 | 2.817 | 1 | 0.165 | 1.52 | 1.30 |
| Ba4–O32 | 2.817 | 1 | 0.169 | 1.52 | 1.30 |
| Ba6–O31 | 2.819 | 1 | 0.166 | 1.52 | 1.30 |
| Ba1–O17 | 2.820 | 1 | 0.165 | 1.52 | 1.30 |
| Ba6–O30 | 2.829 | 1 | 0.166 | 1.53 | 1.30 |
| Ba2–O17 | 2.831 | 1 | 0.159 | 1.53 | 1.30 |
| Ba6–O27 | 2.831 | 1 | 0.161 | 1.53 | 1.30 |
| Ba3–O2 | 2.834 | 1 | 0.161 | 1.53 | 1.30 |
| Ba5–O7 | 2.837 | 1 | 0.160 | 1.53 | 1.31 |
| Ba2–O10 | 2.843 | 1 | 0.158 | 1.54 | 1.31 |
| Ba2–O27 | 2.846 | 1 | 0.157 | 1.54 | 1.31 |
| Ba5–O30 | 2.848 | 1 | 0.156 | 1.54 | 1.31 |
| Ba3–O9 | 2.850 | 1 | 0.155 | 1.54 | 1.31 |
| Ba5–O20 | 2.853 | 1 | 0.159 | 1.54 | 1.31 |
| Ba4–O1 | 2.864 | 1 | 0.150 | 1.55 | 1.32 |
| Ba3–O5 | 2.885 | 1 | 0.143 | 1.56 | 1.33 |
| Ba5–O24 | 2.892 | 1 | 0.143 | 1.56 | 1.33 |
| Ba5–O28 | 2.924 | 1 | 0.133 | 1.58 | 1.35 |
| Ba6–O8 | 2.929 | 1 | 0.133 | 1.58 | 1.35 |
| Ba3–O12 | 2.938 | 1 | 0.134 | 1.59 | 1.35 |
| Ba6–O20 | 2.942 | 1 | 0.129 | 1.59 | 1.35 |
| Ba2–O12 | 2.952 | 1 | 0.126 | 1.59 | 1.36 |
| Ba2–O6 | 2.967 | 1 | 0.122 | 1.60 | 1.36 |
| Ba4–O36 | 2.975 | 1 | 0.120 | 1.61 | 1.37 |
| Ba3–O26 | 2.979 | 1 | 0.119 | 1.61 | 1.37 |
| Ba1–O20 | 3.038 | 1 | 0.105 | 1.64 | 1.40 |
| Ba1–O14 | 3.083 | 1 | 0.096 | 1.66 | 1.42 |
| Ba4–O6 | 3.242 | 1 | 0.070 | 1.72 | 1.52 |
| Pb2–Se11 | 3.751 | 1 | 0.053 | 1.84 | 1.91 |
| Ba4–Se5 | 3.672 | 1 | 0.061 | 1.80 | 1.87 |
| Ba2–Se1 | 3.724 | 1 | 0.054 | 1.82 | 1.90 |
| Ba6–Se8 | 3.739 | 1 | 0.053 | 1.83 | 1.91 |
| Ba1–Se12 | 3.808 | 1 | 0.046 | 1.83 | 1.98 |
| Ba5–Se7 | 3.908 | 1 | 0.038 | 1.88 | 2.03 |

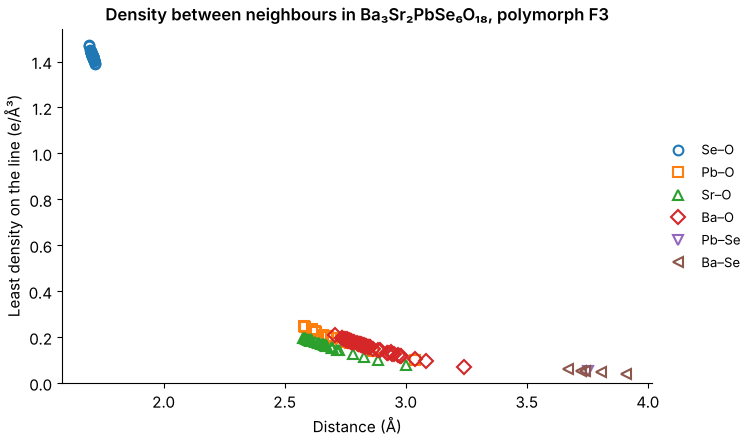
Ordering F3-376 (P1). The least electron density on the straight line between each pair of neighbours, against their distance.

This is the density in e/Å³ along the densest contact of each pair of elements, against the share of the way from the first atom to the second.

| Share | Se–O, 1.69 Å | Pb–O, 2.58 Å | Sr–O, 2.58 Å | Ba–O, 2.71 Å | Pb–Se, 3.75 Å | Ba–Se, 3.67 Å |
| --- | --- | --- | --- | --- | --- | --- |
| 0.15 | 77.3 | 28.6 | 14.5 | 25.7 | 9.38 | 6.58 |
| 0.20 | 33.6 | 12.6 | 4.59 | 7.13 | 2.84 | 2.19 |
| 0.25 | 12.9 | 5.54 | 2.72 | 2.79 | 0.985 | 1.14 |
| 0.30 | 5.19 | 2.44 | 1.64 | 1.62 | 0.406 | 0.562 |
| 0.35 | 2.59 | 1.15 | 0.912 | 1 | 0.186 | 0.259 |
| 0.40 | 1.74 | 0.604 | 0.495 | 0.597 | 0.0958 | 0.121 |
| 0.45 | 1.5 | 0.36 | 0.284 | 0.358 | 0.06 | 0.0694 |
| 0.50 | 1.49 | 0.262 | 0.205 | 0.238 | 0.054 | 0.0617 |
| 0.55 | 1.62 | 0.255 | 0.212 | 0.208 | 0.0724 | 0.0847 |
| 0.60 | 1.91 | 0.327 | 0.298 | 0.259 | 0.122 | 0.143 |
| 0.65 | 2.36 | 0.501 | 0.486 | 0.407 | 0.226 | 0.258 |
| 0.70 | 3.04 | 0.859 | 0.859 | 0.72 | 0.421 | 0.467 |
| 0.75 | 3.96 | 1.56 | 1.58 | 1.36 | 0.761 | 0.819 |
| 0.80 | 5.09 | 2.82 | 2.87 | 2.56 | 1.33 | 1.41 |
| 0.85 | 6.92 | 4.88 | 4.98 | 4.64 | 3.3 | 3.62 |

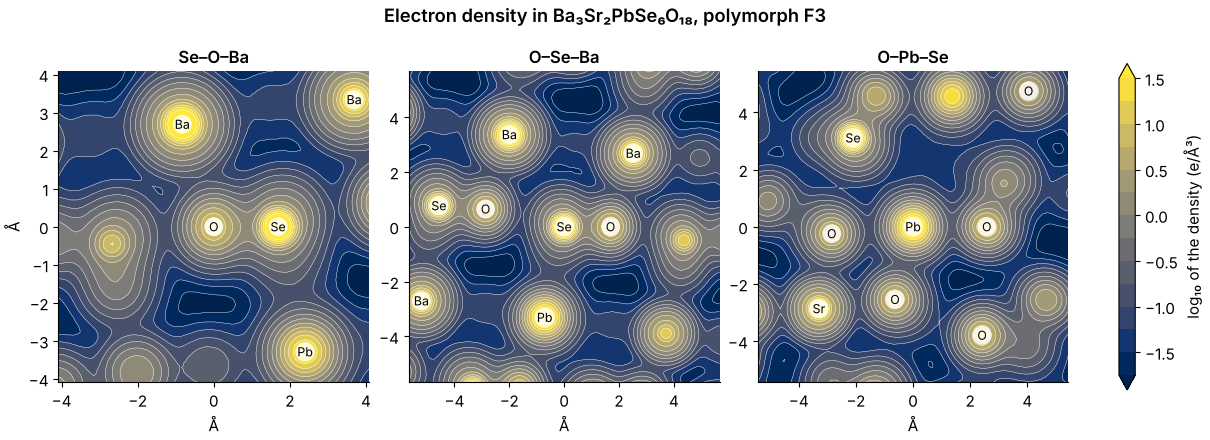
Ordering F3-376 (P1). The density of all electrons in planes through Se–O–Ba, O–Se–Ba and O–Pb–Se, with contours a quarter of a decade apart. Atoms within 0.35 Å of a plane are labelled.

The electron localisation function, ELF, is near 1 where electrons pair, 0.5 in a uniform gas, and near 0 between closed shells. It was found from the smooth valence orbitals on a grid of 54×64×70 points, so it is only qualitative near a nucleus, and means nothing inside the cores. These are its values along the same lines.

| Share | Se–O | Pb–O | Sr–O | Ba–O | Pb–Se | Ba–Se |
| --- | --- | --- | --- | --- | --- | --- |
| 0.25 | 0.61 | 0.16 | 0.88 | 0.88 | 0.44 | 0.91 |
| 0.30 | 0.67 | 0.27 | 0.88 | 0.90 | 0.45 | 0.84 |
| 0.35 | 0.71 | 0.38 | 0.80 | 0.87 | 0.35 | 0.64 |
| 0.40 | 0.74 | 0.36 | 0.54 | 0.75 | 0.18 | 0.22 |
| 0.45 | 0.75 | 0.22 | 0.22 | 0.43 | 0.05 | 0.04 |
| 0.50 | 0.76 | 0.12 | 0.05 | 0.14 | 0.05 | 0.04 |
| 0.55 | 0.77 | 0.15 | 0.11 | 0.09 | 0.19 | 0.25 |
| 0.60 | 0.78 | 0.35 | 0.38 | 0.23 | 0.68 | 0.76 |
| 0.65 | 0.77 | 0.63 | 0.68 | 0.56 | 0.93 | 0.94 |
| 0.70 | 0.74 | 0.81 | 0.84 | 0.80 | 0.97 | 0.98 |
| 0.75 | 0.67 | 0.86 | 0.87 | 0.87 | 0.98 | 0.98 |

| Pair | Mean ELF where the density is least |
| --- | --- |
| Se–O | 0.75 |
| Pb–O | 0.10 |
| Sr–O | 0.05 |
| Ba–O | 0.07 |
| Pb–Se | 0.04 |
| Ba–Se | 0.03 |

Its maxima above 0.6 that lie over 0.45 Å from every nucleus mark bonding pairs, lone pairs, or the closed outer shell of an anion or a cation. One this close to a heavy atom can lie inside its core. In a void with almost no density the function is unreliable. Those over 0.5 Å beyond the nearest atom's covalent radius aren't listed. This is the highest beside each site.

| Nearest site | ELF | Fractional position | Distance (Å) | Next nearest | Its distance (Å) |
| --- | --- | --- | --- | --- | --- |
| Se2 | 0.98 | 0.222 0.750 0.243 | 0.83 | O23 | 2.20 |
| Se1 | 0.98 | 0.111 0.922 0.457 | 0.94 | O1 | 2.27 |
| Se7 | 0.98 | 0.630 0.938 0.957 | 0.89 | O19 | 2.22 |
| Se8 | 0.98 | 0.722 0.750 0.757 | 0.87 | O22 | 2.16 |
| Se12 | 0.98 | 0.389 0.078 0.086 | 0.94 | O36 | 2.27 |
| Se6 | 0.98 | 0.907 0.094 0.571 | 0.85 | O18 | 2.17 |
| Se4 | 0.98 | 0.074 0.422 0.400 | 0.86 | O12 | 2.17 |
| Se9 | 0.98 | 0.444 0.609 0.129 | 0.87 | O25 | 2.18 |
| Se3 | 0.98 | 0.963 0.594 0.629 | 0.79 | O9 | 2.15 |
| Se5 | 0.98 | 0.778 0.266 0.786 | 0.84 | O8 | 2.11 |
| Se10 | 0.98 | 0.556 0.406 0.900 | 0.82 | O29 | 2.16 |
| Se11 | 0.98 | 0.296 0.250 0.286 | 0.85 | O33 | 2.14 |
| Ba4 | 0.91 | 0.481 0.094 0.657 | 0.82 | O29 | 2.30 |
| Ba2 | 0.91 | 0.815 0.766 0.329 | 0.83 | O25 | 2.33 |
| Ba3 | 0.91 | 0.333 0.688 0.400 | 0.84 | O25 | 2.30 |
| Ba6 | 0.91 | 0.815 0.688 0.900 | 0.85 | O30 | 2.36 |
| Ba1 | 0.91 | 0.593 0.062 0.314 | 0.80 | O33 | 2.29 |
| Ba5 | 0.91 | 0.333 0.750 0.814 | 0.84 | O22 | 2.20 |
| Sr3 | 0.89 | 0.130 0.422 0.000 | 0.69 | O31 | 2.22 |
| Sr1 | 0.89 | 0.630 0.422 0.500 | 0.71 | O13 | 2.16 |
| Sr4 | 0.89 | 0.630 0.359 0.143 | 0.74 | O27 | 2.30 |
| Sr2 | 0.89 | 0.093 0.062 0.814 | 0.73 | O1 | 2.22 |
| O21 | 0.88 | 0.870 0.875 0.000 | 0.62 | Se7 | 1.96 |
| O28 | 0.88 | 0.296 0.422 0.900 | 0.57 | Se10 | 2.00 |
| O15 | 0.88 | 0.019 0.203 0.786 | 0.58 | Se5 | 1.95 |
| O17 | 0.88 | 0.870 0.953 0.371 | 0.57 | Se6 | 1.98 |
| O4 | 0.88 | 0.981 0.797 0.243 | 0.60 | Se2 | 1.95 |
| O10 | 0.88 | 0.815 0.453 0.414 | 0.58 | Se4 | 1.95 |
| O29 | 0.88 | 0.481 0.266 0.714 | 0.61 | Se10 | 1.94 |
| O1 | 0.88 | 0.167 0.047 0.671 | 0.61 | Sr2 | 2.01 |
| O19 | 0.88 | 0.685 0.062 0.171 | 0.63 | Se7 | 2.05 |
| O31 | 0.88 | 0.833 0.375 0.000 | 0.60 | Se5 | 1.96 |
| O23 | 0.88 | 0.167 0.594 0.057 | 0.58 | Se2 | 1.95 |
| O7 | 0.88 | 0.000 0.734 0.829 | 0.58 | Se3 | 1.98 |
| O16 | 0.88 | 0.648 0.125 0.571 | 0.61 | Se6 | 1.97 |
| O24 | 0.88 | 0.315 0.922 0.171 | 0.61 | Se2 | 1.95 |
| O32 | 0.88 | 0.704 0.109 0.871 | 0.64 | Se7 | 2.00 |
| O6 | 0.88 | 0.833 0.922 0.686 | 0.64 | Se8 | 1.98 |
| O30 | 0.88 | 0.630 0.594 0.843 | 0.59 | Se10 | 1.93 |
| O8 | 0.88 | 0.926 0.484 0.771 | 0.62 | Se5 | 2.02 |
| O20 | 0.88 | 0.537 0.766 0.043 | 0.58 | Se9 | 1.92 |
| O2 | 0.88 | 0.037 0.750 0.529 | 0.58 | Se3 | 1.94 |
| O12 | 0.88 | 0.130 0.594 0.329 | 0.62 | Se4 | 1.95 |
| O36 | 0.88 | 0.426 0.234 0.929 | 0.62 | Se12 | 1.96 |
| O25 | 0.88 | 0.500 0.719 0.329 | 0.58 | Se9 | 1.92 |
| O11 | 0.88 | 0.037 0.312 0.171 | 0.59 | Se4 | 2.01 |
| O5 | 0.88 | 0.685 0.594 0.557 | 0.57 | Se8 | 1.97 |
| O27 | 0.88 | 0.685 0.516 0.129 | 0.62 | Sr4 | 2.00 |
| O3 | 0.88 | 0.352 0.875 0.500 | 0.60 | Se1 | 1.91 |
| O26 | 0.88 | 0.444 0.469 0.257 | 0.63 | Se11 | 1.97 |
| O35 | 0.88 | 0.278 0.938 0.886 | 0.62 | Se12 | 1.96 |
| O13 | 0.88 | 0.352 0.453 0.471 | 0.60 | Se11 | 1.94 |
| O22 | 0.88 | 0.481 0.797 0.743 | 0.60 | Se8 | 2.02 |
| O18 | 0.88 | 0.889 0.281 0.471 | 0.61 | Se6 | 1.97 |
| O34 | 0.88 | 0.185 0.203 0.071 | 0.63 | Se12 | 1.94 |
| O33 | 0.87 | 0.537 0.219 0.257 | 0.62 | Se11 | 1.99 |
| O14 | 0.87 | 0.185 0.094 0.371 | 0.58 | Se1 | 1.93 |
| O9 | 0.87 | 0.241 0.609 0.700 | 0.58 | Se3 | 1.97 |

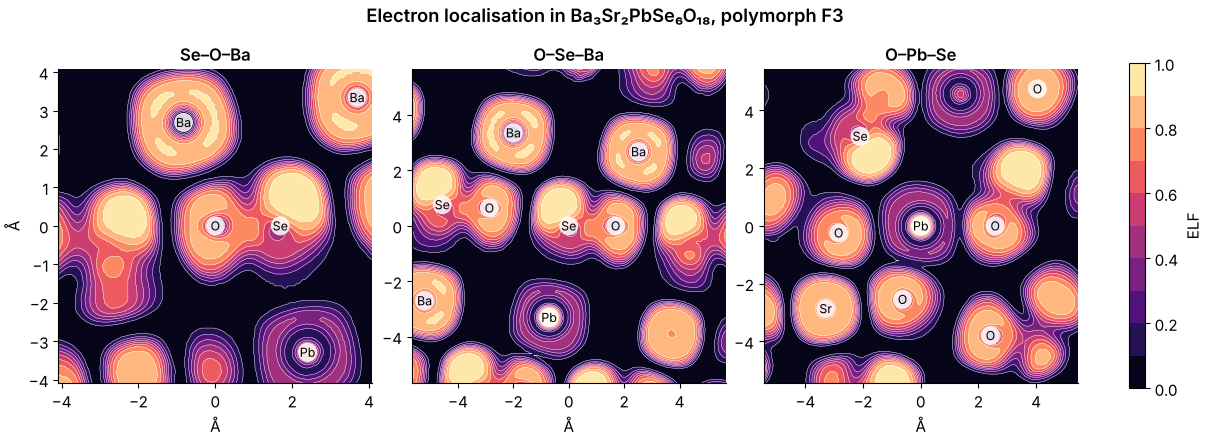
Ordering F3-376 (P1). The electron localisation function of the valence electrons in planes through Se–O–Ba, O–Se–Ba and O–Pb–Se. Atoms within 0.35 Å of a plane are labelled, and values inside their cores mean nothing. Any specks or ragged edges where the density is low are numerical noise.

VASP averages an electron's electrostatic energy in the smooth density over a small sphere round each nucleus. Between atoms of one element, a lower energy tends to bind the core electrons more tightly. It isn't a core level, which also feels exchange and correlation, and the true shape of the atom's own shells inside its sphere. So calculated core levels can split by more or less. These are VASP's values in eV, with the atoms in order of atomic number.

```
 average (electrostatic) potential at core
       1-120.1097       2-119.9148       3-120.0299       4-120.1270       5-120.0542
       6-119.9431       7-120.0361       8-119.9065       9-120.1253      10-120.0312
      11-120.1164      12-119.8383      13-120.0838      14-119.9718      15-120.0577
      16-120.1500      17-120.2360      18-120.0235      19-120.2930      20-119.9367
      21-120.2662      22-120.0606      23-120.0562      24-119.9563      25-120.0945
      26-119.9253      27-120.0947      28-120.1191      29-120.1921      30-119.9044
      31-120.0182      32-120.0415      33-120.0654      34-120.0984      35-120.0451
      36-119.9566      37 -61.1394      38 -61.1789      39 -61.1389      40 -61.1349
      41 -61.1046      42 -61.2144      43 -61.3218      44 -61.1633      45 -61.1927
      46 -61.1751      47 -61.1279      48 -61.1555      49 -60.5741      50 -60.6656
      51 -60.4405      52 -60.4626      53 -87.3813      54 -87.2959      55 -87.2883
      56 -87.3291      57 -87.2469      58 -87.2807      59 -57.0195      60 -57.1521
```

| Site | Energy at the core (eV) | Below the element's mean (eV) | Madelung potential of the Bader charges (V) | Of the nominal charges (V) |
| --- | --- | --- | --- | --- |
| Ba1 | -87.381 | +0.08 | -14.42 | -19.06 |
| Ba2 | -87.296 | -0.01 | -14.62 | -19.39 |
| Ba3 | -87.288 | -0.02 | -14.69 | -19.51 |
| Ba4 | -87.329 | +0.03 | -14.55 | -19.28 |
| Ba5 | -87.247 | -0.06 | -14.71 | -19.60 |
| Ba6 | -87.281 | -0.02 | -14.58 | -19.31 |
| Sr1 | -60.574 | +0.04 | -16.16 | -21.72 |
| Sr2 | -60.666 | +0.13 | -16.01 | -21.46 |
| Sr3 | -60.441 | -0.10 | -16.37 | -22.20 |
| Sr4 | -60.463 | -0.07 | -16.36 | -22.18 |
| Pb1 | -57.020 | -0.07 | -14.75 | -21.02 |
| Pb2 | -57.152 | +0.07 | -14.35 | -20.34 |
| Se1 | -61.139 | -0.03 | -21.42 | -40.70 |
| Se2 | -61.179 | +0.01 | -21.41 | -40.86 |
| Se3 | -61.139 | -0.03 | -21.57 | -40.99 |
| Se4 | -61.135 | -0.04 | -21.72 | -41.39 |
| Se5 | -61.105 | -0.07 | -21.72 | -41.33 |
| Se6 | -61.214 | +0.04 | -21.33 | -40.68 |
| Se7 | -61.322 | +0.15 | -21.44 | -41.10 |
| Se8 | -61.163 | -0.01 | -21.49 | -40.97 |
| Se9 | -61.193 | +0.02 | -21.48 | -40.95 |
| Se10 | -61.175 | 0.00 | -21.63 | -41.28 |
| Se11 | -61.128 | -0.04 | -21.58 | -40.84 |
| Se12 | -61.156 | -0.02 | -21.51 | -41.04 |
| O1 | -120.110 | +0.06 | +12.60 | +22.15 |
| O2 | -119.915 | -0.14 | +13.85 | +25.33 |
| O3 | -120.030 | -0.02 | +12.83 | +22.25 |
| O4 | -120.127 | +0.07 | +12.48 | +22.19 |
| O5 | -120.054 | 0.00 | +12.71 | +21.99 |
| O6 | -119.943 | -0.11 | +13.86 | +25.26 |
| O7 | -120.036 | -0.02 | +12.71 | +22.15 |
| O8 | -119.906 | -0.15 | +13.85 | +25.55 |
| O9 | -120.125 | +0.07 | +12.47 | +22.00 |
| O10 | -120.031 | -0.02 | +12.54 | +21.35 |
| O11 | -120.116 | +0.06 | +12.37 | +21.48 |
| O12 | -119.838 | -0.21 | +13.60 | +24.64 |
| O13 | -120.084 | +0.03 | +12.42 | +21.73 |
| O14 | -119.972 | -0.08 | +13.59 | +25.93 |
| O15 | -120.058 | +0.01 | +12.21 | +21.48 |
| O16 | -120.150 | +0.10 | +13.14 | +22.49 |
| O17 | -120.236 | +0.18 | +12.54 | +22.33 |
| O18 | -120.023 | -0.03 | +13.24 | +25.46 |
| O19 | -120.293 | +0.24 | +12.49 | +21.79 |
| O20 | -119.937 | -0.12 | +13.87 | +25.18 |
| O21 | -120.266 | +0.21 | +12.47 | +21.84 |
| O22 | -120.061 | +0.01 | +12.80 | +22.16 |
| O23 | -120.056 | 0.00 | +12.80 | +21.97 |
| O24 | -119.956 | -0.10 | +14.02 | +25.87 |
| O25 | -120.094 | +0.04 | +12.89 | +22.30 |
| O26 | -119.925 | -0.13 | +13.82 | +25.30 |
| O27 | -120.095 | +0.04 | +12.83 | +22.06 |
| O28 | -120.119 | +0.07 | +12.25 | +21.57 |
| O29 | -120.192 | +0.14 | +12.49 | +21.84 |
| O30 | -119.904 | -0.15 | +13.65 | +24.97 |
| O31 | -120.018 | -0.03 | +12.75 | +21.48 |
| O32 | -120.041 | -0.01 | +13.87 | +25.27 |
| O33 | -120.065 | +0.01 | +12.95 | +21.97 |
| O34 | -120.098 | +0.05 | +12.64 | +21.96 |
| O35 | -120.045 | -0.01 | +12.68 | +21.72 |
| O36 | -119.957 | -0.10 | +13.90 | +25.45 |

The Madelung potentials are Ewald sums over point charges at the other nuclei. A higher one binds electrons more tightly, but it leaves out the atom's own charge and the shapes of its neighbours, so it need not follow small shifts. Their energy, E = ½ Σ qV, is -11.25 eV per atom with the Bader charges and -34.33 with the nominal ones.

### Ordering F3-1 (P1)

The cell has 60 atoms, and these vectors in Å, which fix the axes x, y and z and all fractional coordinates: a₁ = (8.8456, 0.0049, -0.0069); a₂ = (-1.2694, 10.4962, 0.0051); a₃ = (-0.5974, -3.0551, 10.5726). The density is that of r²SCAN+rVV10 in VASP at 600 eV, on a 2×2×2 mesh of k-points, and is tabulated on a grid of 128×160×160 points.

```
       N       E                     dE             d eps       ncg     rms          rms(c)
DAV:   1    -0.847643615396E+03   -0.84764E+03   -0.10927E+01  6232   0.161E+01    0.163E+01
DAV:   2    -0.847651302128E+03   -0.76867E-02   -0.10193E+00  7168   0.422E+00    0.928E+00
DAV:   3    -0.847650706250E+03    0.59588E-03   -0.44610E-01  7440   0.276E+00    0.144E+00
DAV:   4    -0.847630192223E+03    0.20514E-01   -0.91443E-02  7320   0.131E+00    0.670E-01
DAV:   5    -0.847629187956E+03    0.10043E-02   -0.41375E-02  8024   0.750E-01    0.217E-01
DAV:   6    -0.847629003574E+03    0.18438E-03   -0.25903E-03  7496   0.292E-01    0.158E-01
DAV:   7    -0.847629089695E+03   -0.86121E-04   -0.13754E-03  7672   0.140E-01    0.718E-02
DAV:   8    -0.847629043043E+03    0.46652E-04   -0.17644E-04  5616   0.903E-02    0.259E-02
DAV:   9    -0.847629052972E+03   -0.99291E-05   -0.15838E-04  5824   0.418E-02
   1 F= -.84762905E+03 E0= -.84762905E+03  d E =-.607911E-43
```

This is critic2's table, with the atoms in order of atomic number. Volumes are in bohr³, each of 0.14818 Å³. The last column has the valence electrons in each basin, and the columns cp, ncp and mult, which label the sites, aren't used. Nor are Pop and Lap, the sums of the whole density and its Laplacian, which the cusps spoil.

```
* Integrated atomic properties
# Integrable properties 1 to 4
# Id   cp   ncp   Name  Z   mult     Volume            Pop             Lap          electrons
  1    1    1      O    8   --   1.02416907E+02  9.31879010E+00 -1.71480291E-01  7.20151291E+00
  2    2    2      O    8   --   1.08092489E+02  9.19732258E+00  4.98933509E-02  7.19712037E+00
  3    3    3      O    8   --   1.05293630E+02  9.15247101E+00 -2.18999794E+00  7.19277287E+00
  4    4    4      O    8   --   9.97661223E+01  9.15324012E+00  3.45987175E+00  7.17998787E+00
  5    5    5      O    8   --   1.03616164E+02  9.20054226E+00  3.07650342E-01  7.18848343E+00
  6    6    6      O    8   --   1.07611754E+02  9.20316666E+00 -2.08897572E-01  7.19782993E+00
  7    7    7      O    8   --   9.80851298E+01  9.14103698E+00  3.91444470E-01  7.15432129E+00
  8    8    8      O    8   --   1.04695240E+02  9.24598272E+00  3.83084804E-01  7.17297312E+00
  9    9    9      O    8   --   1.01741229E+02  9.20884092E+00 -2.09880618E-01  7.18153711E+00
  10   10   10     O    8   --   1.02313598E+02  9.17488708E+00  4.43217165E-01  7.19609277E+00
  11   11   11     O    8   --   1.04154715E+02  9.27749689E+00  4.17530987E-01  7.19121822E+00
  12   12   12     O    8   --   1.07688256E+02  9.27865104E+00 -6.06905404E-01  7.19924735E+00
  13   13   13     O    8   --   1.02695450E+02  9.15469046E+00 -3.03422483E+00  7.19488067E+00
  14   14   14     O    8   --   1.05906152E+02  9.18742999E+00  4.79883348E-01  7.18862868E+00
  15   15   15     O    8   --   1.05007896E+02  9.20805114E+00 -4.85941370E-01  7.19557181E+00
  16   16   16     O    8   --   1.02210417E+02  9.18112938E+00  2.34586967E+00  7.20019447E+00
  17   17   17     O    8   --   1.03447950E+02  9.18190923E+00  2.53614699E-01  7.19780466E+00
  18   18   18     O    8   --   1.06350645E+02  9.15093084E+00 -2.04156286E-01  7.18574087E+00
  19   19   19     O    8   --   1.02407522E+02  9.18798147E+00 -1.53143780E+00  7.19135433E+00
  20   20   20     O    8   --   1.04367369E+02  9.15901783E+00  2.35951932E-01  7.16216422E+00
  21   21   21     O    8   --   1.00297918E+02  9.15458855E+00  1.19777486E+00  7.18325579E+00
  22   22   22     O    8   --   9.94316306E+01  9.21076382E+00  1.62848672E-01  7.17821066E+00
  23   23   23     O    8   --   9.98904211E+01  9.13937807E+00 -6.64574989E-02  7.15640430E+00
  24   24   24     O    8   --   1.07044998E+02  9.14012425E+00 -8.18117438E-01  7.17591928E+00
  25   25   25     O    8   --   1.02567314E+02  9.19441320E+00 -5.29767963E+00  7.20065883E+00
  26   26   26     O    8   --   1.08062159E+02  9.20594302E+00 -8.01794465E-02  7.20201888E+00
  27   27   27     O    8   --   1.03171219E+02  9.15873568E+00 -3.75024583E-01  7.17573237E+00
  28   28   28     O    8   --   1.00531166E+02  9.14145734E+00  5.40253547E+00  7.17875966E+00
  29   29   29     O    8   --   1.02549869E+02  9.18849237E+00 -3.38372865E+00  7.19637241E+00
  30   30   30     O    8   --   1.02593896E+02  9.13369423E+00 -2.90791780E-01  7.14981003E+00
  31   31   31     O    8   --   1.01570182E+02  9.14288909E+00  2.42644421E+00  7.18082883E+00
  32   32   32     O    8   --   1.08156029E+02  9.23909759E+00  1.54678993E-02  7.20090658E+00
  33   33   33     O    8   --   1.04825338E+02  9.35484907E+00  2.02167284E+00  7.20584171E+00
  34   34   34     O    8   --   1.02870634E+02  9.17976910E+00 -9.88794128E-01  7.19722281E+00
  35   35   35     O    8   --   1.01744309E+02  9.15110588E+00 -8.94218442E+00  7.16938273E+00
  36   36   36     O    8   --   1.08026403E+02  9.27486204E+00 -4.23551602E-01  7.19680229E+00
  37   37   37     Se   34  --   9.85178952E+01  3.06123711E+01  8.97793196E-01  4.08704974E+00
  38   38   38     Se   34  --   9.86798007E+01  3.73449969E+01 -3.41407695E+00  4.08753384E+00
  39   39   39     Se   34  --   9.72895579E+01  3.06402284E+01 -1.50604202E-02  4.06784856E+00
  40   40   40     Se   34  --   9.73391395E+01  3.09860202E+01 -4.58304758E-01  4.08227364E+00
  41   41   41     Se   34  --   9.83420217E+01  3.07289615E+01 -7.15347709E-02  4.08439078E+00
  42   42   42     Se   34  --   9.85809475E+01  3.61681101E+01 -3.80692506E+00  4.08902302E+00
  43   43   43     Se   34  --   9.67725055E+01  3.04754024E+01  1.07882564E-01  4.06561039E+00
  44   44   44     Se   34  --   9.62702032E+01  3.33374154E+01 -1.21262763E+00  4.07417376E+00
  45   45   45     Se   34  --   9.94971871E+01  3.08569211E+01  9.78437575E-01  4.08966948E+00
  46   46   46     Se   34  --   9.95371938E+01  3.09774258E+01 -4.44050029E-01  4.08357126E+00
  47   47   47     Se   34  --   9.75806597E+01  3.05254092E+01  1.22787462E-01  4.07321956E+00
  48   48   48     Se   34  --   9.86240608E+01  3.19950464E+01  5.01220610E-01  4.08269638E+00
  49   49   49     Sr   38  --   1.15846267E+02  3.48442982E+01 -4.58658342E-01  8.31401046E+00
  50   50   50     Sr   38  --   1.15909071E+02  3.78240257E+01  5.59162197E-01  8.31362650E+00
  51   51   51     Sr   38  --   1.15736316E+02  3.52625306E+01  1.02804756E-01  8.31455856E+00
  52   52   52     Sr   38  --   1.16282490E+02  4.20070358E+01  2.68410709E+00  8.31317725E+00
  53   53   53     Ba   56  --   1.60471931E+02  5.23260309E+01  9.12705337E-01  8.34046381E+00
  54   54   54     Ba   56  --   1.60505271E+02  5.34228098E+01 -3.94512260E-01  8.34255029E+00
  55   55   55     Ba   56  --   1.60702685E+02  5.26550389E+01  5.03373860E+00  8.34081830E+00
  56   56   56     Ba   56  --   1.61279165E+02  5.23005528E+01  4.31213166E-01  8.34117610E+00
  57   57   57     Ba   56  --   1.60424301E+02  5.16201285E+01  1.75823140E+00  8.33966748E+00
  58   58   58     Ba   56  --   1.60338441E+02  5.28695180E+01  5.08826296E+00  8.34288596E+00
  59   59   59     Pb   82  --   1.44277040E+02  8.50720381E+01  3.56274907E+00  1.45072840E+01
  60   60   60     Pb   82  --   1.45116711E+02  7.93798683E+01 -3.15067095E+00  1.45051590E+01
------------------------------------------------------------------------------------------------
  Sum                            6.62512298E+03  1.34520592E+03 -3.18944871E-12  4.20000002E+02
```

critic2 took 16.3 s, reading the grids included, with 16 threads (AMD EPYC).

The basins hold 420.000 of the cell's 420 valence electrons, and fill 981.74 of its 981.74 Å³. An atom's charge is the valence count that the calculation gives it, less the electrons N in its basin. Its radius is that of a sphere of the basin's volume.

| Site | Atoms | Fractional position | Valence | N | Charge (e) | Volume (Å³) | Radius (Å) |
| --- | --- | --- | --- | --- | --- | --- | --- |
| Ba1 | 1 | 0.026 0.997 0.793 | 10 | 8.341 | +1.659 | 23.78 | 1.78 |
| Ba2 | 1 | 0.851 0.734 0.382 | 10 | 8.343 | +1.657 | 23.78 | 1.78 |
| Ba3 | 1 | 0.358 0.661 0.460 | 10 | 8.341 | +1.659 | 23.81 | 1.78 |
| Ba4 | 1 | 0.184 0.401 0.048 | 10 | 8.341 | +1.659 | 23.90 | 1.79 |
| Ba5 | 1 | 0.693 0.329 0.128 | 10 | 8.340 | +1.660 | 23.77 | 1.78 |
| Ba6 | 1 | 0.518 0.068 0.713 | 10 | 8.343 | +1.657 | 23.76 | 1.78 |
| Sr1 | 1 | 0.679 0.391 0.540 | 10 | 8.314 | +1.686 | 17.17 | 1.60 |
| Sr2 | 1 | 0.204 0.326 0.627 | 10 | 8.314 | +1.686 | 17.18 | 1.60 |
| Sr3 | 1 | 0.016 0.060 0.207 | 10 | 8.315 | +1.685 | 17.15 | 1.60 |
| Sr4 | 1 | 0.541 0.994 0.294 | 10 | 8.313 | +1.687 | 17.23 | 1.60 |
| Pb1 | 1 | 0.352 0.724 0.870 | 16 | 14.507 | +1.493 | 21.38 | 1.72 |
| Pb2 | 1 | 0.875 0.666 0.962 | 16 | 14.505 | +1.495 | 21.50 | 1.73 |
| Se1 | 1 | 0.198 0.990 0.483 | 6 | 4.087 | +1.913 | 14.60 | 1.52 |
| Se2 | 1 | 0.186 0.774 0.181 | 6 | 4.088 | +1.912 | 14.62 | 1.52 |
| Se3 | 1 | 0.037 0.642 0.652 | 6 | 4.068 | +1.932 | 14.42 | 1.51 |
| Se4 | 1 | 0.015 0.428 0.349 | 6 | 4.082 | +1.918 | 14.42 | 1.51 |
| Se5 | 1 | 0.864 0.323 0.817 | 6 | 4.084 | +1.916 | 14.57 | 1.52 |
| Se6 | 1 | 0.852 0.108 0.513 | 6 | 4.089 | +1.911 | 14.61 | 1.52 |
| Se7 | 1 | 0.707 0.976 0.985 | 6 | 4.066 | +1.934 | 14.34 | 1.51 |
| Se8 | 1 | 0.681 0.761 0.680 | 6 | 4.074 | +1.926 | 14.27 | 1.50 |
| Se9 | 1 | 0.535 0.658 0.151 | 6 | 4.090 | +1.910 | 14.74 | 1.52 |
| Se10 | 1 | 0.517 0.441 0.844 | 6 | 4.084 | +1.916 | 14.75 | 1.52 |
| Se11 | 1 | 0.371 0.309 0.318 | 6 | 4.073 | +1.927 | 14.46 | 1.51 |
| Se12 | 1 | 0.349 0.095 0.013 | 6 | 4.083 | +1.917 | 14.61 | 1.52 |
| O1 | 1 | 0.219 0.083 0.638 | 6 | 7.202 | -1.202 | 15.18 | 1.54 |
| O2 | 1 | 0.084 0.760 0.576 | 6 | 7.197 | -1.197 | 16.02 | 1.56 |
| O3 | 1 | 0.371 0.935 0.467 | 6 | 7.193 | -1.193 | 15.60 | 1.55 |
| O4 | 1 | 0.003 0.807 0.197 | 6 | 7.180 | -1.180 | 14.78 | 1.52 |
| O5 | 1 | 0.658 0.634 0.545 | 6 | 7.189 | -1.189 | 15.35 | 1.54 |
| O6 | 1 | 0.761 0.889 0.626 | 6 | 7.198 | -1.198 | 15.95 | 1.56 |
| O7 | 1 | 0.044 0.737 0.804 | 6 | 7.154 | -1.154 | 14.53 | 1.51 |
| O8 | 1 | 0.874 0.445 0.744 | 6 | 7.173 | -1.173 | 15.51 | 1.55 |
| O9 | 1 | 0.204 0.576 0.655 | 6 | 7.181 | -1.181 | 15.08 | 1.53 |
| O10 | 1 | 0.833 0.464 0.367 | 6 | 7.196 | -1.196 | 15.16 | 1.54 |
| O11 | 1 | 0.991 0.301 0.213 | 6 | 7.191 | -1.191 | 15.43 | 1.54 |
| O12 | 1 | 0.092 0.556 0.294 | 6 | 7.199 | -1.199 | 15.96 | 1.56 |
| O13 | 1 | 0.379 0.403 0.471 | 6 | 7.195 | -1.195 | 15.22 | 1.54 |
| O14 | 1 | 0.209 0.114 0.411 | 6 | 7.189 | -1.189 | 15.69 | 1.55 |
| O15 | 1 | 0.037 0.267 0.799 | 6 | 7.196 | -1.196 | 15.56 | 1.55 |
| O16 | 1 | 0.668 0.137 0.527 | 6 | 7.200 | -1.200 | 15.15 | 1.53 |
| O17 | 1 | 0.834 0.998 0.366 | 6 | 7.198 | -1.198 | 15.33 | 1.54 |
| O18 | 1 | 0.933 0.253 0.492 | 6 | 7.186 | -1.186 | 15.76 | 1.56 |
| O19 | 1 | 0.715 0.070 0.137 | 6 | 7.191 | -1.191 | 15.18 | 1.54 |
| O20 | 1 | 0.559 0.783 0.082 | 6 | 7.162 | -1.162 | 15.47 | 1.55 |
| O21 | 1 | 0.879 0.916 0.987 | 6 | 7.183 | -1.183 | 14.86 | 1.53 |
| O22 | 1 | 0.499 0.799 0.695 | 6 | 7.178 | -1.178 | 14.73 | 1.52 |
| O23 | 1 | 0.162 0.663 0.034 | 6 | 7.156 | -1.156 | 14.80 | 1.52 |
| O24 | 1 | 0.270 0.918 0.159 | 6 | 7.176 | -1.176 | 15.86 | 1.56 |
| O25 | 1 | 0.551 0.749 0.307 | 6 | 7.201 | -1.201 | 15.20 | 1.54 |
| O26 | 1 | 0.417 0.430 0.243 | 6 | 7.202 | -1.202 | 16.01 | 1.56 |
| O27 | 1 | 0.704 0.596 0.141 | 6 | 7.176 | -1.176 | 15.29 | 1.54 |
| O28 | 1 | 0.332 0.467 0.860 | 6 | 7.179 | -1.179 | 14.90 | 1.53 |
| O29 | 1 | 0.497 0.327 0.699 | 6 | 7.196 | -1.196 | 15.20 | 1.54 |
| O30 | 1 | 0.589 0.584 0.813 | 6 | 7.150 | -1.150 | 15.20 | 1.54 |
| O31 | 1 | 0.887 0.414 0.972 | 6 | 7.181 | -1.181 | 15.05 | 1.53 |
| O32 | 1 | 0.750 0.095 0.908 | 6 | 7.201 | -1.201 | 16.03 | 1.56 |
| O33 | 1 | 0.538 0.244 0.319 | 6 | 7.206 | -1.206 | 15.53 | 1.55 |
| O34 | 1 | 0.168 0.132 0.033 | 6 | 7.197 | -1.197 | 15.24 | 1.54 |
| O35 | 1 | 0.323 0.972 0.874 | 6 | 7.169 | -1.169 | 15.08 | 1.53 |
| O36 | 1 | 0.428 0.225 0.962 | 6 | 7.197 | -1.197 | 16.01 | 1.56 |

For an error bar the charges were found again in r²SCAN with lighter settings: 500 eV, a 1×1×1 mesh, a grid of 108×128×144 points and no rVV10.

```
* Integrated atomic properties
# Integrable properties 1 to 4
# Id   cp   ncp   Name  Z   mult     Volume            Pop             Lap          electrons
  1    1    1      O    8   --   1.02644225E+02  9.16452663E+00 -1.98855150E+00  7.20318921E+00
  2    2    2      O    8   --   1.08057807E+02  9.25751290E+00 -4.45791640E+00  7.19731725E+00
  3    3    3      O    8   --   1.05369368E+02  9.19778019E+00  3.50051353E+00  7.19356763E+00
  4    4    4      O    8   --   9.99645656E+01  9.14642851E+00  4.92603248E+00  7.18050631E+00
  5    5    5      O    8   --   1.03403053E+02  9.22171266E+00  8.23067776E-01  7.18705559E+00
  6    6    6      O    8   --   1.07396771E+02  9.21747605E+00 -1.28493678E+00  7.19534449E+00
  7    7    7      O    8   --   9.82750765E+01  9.11584706E+00 -2.19887313E+00  7.15567696E+00
  8    8    8      O    8   --   1.04681636E+02  9.19543752E+00 -2.27522842E+00  7.17332401E+00
  9    9    9      O    8   --   1.01715773E+02  9.22078718E+00  1.90046163E+00  7.18135205E+00
  10   10   10     O    8   --   1.02516748E+02  9.21032696E+00  3.27098297E+01  7.19597802E+00
  11   11   11     O    8   --   1.03881521E+02  9.17077960E+00  5.98136888E-01  7.19006675E+00
  12   12   12     O    8   --   1.07461912E+02  9.29925802E+00 -7.47519924E-01  7.19676242E+00
  13   13   13     O    8   --   1.02869124E+02  9.20143894E+00 -1.24289119E+00  7.19585886E+00
  14   14   14     O    8   --   1.05827921E+02  9.11847192E+00  2.71581238E-01  7.18751223E+00
  15   15   15     O    8   --   1.05055585E+02  9.43748104E+00  1.59203107E+00  7.19627520E+00
  16   16   16     O    8   --   1.02347153E+02  9.19353582E+00  4.40399221E+00  7.20013474E+00
  17   17   17     O    8   --   1.03403749E+02  9.26217324E+00 -7.65466144E+01  7.19766990E+00
  18   18   18     O    8   --   1.06002772E+02  9.14101881E+00 -8.44820570E-02  7.18087228E+00
  19   19   19     O    8   --   1.02564589E+02  9.29061828E+00  3.23665828E+00  7.19191618E+00
  20   20   20     O    8   --   1.04243141E+02  9.14429263E+00 -1.92967120E-01  7.15976109E+00
  21   21   21     O    8   --   1.00068543E+02  9.33250653E+00 -1.22114083E+00  7.18208736E+00
  22   22   22     O    8   --   9.95507243E+01  9.24745382E+00  1.62419899E-01  7.17720786E+00
  23   23   23     O    8   --   9.98355615E+01  9.14477204E+00 -3.94883087E+00  7.15624326E+00
  24   24   24     O    8   --   1.06767608E+02  9.16847956E+00 -6.84406944E-01  7.17185709E+00
  25   25   25     O    8   --   1.02773979E+02  9.17077124E+00 -1.09531784E+01  7.20172317E+00
  26   26   26     O    8   --   1.07990851E+02  9.67914919E+00 -3.61508266E-01  7.20211486E+00
  27   27   27     O    8   --   1.03219603E+02  9.21005776E+00  3.02795491E+00  7.17695510E+00
  28   28   28     O    8   --   1.00604121E+02  9.25932980E+00 -1.25167173E-02  7.17810411E+00
  29   29   29     O    8   --   1.02464441E+02  9.20494237E+00  2.85284967E+00  7.19607013E+00
  30   30   30     O    8   --   1.02251851E+02  9.13153587E+00  4.94428254E-01  7.14611624E+00
  31   31   31     O    8   --   1.01805837E+02  9.37787808E+00 -2.48966982E+00  7.18227235E+00
  32   32   32     O    8   --   1.08106798E+02  9.31992825E+00  1.28695437E-01  7.20126726E+00
  33   33   33     O    8   --   1.04701704E+02  9.36196395E+00  2.92688923E-01  7.20525858E+00
  34   34   34     O    8   --   1.03087013E+02  9.34251807E+00  3.04745605E+00  7.19685948E+00
  35   35   35     O    8   --   1.01379120E+02  9.15723523E+00 -2.14458652E+00  7.16722654E+00
  36   36   36     O    8   --   1.07811916E+02  9.17899689E+00 -1.39320917E-01  7.19453248E+00
  37   37   37     Se   34  --   9.82553480E+01  3.04261079E+01 -5.35155117E-01  4.08711217E+00
  38   38   38     Se   34  --   9.87327071E+01  4.61736516E+01 -4.48208324E+00  4.09007983E+00
  39   39   39     Se   34  --   9.72517614E+01  3.58066873E+01  3.85698051E+00  4.06978817E+00
  40   40   40     Se   34  --   9.75609252E+01  3.05459649E+01  5.96982240E-01  4.08664896E+00
  41   41   41     Se   34  --   9.80867980E+01  3.04437757E+01  5.97349085E-01  4.08512511E+00
  42   42   42     Se   34  --   9.86497531E+01  3.78944019E+01 -4.73042786E+00  4.09181151E+00
  43   43   43     Se   34  --   9.67208726E+01  3.08546205E+01  3.56953466E-01  4.06809923E+00
  44   44   44     Se   34  --   9.64806086E+01  3.04216350E+01 -1.93333329E+00  4.07873775E+00
  45   45   45     Se   34  --   9.92357997E+01  3.10405711E+01  1.55602792E+00  4.08988722E+00
  46   46   46     Se   34  --   9.96705534E+01  3.04888300E+01 -9.14623319E-01  4.08704037E+00
  47   47   47     Se   34  --   9.75478404E+01  3.11521123E+01  3.38461224E-01  4.07519391E+00
  48   48   48     Se   34  --   9.88415865E+01  3.13462983E+01 -1.18846005E-01  4.08726947E+00
  49   49   49     Sr   38  --   1.15911343E+02  3.47778681E+01 -1.49749885E+00  8.31357846E+00
  50   50   50     Sr   38  --   1.15961225E+02  3.59596411E+01 -2.55209319E-02  8.31294927E+00
  51   51   51     Sr   38  --   1.15816454E+02  3.49495744E+01 -9.74200318E-01  8.31425644E+00
  52   52   52     Sr   38  --   1.16311765E+02  3.47479888E+01 -8.54252541E-01  8.31237212E+00
  53   53   53     Ba   56  --   1.60549780E+02  5.21790405E+01  7.14790173E-01  8.33979552E+00
  54   54   54     Ba   56  --   1.60668418E+02  1.88592283E+02  5.63674516E+01  8.34215435E+00
  55   55   55     Ba   56  --   1.60784400E+02  5.13240079E+01 -1.34262010E+00  8.34039357E+00
  56   56   56     Ba   56  --   1.61491382E+02  5.47409245E+01  2.28722443E+00  8.34091979E+00
  57   57   57     Ba   56  --   1.60469789E+02  5.34033759E+01 -4.22898449E+00  8.33864583E+00
  58   58   58     Ba   56  --   1.60544150E+02  5.39277137E+01 -2.92745960E+00  8.34270346E+00
  59   59   59     Pb   82  --   1.44344691E+02  7.49154234E+01  3.12632203E+00  1.45062183E+01
  60   60   60     Pb   82  --   1.45132870E+02  7.33210728E+01  3.77280524E+00  1.45031976E+01
------------------------------------------------------------------------------------------------
  Sum                            6.62512298E+03  1.47192799E+03 -1.53832502E-12  4.20000015E+02
```

critic2 took 7.8 s, reading the grids included, with 16 threads (AMD EPYC).

Then they were found with those settings in the hybrid HSE06.

```
       N       E                     dE             d eps       ncg     rms          rms(c)
DAV:   1    -0.471735967661E+03   -0.47174E+03   -0.13437E+01   688   0.174E+01    0.583E+00
DAV:   2    -0.471794921987E+03   -0.58954E-01   -0.82454E-01   832   0.411E+00    0.806E+00
DAV:   3    -0.471755436023E+03    0.39486E-01   -0.12506E-01   832   0.193E+00    0.724E+00
DAV:   4    -0.471736626960E+03    0.18809E-01   -0.33857E-02   768   0.109E+00    0.584E+00
DAV:   5    -0.471729208305E+03    0.74187E-02   -0.11326E-02   560   0.601E-01    0.452E+00
DAV:   6    -0.471726358662E+03    0.28496E-02   -0.35180E-03   368   0.364E-01    0.342E+00
DAV:   7    -0.471725255706E+03    0.11030E-02   -0.23484E-03   384   0.275E-01    0.259E+00
DAV:   8    -0.471724849603E+03    0.40610E-03   -0.13686E-03   304   0.231E-01    0.196E+00
DAV:   9    -0.471724718784E+03    0.13082E-03   -0.92287E-04   288   0.196E-01    0.148E+00
DAV:  10    -0.471724698863E+03    0.19921E-04   -0.68151E-04   288   0.171E-01    0.112E+00
DAV:  11    -0.471724727544E+03   -0.28681E-04   -0.53087E-04   288   0.142E-01    0.855E-01
DAV:  12    -0.471724765635E+03   -0.38091E-04   -0.36336E-04   288   0.125E-01    0.650E-01
DAV:  13    -0.471724799830E+03   -0.34195E-04   -0.26365E-04   288   0.110E-01    0.497E-01
DAV:  14    -0.471724830313E+03   -0.30483E-04   -0.19222E-04   288   0.907E-02
   1 F= -.47172483E+03 E0= -.47172483E+03  d E =-.428841E-87
```

```
* Integrated atomic properties
# Integrable properties 1 to 4
# Id   cp   ncp   Name  Z   mult     Volume            Pop             Lap          electrons
  1    1    1      O    8   --   1.03010947E+02  9.17929083E+00 -1.87801692E+00  7.21757766E+00
  2    2    2      O    8   --   1.08627559E+02  9.27529863E+00 -3.78420401E+00  7.21487257E+00
  3    3    3      O    8   --   1.05752007E+02  9.21263327E+00  3.50823655E+00  7.20803250E+00
  4    4    4      O    8   --   1.00534084E+02  9.16391589E+00  5.28190780E+00  7.19770159E+00
  5    5    5      O    8   --   1.03769707E+02  9.23665686E+00  1.39606499E+00  7.20171588E+00
  6    6    6      O    8   --   1.07945162E+02  9.23522829E+00 -1.18168530E+00  7.21281745E+00
  7    7    7      O    8   --   9.91021083E+01  9.13791330E+00 -2.33325441E+00  7.17741777E+00
  8    8    8      O    8   --   1.05291467E+02  9.21498232E+00 -2.33209183E+00  7.19263697E+00
  9    9    9      O    8   --   1.02284779E+02  9.23849997E+00  1.93157304E+00  7.19877750E+00
  10   10   10     O    8   --   1.02863645E+02  9.22499963E+00  3.95518704E+01  7.21025668E+00
  11   11   11     O    8   --   1.04258530E+02  9.18579670E+00  6.08665722E-01  7.20469316E+00
  12   12   12     O    8   --   1.08005482E+02  9.31692017E+00 -1.39628981E+00  7.21411989E+00
  13   13   13     O    8   --   1.03177543E+02  9.21597099E+00 -1.19953245E+00  7.20998373E+00
  14   14   14     O    8   --   1.06224907E+02  9.13482236E+00  3.31407218E-01  7.20340147E+00
  15   15   15     O    8   --   1.05433072E+02  9.45213314E+00  1.55867845E+00  7.21081953E+00
  16   16   16     O    8   --   1.02664049E+02  9.20746082E+00  4.41543479E+00  7.21361736E+00
  17   17   17     O    8   --   1.03712345E+02  9.27663782E+00 -7.72366098E+01  7.21171983E+00
  18   18   18     O    8   --   1.06393078E+02  9.15760720E+00  3.19819818E-01  7.19697350E+00
  19   19   19     O    8   --   1.02862208E+02  9.30508654E+00  3.42134797E+00  7.20613173E+00
  20   20   20     O    8   --   1.05038178E+02  9.16665229E+00 -2.99040131E-01  7.18182359E+00
  21   21   21     O    8   --   1.00667430E+02  9.35057750E+00 -7.59476984E-01  7.19998926E+00
  22   22   22     O    8   --   1.00167364E+02  9.26628242E+00  3.96151678E-01  7.19575706E+00
  23   23   23     O    8   --   1.00685378E+02  9.16697445E+00 -4.23004012E+00  7.17812910E+00
  24   24   24     O    8   --   1.07257894E+02  9.18620660E+00 -5.88639582E-01  7.18932538E+00
  25   25   25     O    8   --   1.03149484E+02  9.18586759E+00 -1.05671814E+01  7.21650625E+00
  26   26   26     O    8   --   1.08542330E+02  9.69641975E+00 -3.18889907E-01  7.21921279E+00
  27   27   27     O    8   --   1.03853219E+02  9.22880073E+00  3.26035017E+00  7.19544688E+00
  28   28   28     O    8   --   1.01162746E+02  9.27715599E+00 -4.60533915E-01  7.19569383E+00
  29   29   29     O    8   --   1.02775942E+02  9.21956948E+00  2.97170847E+00  7.21039705E+00
  30   30   30     O    8   --   1.03116318E+02  9.15567824E+00  4.58799917E-01  7.16995812E+00
  31   31   31     O    8   --   1.02423554E+02  9.39643627E+00 -2.97245793E+00  7.20064302E+00
  32   32   32     O    8   --   1.08663488E+02  9.33742294E+00  1.63486713E-01  7.21861239E+00
  33   33   33     O    8   --   1.05006101E+02  9.37561785E+00  3.25225674E-01  7.21854114E+00
  34   34   34     O    8   --   1.03448905E+02  9.35722858E+00  3.04556635E+00  7.21141470E+00
  35   35   35     O    8   --   1.02071435E+02  9.17668425E+00 -1.98679540E+00  7.18641310E+00
  36   36   36     O    8   --   1.08357385E+02  9.19662551E+00 -1.50421048E-01  7.21194578E+00
  37   37   37     Se   34  --   9.75547264E+01  3.03913862E+01 -8.36200181E-01  4.05294400E+00
  38   38   38     Se   34  --   9.80464551E+01  4.61387618E+01 -4.58230130E+00  4.05585287E+00
  39   39   39     Se   34  --   9.65282023E+01  3.57709858E+01  3.26242324E+00  4.03476199E+00
  40   40   40     Se   34  --   9.68799177E+01  3.05108249E+01  5.24447374E-01  4.05208324E+00
  41   41   41     Se   34  --   9.73873849E+01  3.04088696E+01  4.15090487E-01  4.05086842E+00
  42   42   42     Se   34  --   9.79808697E+01  3.78601976E+01 -4.72138632E+00  4.05804113E+00
  43   43   43     Se   34  --   9.61047998E+01  3.08205683E+01  2.80717810E-01  4.03467199E+00
  44   44   44     Se   34  --   9.58678422E+01  3.03871274E+01 -1.13026614E+00  4.04489195E+00
  45   45   45     Se   34  --   9.85445909E+01  3.10056869E+01  1.58949967E+00  4.05563370E+00
  46   46   46     Se   34  --   9.90145746E+01  3.04542367E+01 -9.58246939E-01  4.05314510E+00
  47   47   47     Se   34  --   9.68304000E+01  3.11169960E+01  2.87406373E-01  4.04053301E+00
  48   48   48     Se   34  --   9.81425590E+01  3.13109157E+01 -1.38348489E-01  4.05256064E+00
  49   49   49     Sr   38  --   1.15691759E+02  3.47697303E+01 -1.62338229E+00  8.30558569E+00
  50   50   50     Sr   38  --   1.15739301E+02  3.59514884E+01 -4.05584724E-02  8.30500815E+00
  51   51   51     Sr   38  --   1.15594221E+02  3.49414412E+01 -9.44171921E-01  8.30633508E+00
  52   52   52     Sr   38  --   1.16091058E+02  3.47398831E+01 -8.96130704E-01  8.30442997E+00
  53   53   53     Ba   56  --   1.59814757E+02  5.21652971E+01  5.55337064E-01  8.32647263E+00
  54   54   54     Ba   56  --   1.59932278E+02  1.88577034E+02  5.00418886E+01  8.32875217E+00
  55   55   55     Ba   56  --   1.60045326E+02  5.13101884E+01 -2.07166045E+00  8.32681788E+00
  56   56   56     Ba   56  --   1.60748312E+02  5.47271659E+01  2.26485312E+00  8.32752686E+00
  57   57   57     Ba   56  --   1.59735049E+02  5.33896602E+01 -4.62333609E+00  8.32530092E+00
  58   58   58     Ba   56  --   1.59803527E+02  5.39139860E+01 -3.35325980E+00  8.32926699E+00
  59   59   59     Pb   82  --   1.41993915E+02  7.48731632E+01  3.67111308E+00  1.44642993E+01
  60   60   60     Pb   82  --   1.42751325E+02  7.32787213E+01  3.75533751E+00  1.44611555E+01
------------------------------------------------------------------------------------------------
  Sum                            6.62512298E+03  1.47192637E+03  1.20330412E-11  4.20000015E+02
```

The error bar is the root of the sum of the squares of the two changes in each element's mean. It covers the settings and the choice between these two functionals, and not the choice of how to divide space.

| Element | First run (e) | Lighter settings (e) | HSE06 (e) | ± |
| --- | --- | --- | --- | --- |
| Ba | +1.659 | +1.659 | +1.673 | 0.013 |
| Sr | +1.686 | +1.687 | +1.695 | 0.008 |
| Pb | +1.494 | +1.495 | +1.537 | 0.042 |
| Se | +1.919 | +1.917 | +1.951 | 0.034 |
| O | -1.187 | -1.186 | -1.203 | 0.017 |

Hirshfeld's rule divides space otherwise. It shares the density at each point among the atoms in proportion to their free, neutral densities, and usually gives smaller charges. Here it was applied to the smooth valence density of the first run.

```
* Integrated atomic properties
# Integrable properties 1 to 4
# Id   cp   ncp   Name  Z   mult     Volume            Pop             Lap          electrons
  1    1    1      O    8   --   6.19319977E+01  8.41711862E+00 -2.42922296E+00  6.28521436E+00
  2    2    2      O    8   --   6.51649859E+01  8.30980715E+00 -2.31697991E+00  6.29494982E+00
  3    3    3      O    8   --   6.33437520E+01  8.25047751E+00 -2.37305778E+00  6.27573821E+00
  4    4    4      O    8   --   6.19774308E+01  8.27092645E+00 -2.31742372E+00  6.28233245E+00
  5    5    5      O    8   --   6.29469355E+01  8.30530345E+00 -2.37042581E+00  6.27824860E+00
  6    6    6      O    8   --   6.47622392E+01  8.31305878E+00 -2.33596978E+00  6.29330871E+00
  7    7    7      O    8   --   6.21318174E+01  8.28233138E+00 -2.25583428E+00  6.27984122E+00
  8    8    8      O    8   --   6.46731219E+01  8.38277635E+00 -2.22557676E+00  6.29383865E+00
  9    9    9      O    8   --   6.22614101E+01  8.31999920E+00 -2.34280322E+00  6.27755776E+00
  10   10   10     O    8   --   6.22444167E+01  8.27431850E+00 -2.39475881E+00  6.28054308E+00
  11   11   11     O    8   --   6.28450093E+01  8.37835370E+00 -2.39609770E+00  6.27712510E+00
  12   12   12     O    8   --   6.50001318E+01  8.38994564E+00 -2.34122599E+00  6.29614965E+00
  13   13   13     O    8   --   6.24735930E+01  8.25220195E+00 -2.37760971E+00  6.27740320E+00
  14   14   14     O    8   --   6.39678650E+01  8.29683798E+00 -2.30218176E+00  6.28236116E+00
  15   15   15     O    8   --   6.32802148E+01  8.30746248E+00 -2.37876906E+00  6.28005414E+00
  16   16   16     O    8   --   6.18936371E+01  8.27416615E+00 -2.39178612E+00  6.27819131E+00
  17   17   17     O    8   --   6.24717268E+01  8.27660742E+00 -2.39276312E+00  6.27773743E+00
  18   18   18     O    8   --   6.42259589E+01  8.26399303E+00 -2.28812297E+00  6.28328637E+00
  19   19   19     O    8   --   6.23976805E+01  8.28783513E+00 -2.37531315E+00  6.27609873E+00
  20   20   20     O    8   --   6.51231992E+01  8.30894090E+00 -2.17231432E+00  6.29601958E+00
  21   21   21     O    8   --   6.17681677E+01  8.26702883E+00 -2.34217080E+00  6.28063400E+00
  22   22   22     O    8   --   6.17840199E+01  8.33256220E+00 -2.34584063E+00  6.28485016E+00
  23   23   23     O    8   --   6.25654275E+01  8.27971688E+00 -2.26539012E+00  6.28147493E+00
  24   24   24     O    8   --   6.57626887E+01  8.27409748E+00 -2.21519306E+00  6.29417103E+00
  25   25   25     O    8   --   6.20941717E+01  8.29554358E+00 -2.40607078E+00  6.28727195E+00
  26   26   26     O    8   --   6.47673529E+01  8.31182610E+00 -2.34088852E+00  6.29339996E+00
  27   27   27     O    8   --   6.34806031E+01  8.28243635E+00 -2.30541466E+00  6.28407522E+00
  28   28   28     O    8   --   6.22540231E+01  8.26111158E+00 -2.31951475E+00  6.28311778E+00
  29   29   29     O    8   --   6.22324239E+01  8.28540425E+00 -2.39659324E+00  6.27849136E+00
  30   30   30     O    8   --   6.43126575E+01  8.29233381E+00 -2.16698582E+00  6.29230922E+00
  31   31   31     O    8   --   6.24870587E+01  8.26605463E+00 -2.33387911E+00  6.28899072E+00
  32   32   32     O    8   --   6.48145243E+01  8.34715267E+00 -2.33685162E+00  6.29444899E+00
  33   33   33     O    8   --   6.24083895E+01  8.44085080E+00 -2.42443584E+00  6.27702023E+00
  34   34   34     O    8   --   6.24568123E+01  8.28055609E+00 -2.38819775E+00  6.28314555E+00
  35   35   35     O    8   --   6.29823637E+01  8.27799212E+00 -2.31189065E+00  6.28095005E+00
  36   36   36     O    8   --   6.49552175E+01  8.38568734E+00 -2.34147350E+00  6.29322357E+00
  37   37   37     Se   34  --   1.30352834E+02  3.19909749E+01  2.65647990E+00  5.52913911E+00
  38   38   38     Se   34  --   1.31327280E+02  3.87438772E+01  2.74732616E+00  5.54599528E+00
  39   39   39     Se   34  --   1.31569737E+02  3.20554763E+01  2.81853509E+00  5.54232288E+00
  40   40   40     Se   34  --   1.29702340E+02  3.23704315E+01  2.69384176E+00  5.53003783E+00
  41   41   41     Se   34  --   1.30994829E+02  3.21238039E+01  2.72728561E+00  5.54078025E+00
  42   42   42     Se   34  --   1.29803436E+02  3.75437495E+01  2.63169484E+00  5.52793368E+00
  43   43   43     Se   34  --   1.32226906E+02  3.18992201E+01  2.81677533E+00  5.54961523E+00
  44   44   44     Se   34  --   1.31033272E+02  3.47540150E+01  2.79574090E+00  5.55179643E+00
  45   45   45     Se   34  --   1.32293796E+02  3.22602242E+01  2.74251277E+00  5.55386937E+00
  46   46   46     Se   34  --   1.31892507E+02  3.23830217E+01  2.78721675E+00  5.54869207E+00
  47   47   47     Se   34  --   1.30361992E+02  3.19148776E+01  2.69688887E+00  5.52544627E+00
  48   48   48     Se   34  --   1.31736620E+02  3.33884067E+01  2.71883394E+00  5.53810647E+00
  49   49   49     Sr   38  --   2.09158009E+02  3.61741494E+01  4.40398531E+00  9.62723902E+00
  50   50   50     Sr   38  --   2.10604548E+02  3.91553832E+01  4.40399329E+00  9.62821250E+00
  51   51   51     Sr   38  --   2.09761875E+02  3.65970065E+01  4.42238808E+00  9.63217389E+00
  52   52   52     Sr   38  --   2.11449301E+02  4.33321076E+01  4.37649102E+00  9.62209027E+00
  53   53   53     Ba   56  --   2.54901597E+02  5.36719951E+01  4.65864942E+00  9.66451490E+00
  54   54   54     Ba   56  --   2.53854380E+02  5.47584404E+01  4.61718644E+00  9.65691025E+00
  55   55   55     Ba   56  --   2.54049662E+02  5.39910179E+01  4.61818776E+00  9.65522593E+00
  56   56   56     Ba   56  --   2.56602167E+02  5.36462963E+01  4.65001915E+00  9.66538834E+00
  57   57   57     Ba   56  --   2.54613172E+02  5.29558035E+01  4.62350194E+00  9.65425916E+00
  58   58   58     Ba   56  --   2.53850767E+02  5.42049570E+01  4.62005552E+00  9.65728071E+00
  59   59   59     Pb   82  --   2.02733498E+02  8.59721640E+01  2.90467867E+00  1.54077873E+01
  60   60   60     Pb   82  --   2.04005433E+02  8.02757000E+01  2.88675927E+00  1.54016108E+01
------------------------------------------------------------------------------------------------
  Sum                            6.62512298E+03  1.34520592E+03  1.07289733E-10  4.20000002E+02
```

critic2 took 30.4 s, reading the grids included, with 16 threads (AMD EPYC).

| Element | Valence | Mean N | Hirshfeld charge (e) | Bader charge (e) |
| --- | --- | --- | --- | --- |
| Ba | 10 | 9.659 | +0.341 | +1.659 |
| Sr | 10 | 9.627 | +0.373 | +1.686 |
| Pb | 16 | 15.405 | +0.595 | +1.494 |
| Se | 6 | 5.540 | +0.460 | +1.919 |
| O | 6 | 6.285 | -0.285 | -1.187 |

The nominal charges are oxidation states that were assumed with the composition, and not calculated, so they need not be this structure's. Against them the mean Bader charges are Ba +1.66 for +2 (83%), Sr +1.69 for +2 (84%), Pb +1.49 for +2 (75%), Se +1.92 for +4 (48%) and O -1.19 for -2 (59%).

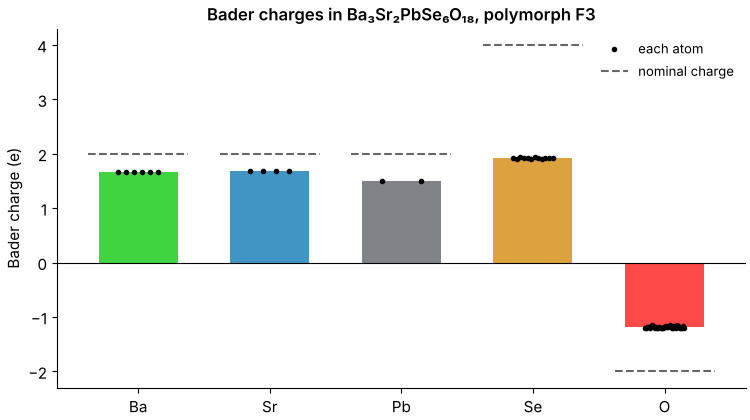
Ordering F3-1 (P1). The Bader charge of each atom (dots) and each element's mean (bars), with the assumed nominal charges (dashed).

Neighbours are pairs with no third atom in the sphere that they span, and within 1.2 times either atom's nearest distance, with each distance scaled by the two covalent radii. A contact with under a fifth of the density of the densest one between the same elements is left out, as is one whose line dips twice. Along each pair's straight line the density of all electrons was interpolated, and its least value found. That lies close to the bond critical point of an unbent bond. It is low where closed shells touch, and higher where electrons are shared. Its place divides the distance into two radii.

| Pair | Distance (Å) | In the cell | Least density (e/Å³) | First radius (Å) | Second radius (Å) |
| --- | --- | --- | --- | --- | --- |
| Se2–O24 | 1.692 | 1 | 1.465 | 0.81 | 0.88 |
| Se9–O20 | 1.692 | 1 | 1.467 | 0.81 | 0.88 |
| Se5–O8 | 1.693 | 1 | 1.464 | 0.81 | 0.88 |
| Se1–O14 | 1.694 | 1 | 1.461 | 0.81 | 0.88 |
| Se6–O18 | 1.696 | 1 | 1.452 | 0.81 | 0.88 |
| Se10–O30 | 1.697 | 1 | 1.454 | 0.81 | 0.88 |
| Se7–O19 | 1.701 | 1 | 1.439 | 0.82 | 0.88 |
| Se8–O5 | 1.703 | 1 | 1.432 | 0.82 | 0.89 |
| Se9–O27 | 1.703 | 1 | 1.430 | 0.82 | 0.89 |
| Se1–O3 | 1.704 | 1 | 1.428 | 0.82 | 0.89 |
| Se4–O11 | 1.704 | 1 | 1.428 | 0.82 | 0.89 |
| Se11–O13 | 1.704 | 1 | 1.431 | 0.82 | 0.89 |
| Se12–O35 | 1.705 | 1 | 1.426 | 0.82 | 0.89 |
| Se3–O7 | 1.706 | 1 | 1.425 | 0.82 | 0.89 |
| Se5–O15 | 1.706 | 1 | 1.424 | 0.82 | 0.89 |
| Se6–O16 | 1.706 | 1 | 1.423 | 0.82 | 0.89 |
| Se2–O4 | 1.707 | 1 | 1.423 | 0.82 | 0.89 |
| Se10–O29 | 1.707 | 1 | 1.419 | 0.82 | 0.89 |
| Se11–O33 | 1.707 | 1 | 1.418 | 0.82 | 0.89 |
| Se3–O2 | 1.708 | 1 | 1.421 | 0.82 | 0.89 |
| Se4–O10 | 1.708 | 1 | 1.417 | 0.82 | 0.89 |
| Se6–O17 | 1.708 | 1 | 1.416 | 0.82 | 0.89 |
| Se10–O28 | 1.709 | 1 | 1.417 | 0.82 | 0.89 |
| Se3–O9 | 1.710 | 1 | 1.412 | 0.82 | 0.89 |
| Se7–O32 | 1.710 | 1 | 1.413 | 0.82 | 0.89 |
| Se12–O34 | 1.710 | 1 | 1.412 | 0.82 | 0.89 |
| Se5–O31 | 1.711 | 1 | 1.407 | 0.82 | 0.89 |
| Se8–O6 | 1.711 | 1 | 1.411 | 0.82 | 0.89 |
| Se11–O26 | 1.711 | 1 | 1.411 | 0.82 | 0.89 |
| Se12–O36 | 1.711 | 1 | 1.411 | 0.82 | 0.89 |
| Se1–O1 | 1.712 | 1 | 1.404 | 0.82 | 0.89 |
| Se4–O12 | 1.712 | 1 | 1.409 | 0.82 | 0.89 |
| Se7–O21 | 1.714 | 1 | 1.398 | 0.82 | 0.89 |
| Se9–O25 | 1.714 | 1 | 1.398 | 0.82 | 0.89 |
| Se8–O22 | 1.715 | 1 | 1.397 | 0.82 | 0.89 |
| Se2–O23 | 1.716 | 1 | 1.395 | 0.82 | 0.89 |
| Pb2–O7 | 2.560 | 1 | 0.255 | 1.36 | 1.20 |
| Pb2–O21 | 2.579 | 1 | 0.248 | 1.37 | 1.21 |
| Pb1–O22 | 2.623 | 1 | 0.226 | 1.39 | 1.23 |
| Pb2–O23 | 2.623 | 1 | 0.230 | 1.39 | 1.23 |
| Pb1–O9 | 2.636 | 1 | 0.224 | 1.40 | 1.24 |
| Pb1–O35 | 2.654 | 1 | 0.212 | 1.41 | 1.25 |
| Pb1–O28 | 2.674 | 1 | 0.208 | 1.42 | 1.26 |
| Pb1–O23 | 2.685 | 1 | 0.200 | 1.42 | 1.26 |
| Pb2–O31 | 2.711 | 1 | 0.193 | 1.44 | 1.27 |
| Pb1–O30 | 2.717 | 1 | 0.191 | 1.44 | 1.28 |
| Pb2–O4 | 2.727 | 1 | 0.185 | 1.45 | 1.28 |
| Pb2–O27 | 2.750 | 1 | 0.176 | 1.46 | 1.29 |
| Pb1–O20 | 2.771 | 1 | 0.175 | 1.47 | 1.30 |
| Pb1–O7 | 2.809 | 1 | 0.157 | 1.49 | 1.32 |
| Pb2–O30 | 2.844 | 1 | 0.153 | 1.51 | 1.34 |
| Pb2–O8 | 2.865 | 1 | 0.142 | 1.52 | 1.35 |
| Sr3–O11 | 2.568 | 1 | 0.201 | 1.34 | 1.23 |
| Sr2–O9 | 2.577 | 1 | 0.198 | 1.34 | 1.24 |
| Sr4–O33 | 2.578 | 1 | 0.198 | 1.34 | 1.24 |
| Sr1–O5 | 2.579 | 1 | 0.196 | 1.34 | 1.24 |
| Sr4–O19 | 2.592 | 1 | 0.191 | 1.35 | 1.24 |
| Sr2–O13 | 2.594 | 1 | 0.191 | 1.35 | 1.25 |
| Sr3–O17 | 2.609 | 1 | 0.185 | 1.36 | 1.25 |
| Sr1–O29 | 2.617 | 1 | 0.182 | 1.36 | 1.26 |
| Sr1–O10 | 2.618 | 1 | 0.181 | 1.36 | 1.26 |
| Sr3–O34 | 2.620 | 1 | 0.180 | 1.36 | 1.26 |
| Sr3–O21 | 2.632 | 1 | 0.179 | 1.37 | 1.26 |
| Sr2–O1 | 2.633 | 1 | 0.179 | 1.37 | 1.26 |
| Sr2–O15 | 2.634 | 1 | 0.173 | 1.37 | 1.26 |
| Sr3–O4 | 2.636 | 1 | 0.178 | 1.37 | 1.27 |
| Sr3–O14 | 2.636 | 1 | 0.179 | 1.37 | 1.27 |
| Sr1–O16 | 2.644 | 1 | 0.175 | 1.37 | 1.27 |
| Sr1–O8 | 2.645 | 1 | 0.175 | 1.38 | 1.27 |
| Sr4–O3 | 2.647 | 1 | 0.168 | 1.38 | 1.27 |
| Sr4–O25 | 2.650 | 1 | 0.173 | 1.38 | 1.27 |
| Sr1–O33 | 2.661 | 1 | 0.168 | 1.38 | 1.28 |
| Sr2–O18 | 2.665 | 1 | 0.170 | 1.39 | 1.28 |
| Sr4–O17 | 2.665 | 1 | 0.167 | 1.39 | 1.28 |
| Sr4–O24 | 2.665 | 1 | 0.169 | 1.39 | 1.28 |
| Sr2–O29 | 2.673 | 1 | 0.164 | 1.39 | 1.28 |
| Sr2–O28 | 2.706 | 1 | 0.151 | 1.41 | 1.30 |
| Sr4–O16 | 2.707 | 1 | 0.151 | 1.41 | 1.30 |
| Sr1–O13 | 2.748 | 1 | 0.138 | 1.43 | 1.32 |
| Sr3–O19 | 2.756 | 1 | 0.135 | 1.41 | 1.35 |
| Sr4–O20 | 2.796 | 1 | 0.124 | 1.43 | 1.37 |
| Sr2–O14 | 2.808 | 1 | 0.121 | 1.43 | 1.38 |
| Sr1–O18 | 2.816 | 1 | 0.119 | 1.44 | 1.38 |
| Sr3–O24 | 2.841 | 1 | 0.112 | 1.45 | 1.39 |
| Ba4–O28 | 2.710 | 1 | 0.204 | 1.46 | 1.25 |
| Ba3–O25 | 2.715 | 1 | 0.204 | 1.47 | 1.25 |
| Ba6–O16 | 2.716 | 1 | 0.203 | 1.47 | 1.25 |
| Ba2–O4 | 2.724 | 1 | 0.199 | 1.47 | 1.25 |
| Ba1–O1 | 2.729 | 1 | 0.198 | 1.47 | 1.26 |
| Ba5–O31 | 2.737 | 1 | 0.194 | 1.48 | 1.26 |
| Ba4–O31 | 2.748 | 1 | 0.192 | 1.48 | 1.26 |
| Ba3–O22 | 2.756 | 1 | 0.190 | 1.49 | 1.27 |
| Ba6–O1 | 2.765 | 1 | 0.185 | 1.49 | 1.27 |
| Ba2–O25 | 2.775 | 1 | 0.182 | 1.50 | 1.28 |
| Ba6–O22 | 2.779 | 1 | 0.180 | 1.50 | 1.28 |
| Ba5–O27 | 2.782 | 1 | 0.177 | 1.50 | 1.28 |
| Ba5–O10 | 2.783 | 1 | 0.179 | 1.50 | 1.28 |
| Ba4–O34 | 2.787 | 1 | 0.177 | 1.50 | 1.28 |
| Ba1–O35 | 2.793 | 1 | 0.175 | 1.51 | 1.28 |
| Ba5–O19 | 2.794 | 1 | 0.174 | 1.51 | 1.29 |
| Ba1–O34 | 2.795 | 1 | 0.175 | 1.51 | 1.29 |
| Ba3–O13 | 2.799 | 1 | 0.172 | 1.51 | 1.29 |
| Ba2–O10 | 2.802 | 1 | 0.172 | 1.51 | 1.29 |
| Ba1–O7 | 2.804 | 1 | 0.169 | 1.51 | 1.29 |
| Ba5–O36 | 2.804 | 1 | 0.176 | 1.51 | 1.29 |
| Ba6–O29 | 2.811 | 1 | 0.168 | 1.52 | 1.29 |
| Ba1–O6 | 2.816 | 1 | 0.172 | 1.52 | 1.30 |
| Ba6–O32 | 2.817 | 1 | 0.170 | 1.52 | 1.30 |
| Ba3–O12 | 2.818 | 1 | 0.172 | 1.52 | 1.30 |
| Ba2–O27 | 2.819 | 1 | 0.166 | 1.52 | 1.30 |
| Ba2–O2 | 2.820 | 1 | 0.169 | 1.52 | 1.30 |
| Ba4–O26 | 2.820 | 1 | 0.169 | 1.52 | 1.30 |
| Ba1–O15 | 2.825 | 1 | 0.163 | 1.53 | 1.30 |
| Ba5–O11 | 2.827 | 1 | 0.163 | 1.53 | 1.30 |
| Ba1–O21 | 2.833 | 1 | 0.160 | 1.53 | 1.30 |
| Ba6–O35 | 2.836 | 1 | 0.159 | 1.53 | 1.30 |
| Ba3–O5 | 2.839 | 1 | 0.159 | 1.53 | 1.31 |
| Ba4–O23 | 2.849 | 1 | 0.155 | 1.54 | 1.31 |
| Ba5–O33 | 2.856 | 1 | 0.153 | 1.54 | 1.31 |
| Ba2–O17 | 2.858 | 1 | 0.152 | 1.54 | 1.31 |
| Ba3–O3 | 2.859 | 1 | 0.151 | 1.54 | 1.32 |
| Ba6–O3 | 2.863 | 1 | 0.151 | 1.55 | 1.32 |
| Ba2–O5 | 2.867 | 1 | 0.149 | 1.55 | 1.32 |
| Ba4–O11 | 2.882 | 1 | 0.145 | 1.56 | 1.33 |
| Ba4–O15 | 2.884 | 1 | 0.144 | 1.56 | 1.33 |
| Ba3–O9 | 2.891 | 1 | 0.142 | 1.56 | 1.33 |
| Ba2–O6 | 2.955 | 1 | 0.125 | 1.60 | 1.36 |
| Ba3–O2 | 2.974 | 1 | 0.120 | 1.61 | 1.37 |
| Ba4–O12 | 2.977 | 1 | 0.120 | 1.61 | 1.37 |
| Ba1–O32 | 2.983 | 1 | 0.118 | 1.61 | 1.37 |
| Ba5–O26 | 2.992 | 1 | 0.116 | 1.62 | 1.38 |
| Ba6–O36 | 3.005 | 1 | 0.113 | 1.62 | 1.38 |
| Ba2–O12 | 3.037 | 1 | 0.105 | 1.64 | 1.40 |
| Ba4–O36 | 3.037 | 1 | 0.105 | 1.64 | 1.40 |
| Ba3–O26 | 3.043 | 1 | 0.104 | 1.64 | 1.40 |
| Ba6–O6 | 3.057 | 1 | 0.101 | 1.65 | 1.41 |
| Ba5–O32 | 3.072 | 1 | 0.098 | 1.66 | 1.41 |
| Ba1–O2 | 3.077 | 1 | 0.097 | 1.66 | 1.42 |
| Pb1–Se7 | 3.788 | 1 | 0.048 | 1.86 | 1.93 |
| Ba6–Se5 | 3.731 | 1 | 0.055 | 1.79 | 1.94 |
| Ba2–Se1 | 3.746 | 1 | 0.053 | 1.80 | 1.95 |
| Ba4–Se9 | 3.772 | 1 | 0.050 | 1.81 | 1.96 |
| Ba3–Se2 | 3.872 | 1 | 0.041 | 1.86 | 2.01 |
| Ba1–Se6 | 3.878 | 1 | 0.041 | 1.86 | 2.02 |

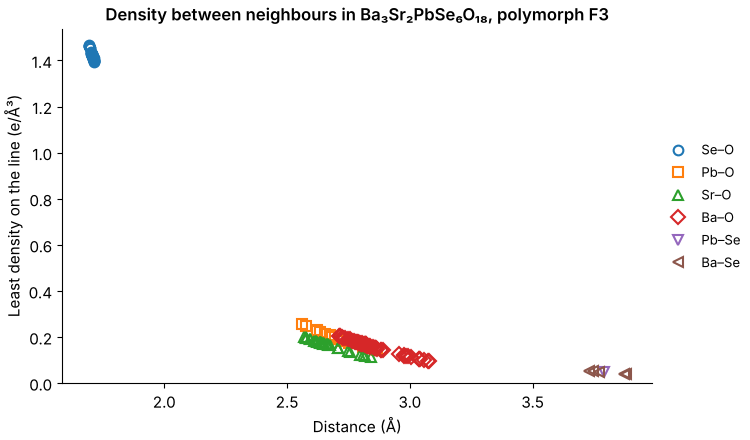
Ordering F3-1 (P1). The least electron density on the straight line between each pair of neighbours, against their distance.

This is the density in e/Å³ along the densest contact of each pair of elements, against the share of the way from the first atom to the second.

| Share | Se–O, 1.69 Å | Pb–O, 2.56 Å | Sr–O, 2.57 Å | Ba–O, 2.71 Å | Pb–Se, 3.79 Å | Ba–Se, 3.73 Å |
| --- | --- | --- | --- | --- | --- | --- |
| 0.15 | 77.7 | 29.3 | 14.7 | 25.6 | 9.06 | 6.1 |
| 0.20 | 33.5 | 12.9 | 4.62 | 7.09 | 2.72 | 2.1 |
| 0.25 | 12.8 | 5.74 | 2.73 | 2.78 | 0.934 | 1.08 |
| 0.30 | 5.16 | 2.54 | 1.65 | 1.61 | 0.379 | 0.522 |
| 0.35 | 2.58 | 1.21 | 0.923 | 0.992 | 0.172 | 0.236 |
| 0.40 | 1.74 | 0.631 | 0.503 | 0.591 | 0.0871 | 0.109 |
| 0.45 | 1.49 | 0.375 | 0.289 | 0.353 | 0.0543 | 0.062 |
| 0.50 | 1.48 | 0.271 | 0.208 | 0.234 | 0.0492 | 0.0557 |
| 0.55 | 1.62 | 0.261 | 0.215 | 0.205 | 0.0666 | 0.0775 |
| 0.60 | 1.9 | 0.334 | 0.301 | 0.256 | 0.114 | 0.132 |
| 0.65 | 2.35 | 0.513 | 0.49 | 0.403 | 0.213 | 0.242 |
| 0.70 | 3.02 | 0.882 | 0.866 | 0.714 | 0.402 | 0.442 |
| 0.75 | 3.95 | 1.6 | 1.59 | 1.35 | 0.735 | 0.784 |
| 0.80 | 5.08 | 2.89 | 2.88 | 2.56 | 1.3 | 1.35 |
| 0.85 | 6.9 | 4.97 | 4.98 | 4.63 | 3.17 | 3.37 |

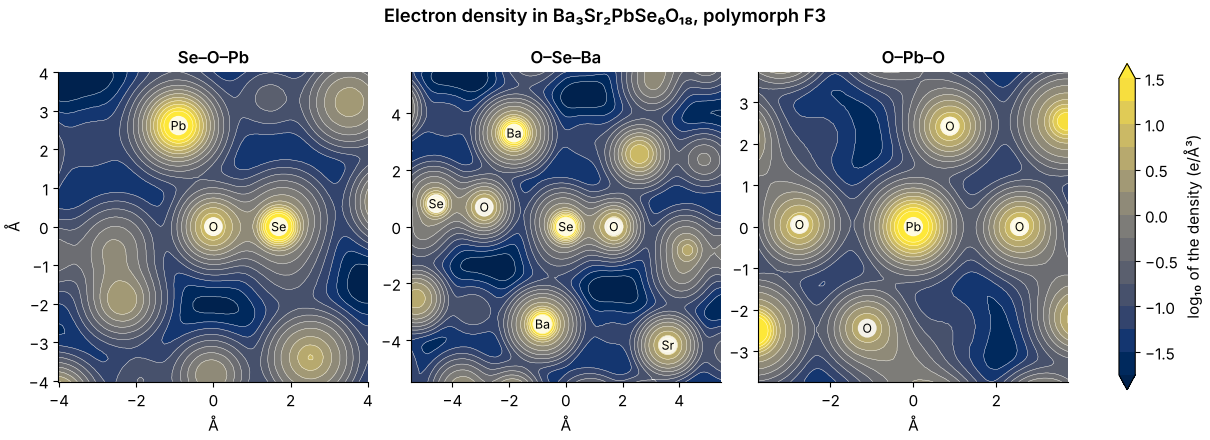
Ordering F3-1 (P1). The density of all electrons in planes through Se–O–Pb, O–Se–Ba and O–Pb–O, with contours a quarter of a decade apart. Atoms within 0.35 Å of a plane are labelled.

The electron localisation function, ELF, is near 1 where electrons pair, 0.5 in a uniform gas, and near 0 between closed shells. It was found from the smooth valence orbitals on a grid of 54×64×70 points, so it is only qualitative near a nucleus, and means nothing inside the cores. These are its values along the same lines.

| Share | Se–O | Pb–O | Sr–O | Ba–O | Pb–Se | Ba–Se |
| --- | --- | --- | --- | --- | --- | --- |
| 0.25 | 0.61 | 0.16 | 0.88 | 0.88 | 0.44 | 0.90 |
| 0.30 | 0.67 | 0.26 | 0.88 | 0.90 | 0.44 | 0.84 |
| 0.35 | 0.71 | 0.38 | 0.80 | 0.87 | 0.33 | 0.63 |
| 0.40 | 0.74 | 0.37 | 0.56 | 0.75 | 0.15 | 0.20 |
| 0.45 | 0.75 | 0.23 | 0.21 | 0.43 | 0.04 | 0.04 |
| 0.50 | 0.76 | 0.12 | 0.05 | 0.14 | 0.04 | 0.04 |
| 0.55 | 0.77 | 0.14 | 0.12 | 0.09 | 0.16 | 0.26 |
| 0.60 | 0.78 | 0.34 | 0.36 | 0.23 | 0.63 | 0.78 |
| 0.65 | 0.77 | 0.63 | 0.68 | 0.56 | 0.92 | 0.95 |
| 0.70 | 0.74 | 0.81 | 0.84 | 0.80 | 0.97 | 0.98 |
| 0.75 | 0.67 | 0.86 | 0.87 | 0.87 | 0.98 | 0.98 |

| Pair | Mean ELF where the density is least |
| --- | --- |
| Se–O | 0.75 |
| Pb–O | 0.10 |
| Sr–O | 0.05 |
| Ba–O | 0.07 |
| Pb–Se | 0.04 |
| Ba–Se | 0.02 |

Its maxima above 0.6 that lie over 0.45 Å from every nucleus mark bonding pairs, lone pairs, or the closed outer shell of an anion or a cation. One this close to a heavy atom can lie inside its core. In a void with almost no density the function is unreliable. Those over 0.5 Å beyond the nearest atom's covalent radius aren't listed. This is the highest beside each site.

| Nearest site | ELF | Fractional position | Distance (Å) | Next nearest | Its distance (Å) |
| --- | --- | --- | --- | --- | --- |
| Se7 | 0.98 | 0.630 0.922 0.957 | 0.83 | O19 | 2.20 |
| Se12 | 0.98 | 0.407 0.078 0.071 | 0.87 | O36 | 2.21 |
| Se4 | 0.98 | 0.074 0.422 0.414 | 0.89 | O12 | 2.19 |
| Se8 | 0.98 | 0.722 0.750 0.743 | 0.80 | O22 | 2.18 |
| Se11 | 0.98 | 0.296 0.250 0.286 | 0.84 | O33 | 2.16 |
| Se6 | 0.98 | 0.889 0.078 0.571 | 0.85 | O16 | 2.19 |
| Se10 | 0.98 | 0.574 0.422 0.900 | 0.86 | O30 | 2.17 |
| Se5 | 0.98 | 0.778 0.266 0.800 | 0.89 | O31 | 2.20 |
| Se2 | 0.98 | 0.222 0.750 0.243 | 0.84 | O4 | 2.17 |
| Se1 | 0.98 | 0.111 0.938 0.457 | 0.88 | O14 | 2.16 |
| Se3 | 0.98 | 0.963 0.578 0.614 | 0.87 | O9 | 2.16 |
| Se9 | 0.98 | 0.444 0.609 0.129 | 0.88 | O20 | 2.18 |
| Ba1 | 0.91 | 0.093 0.062 0.814 | 0.83 | O15 | 2.32 |
| Ba2 | 0.91 | 0.815 0.766 0.329 | 0.82 | O25 | 2.32 |
| Ba5 | 0.91 | 0.778 0.375 0.143 | 0.83 | O31 | 2.27 |
| Ba4 | 0.91 | 0.148 0.438 0.000 | 0.81 | O31 | 2.29 |
| Ba6 | 0.91 | 0.481 0.094 0.657 | 0.81 | O1 | 2.30 |
| Ba3 | 0.91 | 0.444 0.703 0.471 | 0.82 | O25 | 2.23 |
| Sr3 | 0.89 | 0.981 0.078 0.157 | 0.70 | O21 | 2.24 |
| Sr1 | 0.89 | 0.648 0.406 0.486 | 0.71 | O33 | 2.23 |
| Sr4 | 0.89 | 0.611 0.031 0.314 | 0.69 | O17 | 2.12 |
| Sr2 | 0.89 | 0.278 0.359 0.643 | 0.69 | O29 | 2.10 |
| O13 | 0.88 | 0.333 0.375 0.500 | 0.62 | Sr2 | 1.99 |
| O23 | 0.88 | 0.167 0.609 0.043 | 0.61 | Se2 | 1.97 |
| O18 | 0.88 | 0.000 0.266 0.514 | 0.62 | Se6 | 1.99 |
| O4 | 0.88 | 0.963 0.766 0.214 | 0.60 | Se2 | 2.02 |
| O9 | 0.88 | 0.185 0.516 0.643 | 0.62 | Se3 | 1.97 |
| O24 | 0.88 | 0.333 0.938 0.186 | 0.61 | Se2 | 2.02 |
| O10 | 0.88 | 0.815 0.453 0.414 | 0.59 | Se4 | 1.97 |
| O28 | 0.88 | 0.315 0.469 0.914 | 0.62 | Se10 | 2.01 |
| O11 | 0.88 | 0.000 0.250 0.229 | 0.62 | Se4 | 1.97 |
| O14 | 0.88 | 0.185 0.094 0.357 | 0.59 | Se1 | 1.99 |
| O34 | 0.88 | 0.130 0.094 0.057 | 0.62 | Se12 | 2.03 |
| O31 | 0.88 | 0.833 0.406 0.000 | 0.59 | Se5 | 2.02 |
| O8 | 0.88 | 0.815 0.438 0.714 | 0.59 | Se5 | 1.93 |
| O16 | 0.88 | 0.630 0.094 0.543 | 0.60 | Se6 | 2.01 |
| O26 | 0.88 | 0.370 0.422 0.200 | 0.59 | Se11 | 1.98 |
| O5 | 0.88 | 0.648 0.578 0.557 | 0.63 | Sr1 | 1.99 |
| O1 | 0.88 | 0.204 0.047 0.671 | 0.61 | Se1 | 2.00 |
| O33 | 0.88 | 0.519 0.188 0.314 | 0.59 | Se11 | 1.94 |
| O30 | 0.88 | 0.648 0.609 0.843 | 0.60 | Se10 | 2.01 |
| O19 | 0.88 | 0.667 0.047 0.171 | 0.65 | Sr4 | 1.95 |
| O17 | 0.88 | 0.870 0.953 0.371 | 0.61 | Se6 | 1.97 |
| O2 | 0.88 | 0.037 0.750 0.529 | 0.63 | Se3 | 2.00 |
| O3 | 0.88 | 0.352 0.875 0.443 | 0.61 | Se1 | 1.92 |
| O36 | 0.88 | 0.481 0.250 0.000 | 0.60 | Se12 | 1.94 |
| O12 | 0.88 | 0.148 0.578 0.329 | 0.60 | Se4 | 1.93 |
| O25 | 0.88 | 0.500 0.719 0.329 | 0.62 | Se9 | 1.94 |
| O32 | 0.88 | 0.815 0.125 0.929 | 0.62 | Se7 | 2.00 |
| O21 | 0.88 | 0.907 0.922 0.943 | 0.57 | Se7 | 1.97 |
| O27 | 0.88 | 0.704 0.547 0.100 | 0.59 | Se9 | 2.02 |
| O29 | 0.88 | 0.537 0.281 0.700 | 0.63 | Se10 | 2.01 |
| O6 | 0.88 | 0.815 0.922 0.657 | 0.59 | Se8 | 2.03 |
| O35 | 0.88 | 0.370 0.984 0.843 | 0.58 | Se12 | 1.95 |
| O22 | 0.88 | 0.500 0.859 0.714 | 0.61 | Se8 | 2.01 |
| O7 | 0.88 | 0.056 0.797 0.814 | 0.60 | Se3 | 2.06 |
| O20 | 0.87 | 0.537 0.766 0.029 | 0.58 | Se9 | 1.99 |
| O15 | 0.87 | 0.074 0.297 0.771 | 0.59 | Se5 | 1.98 |

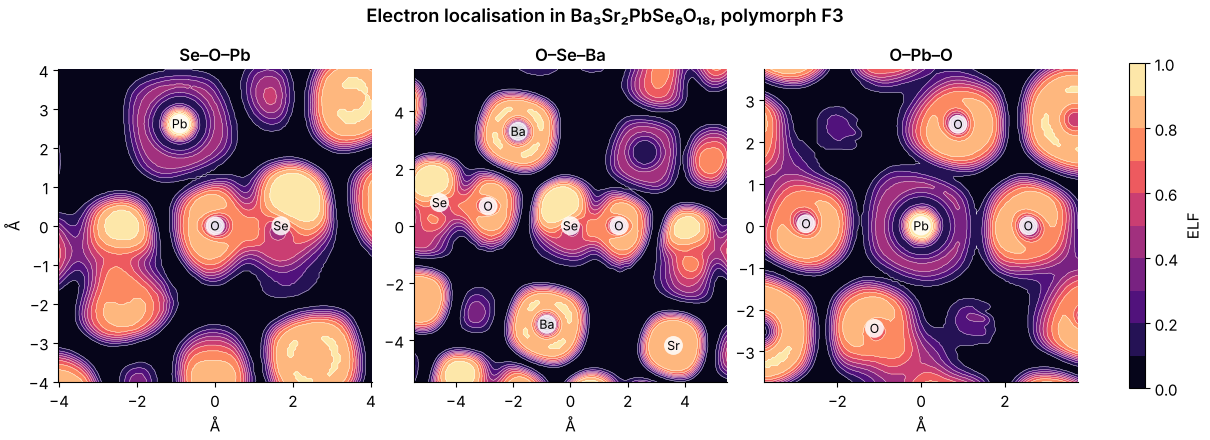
Ordering F3-1 (P1). The electron localisation function of the valence electrons in planes through Se–O–Pb, O–Se–Ba and O–Pb–O. Atoms within 0.35 Å of a plane are labelled, and values inside their cores mean nothing. Any specks or ragged edges where the density is low are numerical noise.

VASP averages an electron's electrostatic energy in the smooth density over a small sphere round each nucleus. Between atoms of one element, a lower energy tends to bind the core electrons more tightly. It isn't a core level, which also feels exchange and correlation, and the true shape of the atom's own shells inside its sphere. So calculated core levels can split by more or less. These are VASP's values in eV, with the atoms in order of atomic number.

```
 average (electrostatic) potential at core
       1-120.0716       2-119.9829       3-120.0579       4-120.1313       5-120.0611
       6-119.9298       7-120.2126       8-119.9516       9-120.2184      10-120.0478
      11-120.0500      12-119.9070      13-119.9963      14-119.9181      15-120.0508
      16-120.0054      17-120.0332      18-119.8679      19-120.0062      20-119.9439
      21-120.1260      22-120.1477      23-120.2449      24-119.9363      25-120.0615
      26-119.8994      27-120.0847      28-120.1061      29-120.0730      30-119.9800
      31-120.1072      32-119.9178      33-120.0427      34-120.0577      35-120.0845
      36-119.9105      37 -61.1671      38 -61.1927      39 -61.2075      40 -61.1405
      41 -61.1572      42 -61.1150      43 -61.1262      44 -61.1607      45 -61.1601
      46 -61.1668      47 -61.1067      48 -61.1377      49 -60.4003      50 -60.4157
      51 -60.3801      52 -60.4059      53 -87.3875      54 -87.3771      55 -87.4177
      56 -87.3884      57 -87.3519      58 -87.3403      59 -56.9685      60 -56.9893
```

| Site | Energy at the core (eV) | Below the element's mean (eV) | Madelung potential of the Bader charges (V) | Of the nominal charges (V) |
| --- | --- | --- | --- | --- |
| Ba1 | -87.388 | +0.01 | -14.44 | -19.14 |
| Ba2 | -87.377 | 0.00 | -14.40 | -19.12 |
| Ba3 | -87.418 | +0.04 | -14.41 | -19.12 |
| Ba4 | -87.388 | +0.01 | -14.43 | -19.13 |
| Ba5 | -87.352 | -0.03 | -14.54 | -19.33 |
| Ba6 | -87.340 | -0.04 | -14.43 | -19.19 |
| Sr1 | -60.400 | 0.00 | -16.40 | -22.12 |
| Sr2 | -60.416 | +0.02 | -16.36 | -22.03 |
| Sr3 | -60.380 | -0.02 | -16.39 | -22.08 |
| Sr4 | -60.406 | +0.01 | -16.31 | -21.97 |
| Pb1 | -56.968 | -0.01 | -14.76 | -20.97 |
| Pb2 | -56.989 | +0.01 | -14.79 | -21.02 |
| Se1 | -61.167 | +0.01 | -21.42 | -40.93 |
| Se2 | -61.193 | +0.04 | -21.38 | -40.88 |
| Se3 | -61.208 | +0.05 | -21.73 | -41.27 |
| Se4 | -61.141 | -0.01 | -21.61 | -41.25 |
| Se5 | -61.157 | 0.00 | -21.39 | -40.77 |
| Se6 | -61.115 | -0.04 | -21.54 | -41.24 |
| Se7 | -61.126 | -0.03 | -21.69 | -41.04 |
| Se8 | -61.161 | +0.01 | -21.58 | -41.00 |
| Se9 | -61.160 | +0.01 | -21.20 | -40.48 |
| Se10 | -61.167 | +0.01 | -21.44 | -40.92 |
| Se11 | -61.107 | -0.05 | -21.82 | -41.48 |
| Se12 | -61.138 | -0.02 | -21.52 | -41.06 |
| O1 | -120.072 | +0.04 | +13.00 | +22.13 |
| O2 | -119.983 | -0.05 | +14.04 | +25.35 |
| O3 | -120.058 | +0.02 | +12.79 | +22.21 |
| O4 | -120.131 | +0.10 | +12.50 | +21.94 |
| O5 | -120.061 | +0.03 | +12.67 | +21.90 |
| O6 | -119.930 | -0.10 | +14.09 | +25.40 |
| O7 | -120.213 | +0.18 | +11.96 | +21.74 |
| O8 | -119.952 | -0.08 | +13.52 | +25.51 |
| O9 | -120.218 | +0.18 | +12.41 | +21.64 |
| O10 | -120.048 | +0.01 | +12.73 | +21.84 |
| O11 | -120.050 | +0.02 | +12.69 | +21.88 |
| O12 | -119.907 | -0.13 | +14.01 | +25.29 |
| O13 | -119.996 | -0.04 | +12.53 | +21.40 |
| O14 | -119.918 | -0.12 | +13.70 | +25.20 |
| O15 | -120.051 | +0.02 | +12.87 | +22.30 |
| O16 | -120.005 | -0.03 | +12.68 | +21.56 |
| O17 | -120.033 | 0.00 | +12.76 | +21.81 |
| O18 | -119.868 | -0.17 | +13.53 | +24.94 |
| O19 | -120.006 | -0.03 | +12.56 | +21.50 |
| O20 | -119.944 | -0.09 | +13.46 | +25.78 |
| O21 | -120.126 | +0.09 | +12.47 | +21.74 |
| O22 | -120.148 | +0.11 | +12.54 | +22.07 |
| O23 | -120.245 | +0.21 | +12.13 | +22.07 |
| O24 | -119.936 | -0.10 | +13.57 | +25.37 |
| O25 | -120.061 | +0.03 | +13.07 | +22.32 |
| O26 | -119.899 | -0.13 | +13.99 | +25.23 |
| O27 | -120.085 | +0.05 | +12.61 | +22.53 |
| O28 | -120.106 | +0.07 | +12.38 | +21.73 |
| O29 | -120.073 | +0.04 | +12.80 | +21.86 |
| O30 | -119.980 | -0.05 | +13.11 | +25.41 |
| O31 | -120.107 | +0.07 | +12.67 | +22.31 |
| O32 | -119.918 | -0.12 | +14.16 | +25.55 |
| O33 | -120.043 | +0.01 | +12.73 | +21.51 |
| O34 | -120.058 | +0.02 | +12.82 | +22.01 |
| O35 | -120.085 | +0.05 | +12.36 | +22.05 |
| O36 | -119.910 | -0.12 | +13.98 | +25.28 |

The Madelung potentials are Ewald sums over point charges at the other nuclei. A higher one binds electrons more tightly, but it leaves out the atom's own charge and the shapes of its neighbours, so it need not follow small shifts. Their energy, E = ½ Σ qV, is -11.25 eV per atom with the Bader charges and -34.34 with the nominal ones.

### Means over the orderings

The weights are scaled to add to one: 0.595, 0.219 and 0.186. The spread is the weighted standard deviation.

| Element | Bader charge (e) | Spread between orderings (e) | Volume (Å³) |
| --- | --- | --- | --- |
| Ba | +1.657 | 0.001 | 23.57 |
| Sr | +1.688 | 0.001 | 17.37 |
| Pb | +1.491 | 0.001 | 21.74 |
| Se | +1.921 | 0.001 | 14.54 |
| O | -1.187 | 0.000 | 15.39 |

| Pair | Distance (Å) | Least density (e/Å³) | Orderings that have it |
| --- | --- | --- | --- |
| Se–O | 1.706 | 1.424 | F3-89 (P1), F3-376 (P1) and F3-1 (P1) |
| Pb–O | 2.727 | 0.192 | F3-89 (P1), F3-376 (P1) and F3-1 (P1) |
| Sr–O | 2.649 | 0.173 | F3-89 (P1), F3-376 (P1) and F3-1 (P1) |
| Ba–O | 2.840 | 0.161 | F3-89 (P1), F3-376 (P1) and F3-1 (P1) |
| Pb–Se | 3.759 | 0.052 | F3-89 (P1), F3-376 (P1) and F3-1 (P1) |
| Ba–Se | 3.769 | 0.050 | F3-89 (P1), F3-376 (P1) and F3-1 (P1) |

## Thermal expansion and heat capacity of polymorph F3

The phonons here are calculated in the learned interatomic potential that was used for the structure search.

A harmonic crystal doesn't expand. A real one does because its frequencies change with strain, so that straining it can lower the phonons' free energy at the cost of some elastic energy. Two routes are taken. The first expands to first order about the static structure, which gives every direction. The second finds the least of the free energy over several volumes, which also gives the bulk modulus against temperature, but it keeps the static shape of the cell at each volume. Neither includes the change of frequency that the phonons' own amplitudes bring.

Polymorph F3 is an ensemble of orderings. The values are for ordering F3-89 (P1, 60 atoms), ordering F3-376 (P1, 60 atoms) and ordering F3-1 (P1, 60 atoms), which stand for 57%, 21% and 18% of its weight at 300 K, each for itself and for any uncalculated orderings that are assigned to it. Its values are their averages with those weights, scaled to add up to one, at every temperature, and a spread is their weighted standard deviation. Each is a periodic ordering, so disorder within a crystal isn't included.

### Ordering F3-89

The ordering (P1, 60 atoms) was taken from DFT and relaxed again in the learned potential, since phonons need a structure at rest in the forces that are used. Its volume went from 16.380 to 16.303 Å³ per atom, a change of −0.5%, and the furthest that an atom moved within the cell was 0.062 Å. The conventional cell is then a = 8.846, b = 10.609 and c = 10.838 Å, with α = 104.0°, β = 93.2° and γ = 95.9°.

The force constants come from moving each of the 60 atoms of the primitive cell by ±0.02 Å along three axes, in a supercell of 420 atoms whose shortest repeat is 19.3 Å. On a mesh of 8×6×6 wave vectors, which avoids Γ, the frequencies reach 25.26 THz and average 9.53 THz. As interpolated, the lowest is imaginary, at 0.21i THz, and the 0.01% of the modes that are imaginary or under 0.1 THz are left out of every sum.

The softest interpolated modes were calculated again in supercells that hold their wave vectors, which are given in the conventional cell's reciprocal axes.

| q | Atoms in the supercell | Lowest mode as interpolated (THz) | Calculated directly (THz) |
| --- | --- | --- | --- |
| (−1/19, −2/19, −2/19) | 1140 | 0.22i | 0.32 |
| (1/8, 0, 1/8) | 480 | 0.19i | 0.25 |

The mesh's modes are spread as follows, per atom of the crystal. Each mode is divided among the elements by their shares of its kinetic energy.

| Frequency (THz) | All | O | Se | Sr | Pb | Ba |
| --- | --- | --- | --- | --- | --- | --- |
| 0.00 to 0.84 | 0.0167 | 0.0030 | 0.0045 | 0.0018 | 0.0035 | 0.0038 |
| 0.84 to 1.68 | 0.1478 | 0.0252 | 0.0268 | 0.0121 | 0.0595 | 0.0242 |
| 1.68 to 2.53 | 0.2458 | 0.0510 | 0.0643 | 0.0289 | 0.0237 | 0.0779 |
| 2.53 to 3.37 | 0.3102 | 0.0686 | 0.1003 | 0.0443 | 0.0060 | 0.0910 |
| 3.37 to 4.21 | 0.2968 | 0.0841 | 0.1141 | 0.0423 | 0.0027 | 0.0536 |
| 4.21 to 5.05 | 0.2685 | 0.1114 | 0.0837 | 0.0370 | 0.0022 | 0.0342 |
| 5.05 to 5.89 | 0.2050 | 0.1520 | 0.0234 | 0.0201 | 0.0013 | 0.0082 |
| 5.89 to 6.74 | 0.2338 | 0.2105 | 0.0092 | 0.0090 | 0.0006 | 0.0045 |
| 6.74 to 7.58 | 0.0751 | 0.0682 | 0.0020 | 0.0031 | 0.0002 | 0.0017 |
| 10.10 to 10.95 | 0.0333 | 0.0303 | 0.0030 | 0.0001 | 0.0000 | 0.0000 |
| 10.95 to 11.79 | 0.1633 | 0.1481 | 0.0147 | 0.0003 | 0.0001 | 0.0002 |
| 11.79 to 12.63 | 0.2034 | 0.1858 | 0.0168 | 0.0004 | 0.0001 | 0.0003 |
| 12.63 to 13.47 | 0.0122 | 0.0093 | 0.0028 | 0.0000 | 0.0000 | 0.0000 |
| 13.47 to 14.31 | 0.1854 | 0.1483 | 0.0364 | 0.0004 | 0.0001 | 0.0003 |
| 14.31 to 15.16 | 0.0024 | 0.0020 | 0.0004 | 0.0000 | 0.0000 | 0.0000 |
| 21.05 to 21.89 | 0.0528 | 0.0426 | 0.0102 | 0.0000 | 0.0000 | 0.0000 |
| 21.89 to 22.73 | 0.1581 | 0.1284 | 0.0296 | 0.0000 | 0.0000 | 0.0000 |
| 22.73 to 23.58 | 0.1442 | 0.1180 | 0.0261 | 0.0000 | 0.0000 | 0.0000 |
| 23.58 to 24.42 | 0.1016 | 0.0874 | 0.0141 | 0.0000 | 0.0000 | 0.0000 |
| 24.42 to 25.26 | 0.1433 | 0.1258 | 0.0174 | 0.0000 | 0.0000 | 0.0000 |

#### Heat capacity and entropy

With x = hν/kT, a mode adds k·x²eˣ/(eˣ − 1)² to the heat capacity, k[x/(eˣ − 1) − ln(1 − e⁻ˣ)] to the entropy, and hν/2 + kT ln(1 − e⁻ˣ) to the free energy. These are averaged over the mesh, and given per atom. The mean square frequency is 151.48 THz², which corresponds to a Debye temperature of (h/k)·√(5⟨ν²⟩/3) = 763 K.

| T (K) | Free energy (meV) | Energy (meV) | Entropy (k) | Cv (k) | Cv (J/(g K)) |
| --- | --- | --- | --- | --- | --- |
| 0 | 59.13 | 59.13 | 0.0000 | 0.0000 | 0.0000 |
| 30 | 59.03 | 59.40 | 0.1447 | 0.3240 | 0.0519 |
| 40 | 58.85 | 59.77 | 0.2654 | 0.5250 | 0.0842 |
| 50 | 58.56 | 60.30 | 0.4035 | 0.7169 | 0.1149 |
| 75 | 57.30 | 62.29 | 0.7720 | 1.1044 | 0.1770 |
| 100 | 55.25 | 64.98 | 1.1296 | 1.3803 | 0.2212 |
| 125 | 52.45 | 68.19 | 1.4610 | 1.5897 | 0.2548 |
| 150 | 48.97 | 71.80 | 1.7663 | 1.7588 | 0.2819 |
| 200 | 40.16 | 79.98 | 2.3104 | 2.0237 | 0.3244 |
| 250 | 29.16 | 89.15 | 2.7845 | 2.2238 | 0.3564 |
| 300 | 16.24 | 99.08 | 3.2041 | 2.3771 | 0.3810 |
| 350 | 1.61 | 109.58 | 3.5797 | 2.4944 | 0.3998 |
| 400 | −14.55 | 120.53 | 3.9190 | 2.5845 | 0.4142 |
| 450 | −32.11 | 131.82 | 4.2276 | 2.6543 | 0.4254 |
| 500 | −50.95 | 143.38 | 4.5102 | 2.7089 | 0.4342 |
| 600 | −92.03 | 167.09 | 5.0115 | 2.7869 | 0.4467 |
| 700 | −137.12 | 191.34 | 5.4452 | 2.8381 | 0.4549 |
| 800 | −185.72 | 215.95 | 5.8266 | 2.8732 | 0.4605 |
| 900 | −237.42 | 240.83 | 6.1665 | 2.8982 | 0.4645 |
| 1000 | −291.90 | 265.89 | 6.4729 | 2.9166 | 0.4675 |

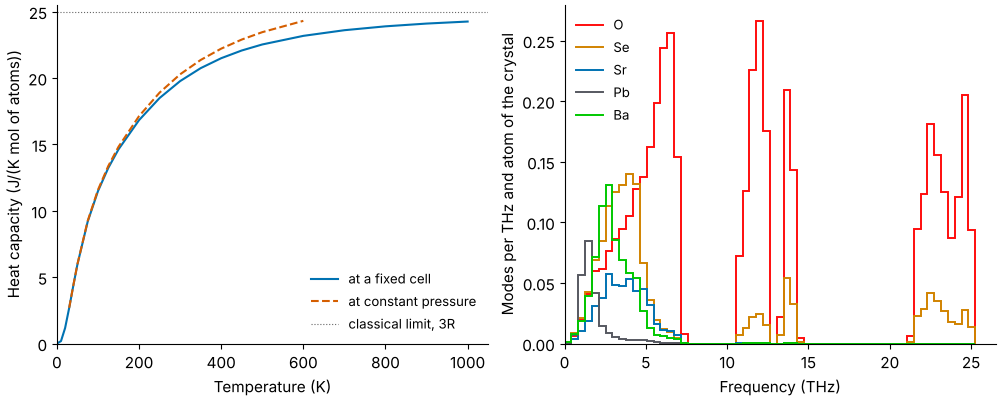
The lattice's heat capacity in ordering F3-89 (left), and the density of the phonons from which it comes, divided among the elements by their shares of each mode's kinetic energy (right). The curve at constant pressure ends before the strain from warming passes 1.7% in the mean or 3% in one direction.

#### Stiffness

The cell was strained by ±0.6% in each of the six Voigt directions, with shears as engineering strains, and its atoms were relaxed each time. x, y and z are the Cartesian axes in which the conventional cell's unit vectors are a = (1.000, 0.009, −0.002), b = (−0.112, 0.994, 0.013), c = (−0.051, −0.262, 0.964). Stresses are in GPa, and positive in tension.

| Strain | xx | yy | zz | yz | xz | xy | Energy (meV/atom) | Largest shift (Å) |
| --- | --- | --- | --- | --- | --- | --- | --- | --- |
| +xx | 0.474 | 0.213 | 0.278 | −0.014 | −0.016 | 0.001 | 0.147 | 0.025 |
| −xx | −0.483 | −0.225 | −0.291 | 0.016 | 0.013 | 0.001 | 0.145 | 0.035 |
| +yy | 0.217 | 0.613 | 0.217 | −0.016 | −0.067 | −0.005 | 0.189 | 0.024 |
| −yy | −0.224 | −0.651 | −0.227 | 0.019 | 0.071 | 0.006 | 0.197 | 0.022 |
| +zz | 0.276 | 0.219 | 0.429 | 0.002 | −0.038 | 0.027 | 0.134 | 0.024 |
| −zz | −0.291 | −0.227 | −0.442 | 0.002 | 0.040 | −0.034 | 0.135 | 0.028 |
| +yz | −0.007 | −0.018 | 0.002 | 0.118 | 0.006 | −0.044 | 0.035 | 0.034 |
| −yz | 0.015 | 0.020 | 0.000 | −0.112 | −0.007 | 0.044 | 0.035 | 0.028 |
| +xz | −0.008 | −0.074 | −0.041 | 0.005 | 0.221 | 0.014 | 0.068 | 0.019 |
| −xz | 0.013 | 0.067 | 0.037 | −0.007 | −0.220 | −0.014 | 0.068 | 0.017 |
| +xy | 0.000 | −0.006 | 0.032 | −0.043 | 0.014 | 0.102 | 0.032 | 0.021 |
| −xy | −0.001 | 0.005 | −0.031 | 0.046 | −0.014 | −0.100 | 0.031 | 0.025 |

Each column of the stiffness is the difference between two such stresses over 0.012. So C₁₁ = (0.474 − (−0.483))/0.012 = 79.8 GPa. Making the matrix symmetric and giving it the relaxed structure's symmetry changes no entry by more than 0.4 GPa.

| C (GPa) | xx | yy | zz | yz | xz | xy |
| --- | --- | --- | --- | --- | --- | --- |
| xx | 79.8 | 36.6 | 47.3 | −2.2 | −2.0 | 0.0 |
| yy | 36.6 | 105.3 | 37.1 | −3.0 | −11.6 | −0.9 |
| zz | 47.3 | 37.1 | 72.6 | 0.0 | −6.5 | 5.2 |
| yz | −2.2 | −3.0 | 0.0 | 19.2 | 1.0 | −7.4 |
| xz | −2.0 | −11.6 | −6.5 | 1.0 | 36.8 | 2.4 |
| xy | 0.0 | −0.9 | 5.2 | −7.4 | 2.4 | 16.9 |

Its least eigenvalue is 9.3 GPa, so it resists every strain. Its inverse is the compliance S, and one over the sum of S's upper left nine entries is the static bulk modulus under even pressure, 53.5 GPa.

#### Grüneisen parameters

The force constants were calculated again in each of the twelve strained cells. A mode with eigenvector e and angular frequency ω then has γᵢ = −⟨e|∂D/∂εᵢ|e⟩/(2ω²) = −∂ln ω/∂εᵢ, where D is the dynamical matrix, and its volume parameter is the mean of γ along x, y and z. The optical modes at Γ are these. Modes within 0.005 THz share their mean. No separate long-range electric term is added to the phonons, so the splitting of longitudinal from transverse optical modes is missing at Γ and rough near it.

| Mode | THz | Mostly | γ xx | γ yy | γ zz | γ volume |
| --- | --- | --- | --- | --- | --- | --- |
| 4 | 1.06 | Pb 49% | 8.23 | 7.56 | 6.20 | 7.33 |
| 5 | 1.22 | Pb 52% | 3.68 | −0.20 | 3.79 | 2.42 |
| 6 | 1.32 | Pb 63% | 5.85 | 3.04 | 5.63 | 4.84 |
| 7 | 1.41 | Pb 36% | 3.04 | 3.63 | 0.69 | 2.45 |
| 8 | 1.48 | Pb 73% | 1.72 | 1.18 | 2.20 | 1.70 |
| 9 | 1.53 | Pb 44% | 0.80 | 2.89 | 3.05 | 2.25 |
| 10 | 1.61 | Pb 35% | −0.30 | 0.45 | 1.50 | 0.55 |
| 11 | 1.70 | Pb 28% | 0.95 | 2.02 | 2.34 | 1.77 |
| 12 | 1.74 | Ba 28% | 1.25 | 2.37 | 2.46 | 2.02 |
| 13 | 1.81 | Ba 29% | 0.66 | 1.62 | 1.09 | 1.12 |
| 14 | 1.89 | O 38% | 2.02 | −0.41 | 2.20 | 1.27 |
| 15 | 2.02 | Ba 31% | 1.65 | 1.50 | 1.16 | 1.43 |
| 16 | 2.05 | Ba 36% | 0.94 | 1.76 | 1.45 | 1.38 |
| 17 | 2.08 | Ba 29% | 0.99 | 1.81 | 2.11 | 1.64 |
| 18 | 2.14 | Ba 39% | 0.96 | 1.12 | 1.77 | 1.28 |
| 19 | 2.22 | Ba 33% | 1.61 | 1.74 | 1.90 | 1.75 |
| 20 | 2.23 | Se 33% | 1.62 | 1.77 | 1.52 | 1.63 |
| 21 | 2.32 | Ba 40% | 0.91 | 1.46 | 1.19 | 1.19 |
| 22 | 2.37 | Ba 39% | 0.98 | 1.32 | 1.56 | 1.28 |
| 23 | 2.42 | Se 25% | 1.35 | 1.94 | 1.24 | 1.51 |
| 24 | 2.47 | Ba 42% | 0.77 | 1.18 | 1.15 | 1.03 |
| 25 | 2.55 | Ba 47% | 1.24 | 1.35 | 1.39 | 1.33 |
| 26 | 2.59 | Ba 51% | 1.45 | 1.08 | 1.91 | 1.48 |
| 27 | 2.64 | Ba 40% | 1.22 | 1.44 | 1.26 | 1.31 |
| 28 | 2.65 | Ba 44% | 1.29 | 1.37 | 1.08 | 1.25 |
| 29 | 2.69 | Se 29% | 0.92 | 0.20 | 0.92 | 0.68 |
| 30 | 2.72 | Se 38% | 0.73 | 1.06 | 0.92 | 0.90 |
| 31 | 2.79 | Se 33% | 2.09 | 0.82 | 1.29 | 1.40 |
| 32 | 2.84 | Ba 44% | 1.14 | 1.07 | 2.15 | 1.45 |
| 33 | 2.91 | Ba 36% | 1.71 | 1.90 | 1.57 | 1.73 |
| 34 | 2.93 | Ba 39% | 1.10 | 1.81 | 1.47 | 1.46 |
| 35 | 2.97 | Se 35% | 1.58 | 1.88 | 1.37 | 1.61 |
| 36 | 3.01 | Se 32% | 1.99 | 1.26 | 1.72 | 1.66 |
| 37 | 3.04 | Se 36% | 1.20 | 0.85 | 1.51 | 1.19 |
| 38 | 3.13 | Se 39% | 1.21 | 1.32 | 1.38 | 1.30 |
| 39 | 3.19 | Se 37% | 0.98 | 1.78 | 1.03 | 1.26 |
| 40 | 3.22 | Se 32% | 1.23 | 1.47 | 1.56 | 1.42 |
| 41 | 3.28 | Se 37% | 1.15 | 2.06 | 1.28 | 1.50 |
| 42 | 3.32 | Se 38% | 1.23 | 1.60 | 1.31 | 1.38 |
| 43 | 3.37 | Se 36% | 1.62 | 1.73 | 1.75 | 1.70 |
| 44 | 3.42 | Ba 37% | 1.98 | 1.52 | 2.58 | 2.03 |
| 45 | 3.46 | Se 48% | 1.27 | 2.42 | 1.12 | 1.60 |
| 46 | 3.47 | Se 39% | 1.46 | 2.97 | 1.49 | 1.97 |
| 47 | 3.53 | Se 37% | 1.19 | 2.48 | 1.00 | 1.56 |
| 48 | 3.59 | Se 33% | 1.69 | 2.09 | 1.63 | 1.80 |
| 49 | 3.66 | Se 35% | 1.15 | 1.71 | 1.73 | 1.53 |
| 50 | 3.69 | Se 32% | 0.79 | 2.13 | 1.47 | 1.46 |
| 51 | 3.73 | Se 38% | 1.68 | 1.97 | 1.58 | 1.74 |
| 52 | 3.76 | Se 39% | 1.45 | 2.18 | 1.43 | 1.68 |
| 53 | 3.83 | Se 34% | 1.81 | 2.35 | 2.03 | 2.06 |
| 54 | 3.85 | Se 37% | 1.77 | 2.45 | 1.71 | 1.98 |
| 55 | 3.87 | Se 33% | 1.47 | 1.99 | 1.09 | 1.52 |
| 56 | 3.95 | Se 40% | 1.48 | 2.33 | 1.34 | 1.72 |
| 57 | 3.96 | Se 32% | 1.54 | 1.76 | 1.46 | 1.59 |
| 58 | 4.04 | O 30% | 2.02 | 1.71 | 1.77 | 1.83 |
| 59 | 4.08 | Se 53% | 1.30 | 2.47 | 1.55 | 1.77 |
| 60 | 4.14 | Se 46% | 1.45 | 2.12 | 1.55 | 1.71 |
| 61 | 4.17 | Se 46% | 1.66 | 1.84 | 1.26 | 1.59 |
| 62 | 4.20 | Se 40% | 1.80 | 1.73 | 1.65 | 1.72 |
| 63 | 4.24 | Se 50% | 1.83 | 1.50 | 1.92 | 1.75 |
| 64 | 4.27 | Se 47% | 1.81 | 1.32 | 1.32 | 1.48 |
| 65 | 4.36 | Se 50% | 1.24 | 1.73 | 1.60 | 1.52 |
| 66 | 4.42 | Se 37% | 1.50 | 1.22 | 1.64 | 1.46 |
| 67 | 4.45 | O 35% | 1.36 | 1.10 | 1.55 | 1.33 |
| 68 | 4.50 | Se 37% | 2.17 | 0.99 | 1.15 | 1.44 |
| 69 | 4.54 | O 47% | 2.22 | 1.38 | 1.30 | 1.63 |
| 70 | 4.58 | Se 37% | 2.36 | 0.86 | 1.32 | 1.51 |
| 71 | 4.69 | O 50% | 1.60 | 1.16 | 1.28 | 1.35 |
| 72 | 4.74 | O 57% | 1.86 | 0.96 | 2.18 | 1.67 |
| 73 | 4.78 | O 50% | 1.74 | 0.93 | 2.13 | 1.60 |
| 74 | 4.83 | O 44% | 1.43 | 0.88 | 1.60 | 1.31 |
| 75 | 4.90 | O 51% | 1.74 | 1.34 | 1.90 | 1.66 |
| 76 | 4.94 | O 45% | 1.18 | 1.77 | 1.55 | 1.50 |
| 77 | 4.99 | O 70% | 2.01 | 1.69 | 1.58 | 1.76 |
| 78 | 5.06 | O 43% | 1.37 | 2.20 | 1.54 | 1.70 |
| 79 | 5.18 | O 73% | 2.29 | 1.41 | 1.80 | 1.83 |
| 80 | 5.23 | O 70% | 1.46 | 2.15 | 1.53 | 1.71 |
| 81 | 5.30 | O 76% | 2.28 | 1.92 | 2.04 | 2.08 |
| 82 | 5.32 | O 80% | 1.79 | 2.15 | 1.79 | 1.91 |
| 83 | 5.37 | O 74% | 1.70 | 2.33 | 1.69 | 1.91 |
| 84 | 5.45 | O 77% | 1.84 | 1.90 | 2.05 | 1.93 |
| 85 | 5.53 | O 70% | 1.69 | 1.85 | 2.15 | 1.90 |
| 86 | 5.54 | O 80% | 1.89 | 2.26 | 1.39 | 1.85 |
| 87 | 5.67 | O 83% | 1.63 | 1.64 | 2.07 | 1.78 |
| 88 | 5.77 | O 87% | 1.83 | 1.64 | 2.20 | 1.89 |
| 89 | 5.85 | O 86% | 1.96 | 1.85 | 2.24 | 2.01 |
| 90 | 5.91 | O 82% | 1.74 | 2.61 | 1.41 | 1.92 |
| 91 | 5.97 | O 89% | 1.85 | 2.03 | 1.65 | 1.84 |
| 92 | 6.04 | O 90% | 1.95 | 2.03 | 1.46 | 1.81 |
| 93 | 6.06 | O 89% | 1.95 | 1.53 | 1.68 | 1.72 |
| 94 | 6.10 | O 90% | 1.99 | 1.50 | 1.51 | 1.66 |
| 95 | 6.18 | O 91% | 1.69 | 1.80 | 1.70 | 1.73 |
| 96 | 6.22 | O 92% | 1.27 | 2.20 | 2.06 | 1.84 |
| 97 | 6.27 | O 88% | 1.70 | 1.51 | 1.79 | 1.67 |
| 98 | 6.32 | O 90% | 1.77 | 2.33 | 1.62 | 1.91 |
| 99 | 6.44 | O 93% | 1.67 | 1.18 | 2.11 | 1.65 |
| 100 | 6.46 | O 94% | 1.89 | 1.74 | 1.39 | 1.67 |
| 101 | 6.49 | O 93% | 2.29 | 1.74 | 1.46 | 1.83 |
| 102 | 6.51 | O 93% | 2.09 | 1.69 | 1.66 | 1.81 |
| 103 | 6.68 | O 90% | 1.66 | 1.60 | 1.76 | 1.67 |
| 104 | 6.73 | O 88% | 1.59 | 1.25 | 1.52 | 1.46 |
| 105 | 6.78 | O 92% | 1.42 | 1.90 | 1.42 | 1.58 |
| 106 | 6.89 | O 91% | 1.55 | 1.71 | 1.22 | 1.49 |
| 107 | 6.91 | O 95% | 1.96 | 1.57 | 1.09 | 1.54 |
| 108 | 6.95 | O 92% | 1.82 | 1.37 | 1.27 | 1.49 |
| 109 | 10.69 | O 91% | 0.47 | 0.52 | 0.66 | 0.55 |
| 110 | 10.89 | O 90% | 0.53 | 0.53 | 0.72 | 0.59 |
| 111 | 11.04 | O 90% | 0.45 | 0.49 | 0.66 | 0.53 |
| 112 | 11.15 | O 90% | 0.56 | 0.60 | 0.60 | 0.59 |
| 113 | 11.25 | O 90% | 0.49 | 0.66 | 0.59 | 0.58 |
| 114 | 11.38 | O 89% | 0.46 | 0.59 | 0.48 | 0.51 |
| 115 | 11.42 | O 91% | 0.24 | 0.67 | 0.77 | 0.56 |
| 116 | 11.54 | O 91% | 0.56 | 0.44 | 0.49 | 0.50 |
| 117 | 11.58 | O 91% | 0.48 | 0.64 | 0.51 | 0.54 |
| 118 | 11.61 | O 91% | 0.43 | 0.35 | 0.55 | 0.45 |
| 119 | 11.67 | O 91% | 0.63 | 0.65 | 0.45 | 0.58 |
| 120 | 11.79 | O 90% | 0.35 | 0.50 | 0.36 | 0.40 |
| 121 | 11.80 | O 91% | 0.58 | 0.73 | 0.41 | 0.58 |
| 122 | 11.88 | O 92% | 0.55 | 0.54 | 0.40 | 0.50 |
| 123 | 11.93 | O 92% | 0.65 | 0.40 | 0.30 | 0.45 |
| 124 | 11.98 | O 92% | 0.48 | 0.61 | 0.48 | 0.52 |
| 125 | 12.04 | O 92% | 0.52 | 0.53 | 0.61 | 0.55 |
| 126 | 12.12 | O 90% | 0.44 | 0.61 | 0.48 | 0.51 |
| 127 | 12.14 | O 91% | 0.44 | 0.61 | 0.31 | 0.45 |
| 128 | 12.20 | O 92% | 0.43 | 0.52 | 0.34 | 0.43 |
| 129 | 12.25 | O 92% | 0.51 | 0.70 | 0.48 | 0.56 |
| 130 | 12.34 | O 91% | 0.40 | 0.49 | 0.40 | 0.43 |
| 131 | 12.41 | O 92% | 0.53 | 0.53 | 0.45 | 0.50 |
| 132 | 12.56 | O 91% | 0.34 | 0.29 | 0.47 | 0.37 |
| 133 | 13.25 | O 75% | 0.32 | 0.34 | 0.33 | 0.33 |
| 134 | 13.54 | O 79% | 0.36 | 0.37 | 0.37 | 0.37 |
| 135 | 13.56 | O 79% | 0.29 | 0.51 | 0.34 | 0.38 |
| 136 | 13.64 | O 79% | 0.33 | 0.31 | 0.48 | 0.37 |
| 137 | 13.69 | O 79% | 0.47 | 0.43 | 0.28 | 0.40 |
| 138 | 13.76 | O 79% | 0.50 | 0.35 | 0.31 | 0.38 |
| 139 | 13.83 | O 79% | 0.40 | 0.42 | 0.31 | 0.38 |
| 140 | 13.86 | O 80% | 0.45 | 0.43 | 0.27 | 0.38 |
| 141 | 13.88 | O 80% | 0.38 | 0.35 | 0.37 | 0.37 |
| 142 | 14.00 | O 80% | 0.38 | 0.46 | 0.34 | 0.39 |
| 143 | 14.12 | O 81% | 0.37 | 0.57 | 0.37 | 0.44 |
| 144 | 14.17 | O 82% | 0.50 | 0.48 | 0.35 | 0.44 |
| 145 | 21.36 | O 80% | 0.62 | 0.28 | 0.51 | 0.47 |
| 146 | 21.69 | O 81% | 0.44 | 0.27 | 0.52 | 0.41 |
| 147 | 21.76 | O 81% | 0.60 | 0.41 | 0.44 | 0.48 |
| 148 | 21.89 | O 81% | 0.50 | 0.29 | 0.46 | 0.42 |
| 149 | 22.05 | O 81% | 0.62 | 0.10 | 0.53 | 0.42 |
| 150 | 22.15 | O 81% | 0.34 | 0.27 | 0.27 | 0.29 |
| 151 | 22.26 | O 81% | 0.52 | 0.33 | 0.38 | 0.41 |
| 152 | 22.33 | O 81% | 0.40 | 0.22 | 0.37 | 0.33 |
| 153 | 22.41 | O 81% | 0.29 | 0.22 | 0.13 | 0.21 |
| 154 | 22.50 | O 81% | 0.23 | 0.25 | 0.25 | 0.24 |
| 155 | 22.60 | O 81% | 0.21 | 0.23 | 0.25 | 0.23 |
| 156 | 22.61 | O 81% | 0.32 | 0.23 | 0.30 | 0.28 |
| 157 | 22.71 | O 81% | 0.27 | 0.27 | 0.30 | 0.28 |
| 158 | 22.82 | O 82% | 0.29 | 0.27 | 0.27 | 0.27 |
| 159 | 22.86 | O 81% | 0.23 | 0.23 | 0.19 | 0.22 |
| 160 | 22.92 | O 82% | 0.25 | 0.24 | 0.29 | 0.26 |
| 161 | 23.01 | O 82% | 0.29 | 0.21 | 0.28 | 0.26 |
| 162 | 23.09 | O 81% | 0.24 | 0.20 | 0.29 | 0.24 |
| 163 | 23.21 | O 82% | 0.25 | 0.25 | 0.26 | 0.26 |
| 164 | 23.38 | O 82% | 0.35 | 0.21 | 0.36 | 0.30 |
| 165 | 23.43 | O 82% | 0.28 | 0.32 | 0.30 | 0.30 |
| 166 | 23.49 | O 82% | 0.21 | 0.24 | 0.23 | 0.22 |
| 167 | 23.58 | O 83% | 0.19 | 0.22 | 0.14 | 0.18 |
| 168 | 23.64 | O 83% | 0.29 | 0.28 | 0.30 | 0.29 |
| 169 | 24.14 | O 89% | 0.25 | 0.27 | 0.24 | 0.25 |
| 170 | 24.36 | O 88% | 0.26 | 0.29 | 0.22 | 0.26 |
| 171 | 24.38 | O 88% | 0.22 | 0.25 | 0.18 | 0.22 |
| 172 | 24.41 | O 89% | 0.17 | 0.32 | 0.20 | 0.23 |
| 173 | 24.44 | O 88% | 0.15 | 0.23 | 0.20 | 0.20 |
| 174 | 24.52 | O 89% | 0.18 | 0.32 | 0.19 | 0.23 |
| 175 | 24.57 | O 88% | 0.19 | 0.28 | 0.21 | 0.23 |
| 176 | 24.65 | O 88% | 0.18 | 0.34 | 0.17 | 0.23 |
| 177 | 24.73 | O 88% | 0.11 | 0.30 | 0.21 | 0.21 |
| 178 | 24.88 | O 87% | 0.05 | 0.31 | 0.13 | 0.16 |
| 179 | 24.90 | O 88% | 0.04 | 0.31 | 0.10 | 0.15 |
| 180 | 25.13 | O 87% | 0.04 | 0.32 | 0.09 | 0.15 |

Over the whole mesh, with the branches numbered by frequency at each wave vector:

| Branch | Range (THz) | Mean γ | Its standard deviation | Heat capacity at 300 K (k) | Mostly |
| --- | --- | --- | --- | --- | --- |
| 1 | 0.21i to 1.03 | 4.15 | 2.88 | 0.978 | Pb 29% |
| 2 | 0.22 to 1.14 | 3.59 | 1.51 | 0.998 | Pb 35% |
| 3 | 0.42 to 1.23 | 3.83 | 1.39 | 0.998 | Pb 44% |
| 4 | 1.01 to 1.33 | 3.55 | 1.33 | 0.997 | Pb 47% |
| 5 | 1.13 to 1.44 | 2.74 | 0.99 | 0.996 | Pb 42% |
| 6 | 1.23 to 1.51 | 2.51 | 0.73 | 0.996 | Pb 42% |
| 7 | 1.35 to 1.57 | 2.38 | 0.59 | 0.995 | Pb 40% |
| 8 | 1.43 to 1.64 | 2.35 | 0.56 | 0.995 | Pb 38% |
| 9 | 1.50 to 1.69 | 2.16 | 0.59 | 0.995 | Pb 34% |
| 10 | 1.57 to 1.74 | 1.86 | 0.57 | 0.994 | Pb 27% |
| 11 | 1.64 to 1.81 | 1.78 | 0.50 | 0.994 | Pb 25% |
| 12 | 1.71 to 1.87 | 1.60 | 0.46 | 0.993 | Se 24% |
| 13 | 1.77 to 1.93 | 1.54 | 0.39 | 0.993 | Se 25% |
| 14 | 1.84 to 2.01 | 1.42 | 0.31 | 0.992 | Ba 27% |
| 15 | 1.89 to 2.05 | 1.38 | 0.30 | 0.992 | Ba 28% |
| 16 | 1.93 to 2.14 | 1.36 | 0.24 | 0.991 | Ba 30% |
| 17 | 2.00 to 2.15 | 1.38 | 0.25 | 0.991 | Ba 32% |
| 18 | 2.08 to 2.23 | 1.42 | 0.24 | 0.990 | Ba 34% |
| 19 | 2.13 to 2.31 | 1.38 | 0.21 | 0.990 | Ba 35% |
| 20 | 2.18 to 2.34 | 1.37 | 0.21 | 0.989 | Ba 36% |
| 21 | 2.22 to 2.39 | 1.38 | 0.18 | 0.989 | Ba 37% |
| 22 | 2.29 to 2.43 | 1.34 | 0.19 | 0.988 | Ba 40% |
| 23 | 2.34 to 2.50 | 1.37 | 0.18 | 0.988 | Ba 37% |
| 24 | 2.42 to 2.54 | 1.38 | 0.20 | 0.987 | Ba 38% |
| 25 | 2.45 to 2.57 | 1.35 | 0.18 | 0.987 | Ba 38% |
| 26 | 2.52 to 2.60 | 1.32 | 0.17 | 0.986 | Ba 37% |
| 27 | 2.56 to 2.65 | 1.32 | 0.16 | 0.986 | Ba 36% |
| 28 | 2.60 to 2.70 | 1.29 | 0.19 | 0.985 | Ba 35% |
| 29 | 2.63 to 2.74 | 1.31 | 0.17 | 0.985 | Ba 34% |
| 30 | 2.67 to 2.80 | 1.31 | 0.17 | 0.984 | Ba 34% |
| 31 | 2.69 to 2.83 | 1.37 | 0.16 | 0.984 | Ba 34% |
| 32 | 2.76 to 2.88 | 1.41 | 0.17 | 0.983 | Ba 33% |
| 33 | 2.82 to 2.91 | 1.41 | 0.17 | 0.983 | Ba 32% |
| 34 | 2.84 to 2.96 | 1.40 | 0.16 | 0.982 | Se 32% |
| 35 | 2.90 to 3.01 | 1.43 | 0.16 | 0.982 | Se 33% |
| 36 | 2.94 to 3.05 | 1.45 | 0.16 | 0.981 | Se 34% |
| 37 | 2.99 to 3.09 | 1.43 | 0.17 | 0.981 | Se 35% |
| 38 | 3.02 to 3.15 | 1.46 | 0.17 | 0.980 | Se 35% |
| 39 | 3.08 to 3.20 | 1.48 | 0.19 | 0.979 | Se 35% |
| 40 | 3.12 to 3.24 | 1.46 | 0.15 | 0.979 | Se 36% |
| 41 | 3.17 to 3.28 | 1.45 | 0.17 | 0.978 | Se 37% |
| 42 | 3.21 to 3.33 | 1.46 | 0.18 | 0.977 | Se 37% |
| 43 | 3.25 to 3.39 | 1.48 | 0.20 | 0.977 | Se 37% |
| 44 | 3.28 to 3.43 | 1.54 | 0.20 | 0.976 | Se 38% |
| 45 | 3.35 to 3.48 | 1.59 | 0.17 | 0.975 | Se 39% |
| 46 | 3.40 to 3.54 | 1.58 | 0.16 | 0.975 | Se 38% |
| 47 | 3.46 to 3.58 | 1.59 | 0.18 | 0.974 | Se 38% |
| 48 | 3.51 to 3.63 | 1.56 | 0.16 | 0.973 | Se 37% |
| 49 | 3.59 to 3.68 | 1.57 | 0.15 | 0.972 | Se 37% |
| 50 | 3.62 to 3.75 | 1.56 | 0.15 | 0.972 | Se 38% |
| 51 | 3.67 to 3.78 | 1.65 | 0.15 | 0.971 | Se 38% |
| 52 | 3.70 to 3.82 | 1.74 | 0.16 | 0.970 | Se 37% |
| 53 | 3.76 to 3.88 | 1.76 | 0.14 | 0.970 | Se 38% |
| 54 | 3.81 to 3.91 | 1.78 | 0.15 | 0.969 | Se 37% |
| 55 | 3.85 to 3.95 | 1.69 | 0.10 | 0.968 | Se 37% |
| 56 | 3.91 to 4.01 | 1.67 | 0.12 | 0.967 | Se 38% |
| 57 | 3.95 to 4.06 | 1.67 | 0.12 | 0.967 | Se 38% |
| 58 | 4.00 to 4.09 | 1.67 | 0.10 | 0.966 | Se 39% |
| 59 | 4.06 to 4.15 | 1.66 | 0.09 | 0.965 | Se 41% |
| 60 | 4.10 to 4.19 | 1.67 | 0.10 | 0.964 | Se 41% |
| 61 | 4.14 to 4.24 | 1.67 | 0.11 | 0.964 | Se 42% |
| 62 | 4.17 to 4.30 | 1.68 | 0.11 | 0.963 | Se 41% |
| 63 | 4.22 to 4.33 | 1.65 | 0.12 | 0.962 | Se 40% |
| 64 | 4.28 to 4.38 | 1.62 | 0.14 | 0.961 | Se 40% |
| 65 | 4.31 to 4.43 | 1.58 | 0.13 | 0.960 | Se 38% |
| 66 | 4.37 to 4.48 | 1.60 | 0.12 | 0.959 | O 36% |
| 67 | 4.40 to 4.50 | 1.57 | 0.11 | 0.959 | O 36% |
| 68 | 4.45 to 4.56 | 1.56 | 0.12 | 0.958 | O 37% |
| 69 | 4.49 to 4.61 | 1.51 | 0.10 | 0.957 | O 37% |
| 70 | 4.54 to 4.66 | 1.51 | 0.07 | 0.956 | O 37% |
| 71 | 4.60 to 4.71 | 1.52 | 0.08 | 0.955 | O 38% |
| 72 | 4.65 to 4.79 | 1.55 | 0.08 | 0.954 | O 45% |
| 73 | 4.70 to 4.82 | 1.50 | 0.13 | 0.953 | O 48% |
| 74 | 4.76 to 4.90 | 1.58 | 0.12 | 0.952 | O 50% |
| 75 | 4.85 to 4.96 | 1.63 | 0.18 | 0.950 | O 53% |
| 76 | 4.90 to 5.02 | 1.62 | 0.14 | 0.949 | O 54% |
| 77 | 4.95 to 5.08 | 1.61 | 0.15 | 0.948 | O 52% |
| 78 | 5.00 to 5.16 | 1.70 | 0.15 | 0.947 | O 57% |
| 79 | 5.08 to 5.20 | 1.74 | 0.14 | 0.946 | O 61% |
| 80 | 5.14 to 5.27 | 1.78 | 0.14 | 0.944 | O 64% |
| 81 | 5.23 to 5.35 | 1.86 | 0.09 | 0.942 | O 69% |
| 82 | 5.31 to 5.41 | 1.90 | 0.10 | 0.941 | O 71% |
| 83 | 5.38 to 5.48 | 1.89 | 0.11 | 0.940 | O 71% |
| 84 | 5.43 to 5.54 | 1.87 | 0.10 | 0.938 | O 76% |
| 85 | 5.50 to 5.61 | 1.84 | 0.10 | 0.937 | O 75% |
| 86 | 5.54 to 5.66 | 1.86 | 0.07 | 0.935 | O 81% |
| 87 | 5.63 to 5.75 | 1.83 | 0.08 | 0.934 | O 84% |
| 88 | 5.72 to 5.83 | 1.85 | 0.08 | 0.932 | O 86% |
| 89 | 5.77 to 5.89 | 1.82 | 0.10 | 0.930 | O 85% |
| 90 | 5.84 to 5.95 | 1.78 | 0.10 | 0.929 | O 85% |
| 91 | 5.91 to 6.03 | 1.78 | 0.09 | 0.927 | O 88% |
| 92 | 5.95 to 6.07 | 1.81 | 0.08 | 0.926 | O 88% |
| 93 | 6.05 to 6.17 | 1.76 | 0.06 | 0.924 | O 89% |
| 94 | 6.10 to 6.22 | 1.74 | 0.05 | 0.923 | O 90% |
| 95 | 6.16 to 6.26 | 1.74 | 0.05 | 0.922 | O 90% |
| 96 | 6.21 to 6.33 | 1.73 | 0.07 | 0.920 | O 91% |
| 97 | 6.27 to 6.38 | 1.70 | 0.06 | 0.919 | O 91% |
| 98 | 6.32 to 6.44 | 1.74 | 0.08 | 0.918 | O 92% |
| 99 | 6.37 to 6.51 | 1.70 | 0.06 | 0.916 | O 91% |
| 100 | 6.44 to 6.58 | 1.69 | 0.07 | 0.915 | O 91% |
| 101 | 6.49 to 6.63 | 1.70 | 0.07 | 0.913 | O 91% |
| 102 | 6.52 to 6.68 | 1.70 | 0.05 | 0.911 | O 91% |
| 103 | 6.62 to 6.75 | 1.66 | 0.04 | 0.910 | O 90% |
| 104 | 6.69 to 6.79 | 1.62 | 0.06 | 0.909 | O 90% |
| 105 | 6.74 to 6.90 | 1.63 | 0.05 | 0.907 | O 89% |
| 106 | 6.83 to 6.97 | 1.64 | 0.07 | 0.904 | O 91% |
| 107 | 6.91 to 7.07 | 1.58 | 0.04 | 0.902 | O 91% |
| 108 | 6.96 to 7.23 | 1.47 | 0.07 | 0.899 | O 92% |
| 109 | 10.69 to 10.80 | 0.56 | 0.01 | 0.787 | O 91% |
| 110 | 10.77 to 10.90 | 0.58 | 0.02 | 0.783 | O 91% |
| 111 | 11.03 to 11.12 | 0.49 | 0.02 | 0.775 | O 89% |
| 112 | 11.09 to 11.24 | 0.60 | 0.02 | 0.771 | O 91% |
| 113 | 11.21 to 11.32 | 0.58 | 0.02 | 0.768 | O 90% |
| 114 | 11.32 to 11.40 | 0.56 | 0.02 | 0.765 | O 90% |
| 115 | 11.42 to 11.49 | 0.54 | 0.02 | 0.761 | O 91% |
| 116 | 11.50 to 11.59 | 0.53 | 0.02 | 0.758 | O 91% |
| 117 | 11.57 to 11.64 | 0.51 | 0.03 | 0.756 | O 91% |
| 118 | 11.62 to 11.71 | 0.51 | 0.03 | 0.754 | O 91% |
| 119 | 11.65 to 11.74 | 0.54 | 0.03 | 0.753 | O 91% |
| 120 | 11.70 to 11.81 | 0.46 | 0.03 | 0.750 | O 91% |
| 121 | 11.76 to 11.86 | 0.52 | 0.04 | 0.749 | O 91% |
| 122 | 11.84 to 11.91 | 0.50 | 0.03 | 0.747 | O 91% |
| 123 | 11.90 to 11.96 | 0.51 | 0.03 | 0.745 | O 91% |
| 124 | 11.96 to 12.05 | 0.48 | 0.03 | 0.742 | O 91% |
| 125 | 12.00 to 12.10 | 0.49 | 0.03 | 0.740 | O 91% |
| 126 | 12.08 to 12.16 | 0.48 | 0.02 | 0.738 | O 91% |
| 127 | 12.13 to 12.23 | 0.51 | 0.02 | 0.736 | O 91% |
| 128 | 12.18 to 12.30 | 0.49 | 0.04 | 0.734 | O 92% |
| 129 | 12.23 to 12.36 | 0.48 | 0.03 | 0.732 | O 92% |
| 130 | 12.32 to 12.41 | 0.49 | 0.05 | 0.729 | O 92% |
| 131 | 12.38 to 12.52 | 0.45 | 0.04 | 0.726 | O 92% |
| 132 | 12.51 to 12.61 | 0.40 | 0.04 | 0.722 | O 91% |
| 133 | 13.26 to 13.52 | 0.36 | 0.03 | 0.690 | O 77% |
| 134 | 13.48 to 13.62 | 0.37 | 0.02 | 0.686 | O 78% |
| 135 | 13.57 to 13.66 | 0.38 | 0.03 | 0.683 | O 79% |
| 136 | 13.61 to 13.72 | 0.38 | 0.02 | 0.682 | O 79% |
| 137 | 13.68 to 13.83 | 0.39 | 0.02 | 0.679 | O 79% |
| 138 | 13.73 to 13.85 | 0.39 | 0.02 | 0.677 | O 80% |
| 139 | 13.79 to 13.92 | 0.39 | 0.02 | 0.675 | O 80% |
| 140 | 13.83 to 14.01 | 0.39 | 0.01 | 0.672 | O 80% |
| 141 | 13.88 to 14.09 | 0.40 | 0.01 | 0.670 | O 81% |
| 142 | 13.98 to 14.20 | 0.41 | 0.01 | 0.667 | O 81% |
| 143 | 14.05 to 14.30 | 0.43 | 0.01 | 0.663 | O 81% |
| 144 | 14.15 to 14.43 | 0.43 | 0.02 | 0.660 | O 82% |
| 145 | 21.38 to 21.64 | 0.46 | 0.03 | 0.404 | O 80% |
| 146 | 21.60 to 21.76 | 0.44 | 0.03 | 0.399 | O 81% |
| 147 | 21.76 to 21.92 | 0.41 | 0.03 | 0.395 | O 81% |
| 148 | 21.85 to 22.03 | 0.45 | 0.02 | 0.392 | O 81% |
| 149 | 22.02 to 22.15 | 0.41 | 0.04 | 0.388 | O 81% |
| 150 | 22.16 to 22.27 | 0.36 | 0.03 | 0.383 | O 81% |
| 151 | 22.23 to 22.34 | 0.34 | 0.04 | 0.381 | O 81% |
| 152 | 22.28 to 22.41 | 0.30 | 0.07 | 0.379 | O 81% |
| 153 | 22.33 to 22.51 | 0.24 | 0.04 | 0.376 | O 81% |
| 154 | 22.48 to 22.57 | 0.26 | 0.04 | 0.374 | O 81% |
| 155 | 22.55 to 22.64 | 0.26 | 0.03 | 0.371 | O 81% |
| 156 | 22.61 to 22.71 | 0.26 | 0.03 | 0.369 | O 81% |
| 157 | 22.67 to 22.77 | 0.26 | 0.03 | 0.368 | O 81% |
| 158 | 22.75 to 22.86 | 0.24 | 0.03 | 0.365 | O 81% |
| 159 | 22.84 to 22.95 | 0.25 | 0.04 | 0.363 | O 81% |
| 160 | 22.89 to 23.04 | 0.27 | 0.03 | 0.361 | O 81% |
| 161 | 22.96 to 23.15 | 0.28 | 0.03 | 0.358 | O 82% |
| 162 | 23.06 to 23.23 | 0.23 | 0.04 | 0.355 | O 82% |
| 163 | 23.19 to 23.38 | 0.25 | 0.03 | 0.352 | O 82% |
| 164 | 23.28 to 23.50 | 0.26 | 0.03 | 0.349 | O 82% |
| 165 | 23.38 to 23.63 | 0.26 | 0.03 | 0.346 | O 83% |
| 166 | 23.44 to 23.74 | 0.24 | 0.04 | 0.342 | O 83% |
| 167 | 23.54 to 23.85 | 0.25 | 0.04 | 0.340 | O 83% |
| 168 | 23.65 to 24.07 | 0.28 | 0.03 | 0.336 | O 83% |
| 169 | 24.13 to 24.33 | 0.24 | 0.02 | 0.325 | O 88% |
| 170 | 24.25 to 24.36 | 0.24 | 0.02 | 0.323 | O 88% |
| 171 | 24.34 to 24.42 | 0.23 | 0.02 | 0.321 | O 88% |
| 172 | 24.39 to 24.48 | 0.22 | 0.02 | 0.319 | O 88% |
| 173 | 24.43 to 24.54 | 0.24 | 0.02 | 0.318 | O 88% |
| 174 | 24.50 to 24.62 | 0.25 | 0.01 | 0.316 | O 88% |
| 175 | 24.55 to 24.70 | 0.22 | 0.02 | 0.314 | O 88% |
| 176 | 24.63 to 24.73 | 0.21 | 0.04 | 0.312 | O 88% |
| 177 | 24.70 to 24.86 | 0.18 | 0.02 | 0.310 | O 88% |
| 178 | 24.73 to 24.94 | 0.19 | 0.02 | 0.308 | O 88% |
| 179 | 24.91 to 25.07 | 0.17 | 0.02 | 0.304 | O 87% |
| 180 | 25.02 to 25.26 | 0.15 | 0.01 | 0.301 | O 87% |

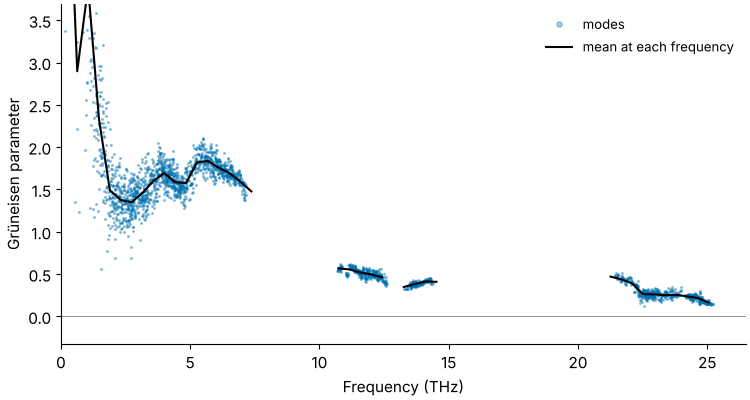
The volume Grüneisen parameters of 2,500 modes of ordering F3-89 picked at random from the mesh, of which 22 lie outside the plot. A positive one softens as the crystal swells. Modes with a negative one hold 0.0% of the heat capacity at 300 K.

#### Expansion to first order

Warming at a fixed cell builds up a thermal pressure, positive in compression, whose slope with temperature is Σ c·γᵢ/V over the modes, where c is a mode's heat capacity. Letting the cell yield turns that into α = S·Σ c·γ/V. At 300 K, Cv = 2.3771 k per atom and V = 16.303 Å³ per atom, so Cv/V = 2.0130 MPa/K.

| Direction | γ, weighted by heat capacity | Thermal pressure's slope (MPa/K) | α (10⁻⁶/K) |
| --- | --- | --- | --- |
| xx | 1.341 | 2.700 | 11.09 |
| yy | 1.385 | 2.789 | 12.91 |
| zz | 1.350 | 2.718 | 26.70 |
| yz | −0.380 | −0.764 | −47.82 |
| xz | −0.012 | −0.023 | 11.89 |
| xy | 0.021 | 0.041 | −27.57 |

The first three add up to a volume coefficient of 50.7×10⁻⁶/K, and the shears are engineering strains. The tensor's principal values are −8.5, 9.9, 49.3×10⁻⁶/K. Zero-point motion alone swells the static cell by 0.71% in volume. The heat capacity at constant pressure adds T·V·α·C·α, which is 0.0615 k per atom at 300 K.

| T (K) | γ = αBV/Cv | α along a (10⁻⁶/K) | along b | along c | α volume | Volume over the static one (%) | Cp (J/(K mol of atoms)) |
| --- | --- | --- | --- | --- | --- | --- | --- |
| 30 | 2.059 | 1.18 | 3.01 | 11.69 | 10.56 | 0.719 | 2.698 |
| 40 | 1.886 | 1.97 | 4.62 | 15.96 | 15.67 | 0.733 | 4.374 |
| 50 | 1.808 | 2.88 | 6.14 | 19.54 | 20.51 | 0.751 | 5.979 |
| 75 | 1.725 | 5.06 | 9.11 | 25.86 | 30.16 | 0.815 | 9.235 |
| 100 | 1.669 | 6.68 | 11.02 | 29.58 | 36.48 | 0.899 | 11.573 |
| 125 | 1.615 | 7.81 | 12.28 | 31.88 | 40.63 | 0.995 | 13.363 |
| 150 | 1.562 | 8.63 | 13.14 | 33.38 | 43.49 | 1.101 | 14.820 |
| 200 | 1.471 | 9.70 | 14.24 | 35.19 | 47.11 | 1.328 | 17.127 |
| 250 | 1.400 | 10.37 | 14.89 | 36.20 | 49.28 | 1.570 | 18.896 |
| 300 | 1.347 | 10.82 | 15.32 | 36.84 | 50.70 | 1.820 | 20.275 |
| 350 | 1.309 | 11.13 | 15.61 | 37.27 | 51.68 | 2.076 | 21.355 |
| 400 | 1.280 | 11.36 | 15.83 | 37.57 | 52.38 | 2.336 | 22.209 |
| 450 | 1.259 | 11.52 | 15.98 | 37.79 | 52.89 | 2.599 | 22.893 |
| 500 | 1.243 | 11.65 | 16.10 | 37.95 | 53.29 | 2.865 | 23.450 |
| 600 | 1.220 | 11.83 | 16.26 | 38.18 | 53.83 | 3.401 | 24.302 |

Under 30 K the mesh is too coarse for the few modes that count. By 700 K the strain from warming has passed 1.7% in the mean or 3% in one direction, and a theory of first order gives no value.

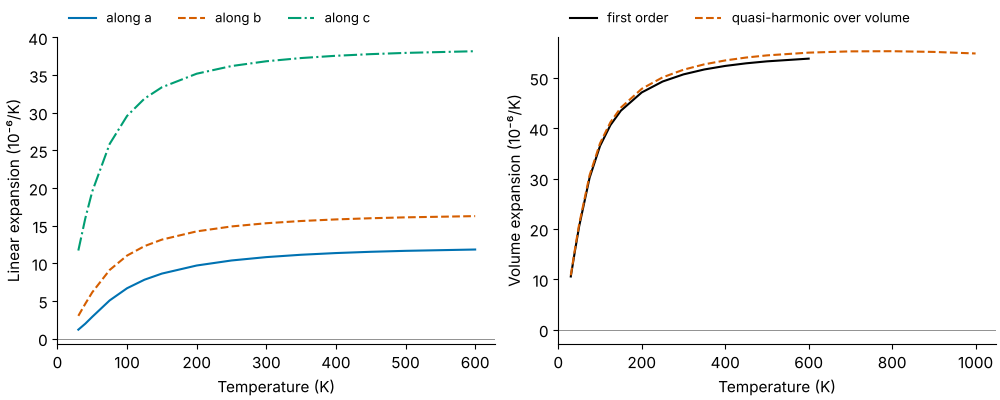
The coefficients of thermal expansion of ordering F3-89, along the conventional cell's axes to first order (left) and of its volume (right). The first-order curves end before the strain from warming passes 1.7% in the mean or 3% in one direction. The quasi-harmonic curve ends where its least free energy leaves the volumes in the fit, or at 1,000 K.

#### The quasi-harmonic approximation over volume

At each of these volumes the cell's shape and the atoms were relaxed in the static potential, and the phonons were calculated again. Energies are in meV per atom, the static one being measured from the static minimum.

| Change (%) | Volume (Å³/atom) | Static energy | Static pressure (GPa) | Lowest mode (THz) | Mean (THz) | Phonons' free energy at 0 K | 300 K | 600 K | 900 K | In the fit |
| --- | --- | --- | --- | --- | --- | --- | --- | --- | --- | --- |
| −3.5 | 15.733 | 3.61 | 2.116 | 0.19i | 9.765 | 60.58 | 19.79 | −85.44 | −227.70 | yes |
| −2.0 | 15.977 | 1.14 | 1.145 | 0.20i | 9.662 | 59.94 | 18.28 | −88.24 | −231.82 | yes |
| −1.0 | 16.140 | 0.28 | 0.550 | 0.22i | 9.592 | 59.51 | 17.09 | −90.45 | −235.10 | yes |
| 0.0 | 16.303 | 0.00 | 0.000 | 0.21i | 9.532 | 59.13 | 16.24 | −92.03 | −237.43 | yes |
| 1.0 | 16.466 | 0.27 | −0.516 | 0.24i | 9.468 | 58.74 | 15.14 | −94.11 | −240.50 | yes |
| 2.0 | 16.629 | 1.04 | −0.995 | 0.23i | 9.414 | 58.40 | 14.34 | −95.59 | −242.70 | yes |
| 3.5 | 16.874 | 3.06 | −1.629 | 0.27i | 9.331 | 57.88 | 12.88 | −98.31 | −246.69 | yes |
| 5.0 | 17.118 | 5.93 | −2.126 | 0.28i | 9.261 | 57.45 | 11.62 | −100.69 | −250.22 | yes |
| 7.0 | 17.445 | 10.82 | −2.684 | 0.27i | 9.182 | 56.96 | 10.20 | −103.39 | −254.24 | yes |
| 9.5 | 17.852 | 18.45 | −3.289 | 0.30i | 9.087 | 56.37 | 8.44 | −106.72 | −259.17 | yes |

Modes that are imaginary or under 0.1 THz are left out of the sums, and take their entropy with them. So the fit uses the longest run of volumes round the static one in which a real lowest mode keeps a third of its frequency, the share that is left out changes by under 0.05%, the cell relaxed, and the results lie on smooth curves.

The static energy is fitted by a third-order Birch–Murnaghan curve, which gives the calculated pressures within 0.06 GPa, and the phonons' free energy by a parabola, which misses it at 300 K by at most 0.085 meV per atom. Their sum F is least at the equilibrium volume. There B = V·∂²F/∂V², α = (∂s/∂V)/B with s the entropy, and Cp = Cv + T·V·B·α².

| T (K) | Volume (Å³/atom) | B (GPa) | α volume (10⁻⁶/K) | The same to first order | Cp (J/(K mol of atoms)) |
| --- | --- | --- | --- | --- | --- |
| 0 | 16.4115 | 52.2 | 0.0 | 0.0 | 0.000 |
| 50 | 16.4189 | 52.0 | 20.9 | 20.5 | 6.064 |
| 75 | 16.4295 | 51.8 | 30.7 | 30.2 | 9.317 |
| 100 | 16.4433 | 51.6 | 37.0 | 36.5 | 11.637 |
| 125 | 16.4597 | 51.3 | 41.2 | 40.6 | 13.409 |
| 150 | 16.4772 | 51.0 | 44.1 | 43.5 | 14.849 |
| 200 | 16.5153 | 50.3 | 47.8 | 47.1 | 17.124 |
| 250 | 16.5556 | 49.7 | 50.1 | 49.3 | 18.865 |
| 300 | 16.5980 | 49.1 | 51.6 | 50.7 | 20.216 |
| 350 | 16.6414 | 48.5 | 52.7 | 51.7 | 21.267 |
| 400 | 16.6854 | 47.9 | 53.5 | 52.4 | 22.090 |
| 450 | 16.7304 | 47.4 | 54.0 | 52.9 | 22.743 |
| 500 | 16.7760 | 46.8 | 54.5 | 53.3 | 23.267 |
| 600 | 16.8682 | 45.7 | 55.0 | 53.8 | 24.051 |
| 700 | 16.9615 | 44.7 | 55.3 | none | 24.605 |
| 800 | 17.0552 | 43.8 | 55.3 | none | 25.016 |
| 900 | 17.1501 | 43.0 | 55.2 | none | 25.334 |
| 1000 | 17.2444 | 42.2 | 54.8 | none | 25.586 |

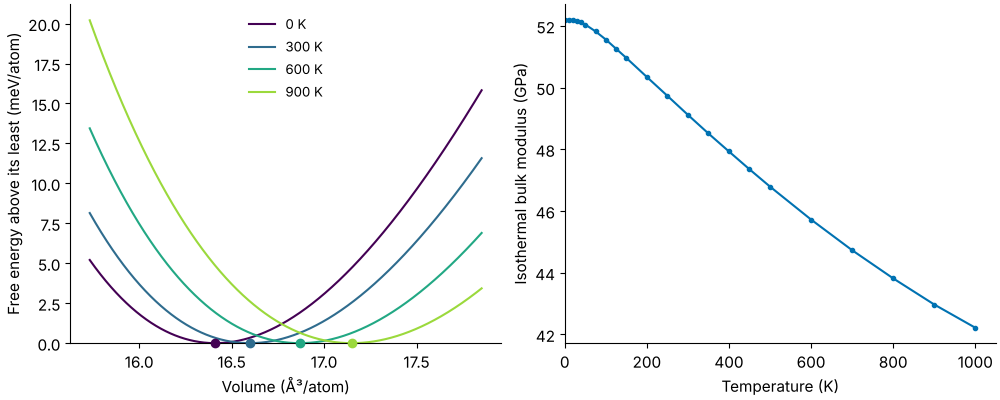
The fitted quasi-harmonic free energy of ordering F3-89 against volume, each curve measured from its own lowest value, with a dot on each minimum that lies inside the range (left). The bulk modulus is the curvature at the minimum (right).

#### Error bars

The first-order calculation was repeated with a supercell of 180 atoms, a mesh of 6×4×4 and strains of ±1.0%. Its lowest mode is 0.41i THz. At 300 K the two runs give the following.

| Run | α along a (10⁻⁶/K) | along b | along c | α volume | γ = αBV/Cv | Static B (GPa) | Cp (J/(K mol of atoms)) | Entropy (J/(K mol of atoms)) |
| --- | --- | --- | --- | --- | --- | --- | --- | --- |
| Main | 10.82 | 15.32 | 36.84 | 50.70 | 1.35 | 53.50 | 20.28 | 26.64 |
| Repeated | 12.84 | 17.22 | 35.58 | 52.26 | 1.38 | 53.34 | 20.30 | 26.74 |

The fit over volume was repeated without an outer volume.

| Fit | B (GPa) | α volume (10⁻⁶/K) |
| --- | --- | --- |
| All volumes | 49.12 | 51.63 |
| Without the smallest | 49.71 | 51.42 |
| Without the largest | 49.14 | 51.64 |

The potential was tested against r²SCAN+rVV10 in a cell of 60 atoms of ordering F3-89, at rest and with every atom moved at random by about 0.06 Å along each axis, one way and then the opposite way. The part of the forces that changes sign is harmonic, and the part that keeps its sign is anharmonic.

| Part | DFT's rms force (eV/Å) | The potential's over DFT's, by least squares | Rms miss |
| --- | --- | --- | --- |
| Harmonic | 1.5618 | 0.98 | 3% |
| Anharmonic | 0.5059 | 0.99 | 2% |

Scaling each set of constants to match DFT gives a further row. The expansion goes as the cubic constants over the square of the harmonic ones, γ as their plain ratio, B as the harmonic ones, and the entropy as −1.5R times their logarithm.

| Value | Source | Arithmetic | Change |
| --- | --- | --- | --- |
| Volume expansion, first order (10⁻⁶/K) | supercell, mesh and strain | 52.26 − 50.70 | 1.56 |
| Volume expansion, first order (10⁻⁶/K) | the two theories | 51.63 − 50.70 | 0.93 |
| Volume expansion, first order (10⁻⁶/K) | the potential against DFT | 50.70 × (0.98²/0.99 − 1) | −1.52 |
| Volume expansion, quasi-harmonic over volume (10⁻⁶/K) | the two theories | 50.70 − 51.63 | −0.93 |
| Volume expansion, quasi-harmonic over volume (10⁻⁶/K) | the fit's range | 51.42 − 51.63 | −0.21 |
| Volume expansion, quasi-harmonic over volume (10⁻⁶/K) | the potential against DFT | 51.63 × (0.98²/0.99 − 1) | −1.54 |
| Grüneisen parameter, αBV/Cv | supercell, mesh and strain | 1.38 − 1.35 | 0.03 |
| Grüneisen parameter, αBV/Cv | the two theories | 0.93 × 0.0266, which is BV/Cv in 10⁶ K | 0.02 |
| Grüneisen parameter, αBV/Cv | the potential against DFT | 1.35 × (0.98/0.99 − 1) | −0.01 |
| Cp (J/(K mol of atoms)) | supercell, mesh and strain | 20.30 − 20.28 | 0.02 |
| Cp (J/(K mol of atoms)) | the expansion's bar | 2 × 2.37/67.64 × 0.51, which is Cp − Cv; 67.64 is the sum of the principal expansions without their signs | 0.04 |
| Vibrational entropy (J/(K mol of atoms)) | supercell, mesh and strain | 26.74 − 26.64 | 0.10 |
| Vibrational entropy (J/(K mol of atoms)) | the potential against DFT | 1.5R × ln 0.98 | −0.25 |
| Static bulk modulus (GPa) | supercell, mesh and strain | 53.34 − 53.50 | −0.16 |
| Static bulk modulus (GPa) | the potential against DFT | 53.50 × (1/0.98 − 1) | 1.09 |
| Bulk modulus, quasi-harmonic over volume (GPa) | the fit's range | 49.71 − 49.12 | 0.59 |
| Bulk modulus, quasi-harmonic over volume (GPa) | the potential against DFT | 49.12 × (1/0.98 − 1) | 1.00 |

A value's bar is the root of the sum of the squares of its changes, and at least one in the last place that is printed.

### Ordering F3-376

The ordering (P1, 60 atoms) was taken from DFT and relaxed again in the learned potential, since phonons need a structure at rest in the forces that are used. Its volume went from 16.393 to 16.298 Å³ per atom, a change of −0.6%, and the furthest that an atom moved within the cell was 0.048 Å. The conventional cell is then a = 8.835, b = 10.635 and c = 10.911 Å, with α = 105.3°, β = 92.6° and γ = 97.2°.

The force constants come from moving each of the 60 atoms of the primitive cell by ±0.02 Å along three axes, in a supercell of 420 atoms whose shortest repeat is 19.6 Å. On a mesh of 8×6×6 wave vectors, which avoids Γ, the frequencies reach 25.26 THz and average 9.52 THz. As interpolated, the lowest is imaginary, at 0.13i THz, and the 0.01% of the modes that are imaginary or under 0.1 THz are left out of every sum.

The softest interpolated modes were calculated again in supercells that hold their wave vectors, which are given in the conventional cell's reciprocal axes.

| q | Atoms in the supercell | Lowest mode as interpolated (THz) | Calculated directly (THz) |
| --- | --- | --- | --- |
| (−1/19, −2/19, −2/19) | 1140 | 0.11i | 0.32 |
| (1/2, 0, 1/2) | 120 | 0.15i | 0.53 |

The mesh's modes are spread as follows, per atom of the crystal. Each mode is divided among the elements by their shares of its kinetic energy.

| Frequency (THz) | All | O | Se | Sr | Pb | Ba |
| --- | --- | --- | --- | --- | --- | --- |
| 0.00 to 0.84 | 0.0166 | 0.0031 | 0.0047 | 0.0017 | 0.0033 | 0.0038 |
| 0.84 to 1.68 | 0.1462 | 0.0261 | 0.0279 | 0.0122 | 0.0540 | 0.0260 |
| 1.68 to 2.53 | 0.2536 | 0.0512 | 0.0652 | 0.0302 | 0.0282 | 0.0788 |
| 2.53 to 3.37 | 0.3152 | 0.0699 | 0.1018 | 0.0480 | 0.0066 | 0.0888 |
| 3.37 to 4.21 | 0.3017 | 0.0847 | 0.1148 | 0.0438 | 0.0031 | 0.0553 |
| 4.21 to 5.05 | 0.2516 | 0.1056 | 0.0774 | 0.0359 | 0.0024 | 0.0303 |
| 5.05 to 5.90 | 0.2168 | 0.1634 | 0.0248 | 0.0179 | 0.0014 | 0.0093 |
| 5.90 to 6.74 | 0.2359 | 0.2133 | 0.0099 | 0.0069 | 0.0005 | 0.0052 |
| 6.74 to 7.58 | 0.0623 | 0.0566 | 0.0018 | 0.0023 | 0.0002 | 0.0014 |
| 10.11 to 10.95 | 0.0249 | 0.0225 | 0.0023 | 0.0000 | 0.0000 | 0.0000 |
| 10.95 to 11.79 | 0.1767 | 0.1603 | 0.0159 | 0.0002 | 0.0001 | 0.0002 |
| 11.79 to 12.63 | 0.1979 | 0.1810 | 0.0162 | 0.0003 | 0.0001 | 0.0003 |
| 12.63 to 13.47 | 0.0138 | 0.0108 | 0.0030 | 0.0000 | 0.0000 | 0.0000 |
| 13.47 to 14.32 | 0.1858 | 0.1487 | 0.0364 | 0.0003 | 0.0001 | 0.0003 |
| 14.32 to 15.16 | 0.0009 | 0.0008 | 0.0001 | 0.0000 | 0.0000 | 0.0000 |
| 21.05 to 21.90 | 0.0358 | 0.0288 | 0.0069 | 0.0000 | 0.0000 | 0.0000 |
| 21.90 to 22.74 | 0.1762 | 0.1426 | 0.0334 | 0.0000 | 0.0000 | 0.0000 |
| 22.74 to 23.58 | 0.1449 | 0.1185 | 0.0262 | 0.0000 | 0.0000 | 0.0000 |
| 23.58 to 24.42 | 0.1078 | 0.0930 | 0.0147 | 0.0000 | 0.0000 | 0.0000 |
| 24.42 to 25.27 | 0.1354 | 0.1189 | 0.0164 | 0.0000 | 0.0000 | 0.0000 |

#### Heat capacity and entropy

With x = hν/kT, a mode adds k·x²eˣ/(eˣ − 1)² to the heat capacity, k[x/(eˣ − 1) − ln(1 − e⁻ˣ)] to the entropy, and hν/2 + kT ln(1 − e⁻ˣ) to the free energy. These are averaged over the mesh, and given per atom. The mean square frequency is 151.34 THz², which corresponds to a Debye temperature of (h/k)·√(5⟨ν²⟩/3) = 762 K.

| T (K) | Free energy (meV) | Energy (meV) | Entropy (k) | Cv (k) | Cv (J/(g K)) |
| --- | --- | --- | --- | --- | --- |
| 0 | 59.04 | 59.04 | 0.0000 | 0.0000 | 0.0000 |
| 30 | 58.94 | 59.31 | 0.1440 | 0.3260 | 0.0522 |
| 40 | 58.76 | 59.68 | 0.2656 | 0.5292 | 0.0848 |
| 50 | 58.48 | 60.22 | 0.4048 | 0.7224 | 0.1158 |
| 75 | 57.21 | 62.22 | 0.7757 | 1.1103 | 0.1780 |
| 100 | 55.14 | 64.92 | 1.1348 | 1.3852 | 0.2220 |
| 125 | 52.34 | 68.14 | 1.4673 | 1.5936 | 0.2554 |
| 150 | 48.84 | 71.76 | 1.7731 | 1.7618 | 0.2824 |
| 200 | 40.00 | 79.95 | 2.3180 | 2.0256 | 0.3247 |
| 250 | 28.97 | 89.12 | 2.7924 | 2.2252 | 0.3566 |
| 300 | 16.01 | 99.06 | 3.2123 | 2.3780 | 0.3812 |
| 350 | 1.35 | 109.57 | 3.5880 | 2.4951 | 0.3999 |
| 400 | −14.85 | 120.52 | 3.9273 | 2.5851 | 0.4143 |
| 450 | −32.45 | 131.81 | 4.2360 | 2.6548 | 0.4255 |
| 500 | −51.32 | 143.37 | 4.5187 | 2.7094 | 0.4343 |
| 600 | −92.47 | 167.08 | 5.0200 | 2.7872 | 0.4467 |
| 700 | −137.65 | 191.33 | 5.4538 | 2.8384 | 0.4549 |
| 800 | −186.32 | 215.95 | 5.8352 | 2.8735 | 0.4606 |
| 900 | −238.09 | 240.83 | 6.1752 | 2.8984 | 0.4646 |
| 1000 | −292.65 | 265.89 | 6.4816 | 2.9168 | 0.4675 |

#### Stiffness

The cell was strained by ±0.6% in each of the six Voigt directions, with shears as engineering strains, and its atoms were relaxed each time. x, y and z are the Cartesian axes in which the conventional cell's unit vectors are a = (1.000, −0.001, 0.001), b = (−0.124, 0.992, 0.001), c = (−0.047, −0.272, 0.961). Stresses are in GPa, and positive in tension.

| Strain | xx | yy | zz | yz | xz | xy | Energy (meV/atom) | Largest shift (Å) |
| --- | --- | --- | --- | --- | --- | --- | --- | --- |
| +xx | 0.444 | 0.195 | 0.283 | −0.022 | −0.009 | −0.014 | 0.137 | 0.025 |
| −xx | −0.464 | −0.204 | −0.295 | 0.028 | 0.006 | 0.015 | 0.141 | 0.022 |
| +yy | 0.193 | 0.605 | 0.228 | −0.033 | −0.052 | −0.018 | 0.187 | 0.024 |
| −yy | −0.206 | −0.643 | −0.240 | 0.037 | 0.058 | 0.019 | 0.194 | 0.023 |
| +zz | 0.278 | 0.224 | 0.465 | 0.000 | −0.035 | 0.035 | 0.143 | 0.039 |
| −zz | −0.301 | −0.245 | −0.461 | −0.003 | 0.030 | −0.038 | 0.142 | 0.060 |
| +yz | −0.026 | −0.034 | 0.002 | 0.104 | 0.019 | −0.045 | 0.032 | 0.023 |
| −yz | 0.023 | 0.034 | −0.001 | −0.101 | −0.018 | 0.043 | 0.031 | 0.024 |
| +xz | −0.011 | −0.057 | −0.035 | 0.019 | 0.220 | 0.020 | 0.068 | 0.016 |
| −xz | 0.004 | 0.053 | 0.031 | −0.018 | −0.220 | −0.019 | 0.067 | 0.014 |
| +xy | −0.016 | −0.019 | 0.039 | −0.045 | 0.019 | 0.106 | 0.033 | 0.027 |
| −xy | 0.013 | 0.018 | −0.036 | 0.042 | −0.020 | −0.109 | 0.034 | 0.024 |

Each column of the stiffness is the difference between two such stresses over 0.012. So C₁₁ = (0.444 − (−0.464))/0.012 = 75.7 GPa. Making the matrix symmetric and giving it the relaxed structure's symmetry changes no entry by more than 0.1 GPa.

| C (GPa) | xx | yy | zz | yz | xz | xy |
| --- | --- | --- | --- | --- | --- | --- |
| xx | 75.7 | 33.3 | 48.2 | −4.2 | −1.2 | −2.4 |
| yy | 33.3 | 103.9 | 39.1 | −5.7 | −9.2 | −3.1 |
| zz | 48.2 | 39.1 | 77.2 | 0.2 | −5.5 | 6.2 |
| yz | −4.2 | −5.7 | 0.2 | 17.1 | 3.1 | −7.3 |
| xz | −1.2 | −9.2 | −5.5 | 3.1 | 36.7 | 3.3 |
| xy | −2.4 | −3.1 | 6.2 | −7.3 | 3.3 | 17.9 |

Its least eigenvalue is 6.7 GPa, so it resists every strain. Its inverse is the compliance S, and one over the sum of S's upper left nine entries is the static bulk modulus under even pressure, 53.8 GPa.

#### Grüneisen parameters

The force constants were calculated again in each of the twelve strained cells. A mode with eigenvector e and angular frequency ω then has γᵢ = −⟨e|∂D/∂εᵢ|e⟩/(2ω²) = −∂ln ω/∂εᵢ, where D is the dynamical matrix, and its volume parameter is the mean of γ along x, y and z. The optical modes at Γ are these. Modes within 0.005 THz share their mean. No separate long-range electric term is added to the phonons, so the splitting of longitudinal from transverse optical modes is missing at Γ and rough near it.

| Mode | THz | Mostly | γ xx | γ yy | γ zz | γ volume |
| --- | --- | --- | --- | --- | --- | --- |
| 4 | 1.13 | Pb 71% | 7.24 | 4.69 | 3.45 | 5.13 |
| 5 | 1.28 | Se 35% | 7.69 | 2.60 | −5.34 | 1.65 |
| 6 | 1.33 | Pb 45% | 9.41 | 8.48 | −1.07 | 5.61 |
| 7 | 1.39 | Pb 61% | 0.48 | 3.05 | 4.04 | 2.52 |
| 8 | 1.50 | Pb 55% | 1.56 | 2.65 | 0.32 | 1.51 |
| 9 | 1.54 | O 27% | 2.20 | 4.31 | −0.31 | 2.07 |
| 10 | 1.69 | Pb 26% | 3.39 | −0.98 | 2.19 | 1.53 |
| 11 | 1.73 | Pb 54% | 2.66 | 4.07 | 0.49 | 2.41 |
| 12 | 1.77 | Ba 34% | 0.84 | 1.14 | 2.07 | 1.35 |
| 13 | 1.78 | Ba 31% | 1.87 | −0.39 | 1.14 | 0.87 |
| 14 | 1.93 | Se 32% | 2.64 | 1.84 | 0.43 | 1.64 |
| 15 | 1.94 | Se 26% | 0.87 | 1.76 | 0.52 | 1.05 |
| 16 | 2.01 | Pb 28% | 1.89 | 2.09 | 1.04 | 1.68 |
| 17 | 2.11 | Se 27% | 0.78 | 2.46 | 2.98 | 2.07 |
| 18 | 2.19 | Se 29% | 2.15 | 1.31 | 1.02 | 1.49 |
| 19 | 2.21 | Ba 42% | 1.33 | 0.85 | 1.85 | 1.34 |
| 20 | 2.25 | Ba 39% | 2.11 | 1.35 | 0.90 | 1.45 |
| 21 | 2.29 | Ba 37% | 1.12 | 0.70 | 1.76 | 1.19 |
| 22 | 2.38 | Se 35% | 1.12 | 1.56 | 2.20 | 1.63 |
| 23 | 2.42 | Ba 40% | 1.30 | 1.99 | 1.76 | 1.68 |
| 24 | 2.50 | Ba 42% | 1.08 | 1.43 | 1.85 | 1.45 |
| 25 | 2.53 | Ba 49% | 1.19 | 0.95 | 0.70 | 0.95 |
| 26 | 2.55 | Ba 38% | 1.72 | 1.61 | 1.26 | 1.53 |
| 27 | 2.58 | Ba 43% | 1.87 | 1.29 | 2.10 | 1.75 |
| 28 | 2.65 | Sr 26% | 1.23 | 1.85 | 1.30 | 1.46 |
| 29 | 2.71 | Se 36% | 0.98 | 1.79 | 1.38 | 1.39 |
| 30 | 2.74 | Se 34% | 1.22 | 1.47 | 1.90 | 1.53 |
| 31 | 2.76 | Ba 30% | 2.56 | 1.12 | 0.35 | 1.34 |
| 32 | 2.81 | Se 35% | 1.55 | 2.67 | 0.94 | 1.72 |
| 33 | 2.86 | Se 35% | 1.89 | 1.62 | 1.49 | 1.66 |
| 34 | 2.89 | Ba 37% | 1.71 | 0.73 | 1.29 | 1.24 |
| 35 | 2.95 | Se 39% | 1.41 | 1.96 | 1.37 | 1.58 |
| 36 | 2.97 | Se 30% | 1.44 | 1.23 | 1.91 | 1.52 |
| 37 | 3.03 | Se 31% | 1.50 | 1.59 | 0.62 | 1.24 |
| 38 | 3.07 | Se 28% | 1.21 | 1.94 | 0.78 | 1.31 |
| 39 | 3.11 | Se 38% | 1.96 | 1.33 | 0.85 | 1.38 |
| 40 | 3.15 | Se 37% | 1.51 | 1.29 | 1.81 | 1.54 |
| 41 | 3.23 | Ba 41% | 0.83 | 1.72 | 1.39 | 1.32 |
| 42 | 3.27 | Se 46% | 0.62 | 2.30 | 1.15 | 1.36 |
| 43 | 3.31 | Se 36% | 1.25 | 2.51 | 1.74 | 1.84 |
| 44 | 3.41 | Se 32% | 1.54 | 1.49 | 1.47 | 1.50 |
| 45 | 3.45 | Se 44% | 1.36 | 1.92 | 1.50 | 1.59 |
| 46 | 3.47 | Se 40% | 1.44 | 1.81 | 2.24 | 1.83 |
| 47 | 3.52 | O 33% | 2.00 | 2.80 | 1.90 | 2.23 |
| 48 | 3.56 | Se 36% | 1.29 | 1.30 | 1.96 | 1.52 |
| 49 | 3.61 | Se 36% | 1.21 | 2.56 | 1.17 | 1.65 |
| 50 | 3.65 | Se 40% | 2.00 | 2.29 | 1.01 | 1.77 |
| 51 | 3.69 | Se 34% | 1.49 | 2.98 | 1.42 | 1.96 |
| 52 | 3.72 | Se 33% | 2.18 | 1.46 | 2.09 | 1.91 |
| 53 | 3.74 | Se 28% | 1.37 | 1.84 | 1.49 | 1.57 |
| 54 | 3.78 | Se 40% | 1.64 | 2.23 | 1.93 | 1.93 |
| 55 | 3.82 | Se 32% | 0.92 | 2.49 | 1.24 | 1.55 |
| 56 | 3.85 | Se 35% | 1.52 | 2.04 | 1.54 | 1.70 |
| 57 | 3.92 | Se 42% | 1.58 | 2.36 | 2.04 | 1.99 |
| 58 | 4.01 | Se 39% | 1.72 | 1.85 | 1.97 | 1.85 |
| 59 | 4.10 | Se 46% | 1.37 | 2.61 | 2.19 | 2.05 |
| 60 | 4.10 | Se 36% | 1.90 | 1.68 | 1.39 | 1.66 |
| 61 | 4.12 | Se 40% | 1.67 | 1.45 | 2.08 | 1.74 |
| 62 | 4.16 | Se 39% | 1.89 | 1.01 | 2.60 | 1.84 |
| 63 | 4.19 | Se 45% | 1.88 | 1.64 | 1.49 | 1.67 |
| 64 | 4.27 | Se 43% | 1.71 | 1.48 | 1.63 | 1.61 |
| 65 | 4.35 | Se 48% | 1.53 | 1.72 | 1.70 | 1.65 |
| 66 | 4.36 | Se 44% | 1.66 | 1.42 | 1.52 | 1.54 |
| 67 | 4.44 | O 36% | 1.70 | 1.78 | 2.27 | 1.92 |
| 68 | 4.46 | Se 42% | 2.15 | 0.65 | 1.75 | 1.51 |
| 69 | 4.55 | O 40% | 1.71 | 0.62 | 1.41 | 1.25 |
| 70 | 4.59 | Se 36% | 1.74 | 0.87 | 1.86 | 1.49 |
| 71 | 4.61 | O 45% | 1.60 | 1.64 | 1.18 | 1.47 |
| 72 | 4.66 | Se 34% | 1.77 | 0.82 | 1.67 | 1.42 |
| 73 | 4.72 | O 53% | 1.83 | 0.99 | 1.95 | 1.59 |
| 74 | 4.77 | O 54% | 1.80 | 2.18 | 2.05 | 2.01 |
| 75 | 4.85 | O 57% | 1.36 | 1.45 | 1.81 | 1.54 |
| 76 | 4.96 | O 52% | 1.04 | 2.32 | 1.68 | 1.68 |
| 77 | 5.08 | O 75% | 1.67 | 1.88 | 2.22 | 1.92 |
| 78 | 5.09 | O 72% | 1.65 | 2.11 | 1.82 | 1.86 |
| 79 | 5.09 | O 55% | 1.65 | 2.11 | 1.82 | 1.86 |
| 80 | 5.23 | O 82% | 2.01 | 1.63 | 1.43 | 1.69 |
| 81 | 5.28 | O 81% | 1.73 | 1.27 | 1.56 | 1.52 |
| 82 | 5.30 | O 72% | 1.62 | 2.26 | 1.20 | 1.69 |
| 83 | 5.37 | O 80% | 2.03 | 1.57 | 2.20 | 1.93 |
| 84 | 5.42 | O 75% | 1.77 | 1.95 | 1.48 | 1.73 |
| 85 | 5.46 | O 73% | 1.42 | 2.20 | 1.29 | 1.64 |
| 86 | 5.56 | O 75% | 1.98 | 1.89 | 1.46 | 1.78 |
| 87 | 5.63 | O 87% | 1.84 | 1.20 | 2.37 | 1.81 |
| 88 | 5.69 | O 82% | 2.16 | 1.88 | 2.06 | 2.04 |
| 89 | 5.75 | O 84% | 2.17 | 2.26 | 1.24 | 1.89 |
| 90 | 5.84 | O 88% | 1.96 | 1.67 | 1.36 | 1.66 |
| 91 | 5.92 | O 89% | 2.16 | 1.93 | 1.99 | 2.03 |
| 92 | 6.02 | O 82% | 1.79 | 2.20 | 1.50 | 1.83 |
| 93 | 6.06 | O 87% | 1.75 | 1.54 | 1.88 | 1.72 |
| 94 | 6.12 | O 91% | 1.93 | 1.60 | 1.57 | 1.70 |
| 95 | 6.15 | O 94% | 2.03 | 1.75 | 1.47 | 1.75 |
| 96 | 6.19 | O 92% | 2.18 | 1.54 | 1.62 | 1.78 |
| 97 | 6.24 | O 93% | 2.18 | 2.15 | 1.55 | 1.96 |
| 98 | 6.27 | O 87% | 1.65 | 1.63 | 2.04 | 1.77 |
| 99 | 6.37 | O 93% | 1.67 | 1.93 | 1.69 | 1.76 |
| 100 | 6.44 | O 93% | 1.62 | 1.99 | 1.46 | 1.69 |
| 101 | 6.45 | O 91% | 1.95 | 1.37 | 1.40 | 1.58 |
| 102 | 6.51 | O 93% | 1.69 | 1.75 | 1.57 | 1.67 |
| 103 | 6.56 | O 91% | 1.80 | 1.50 | 1.57 | 1.62 |
| 104 | 6.65 | O 94% | 1.44 | 1.72 | 2.09 | 1.75 |
| 105 | 6.72 | O 92% | 1.46 | 1.31 | 1.60 | 1.46 |
| 106 | 6.78 | O 92% | 1.24 | 1.50 | 1.86 | 1.53 |
| 107 | 6.86 | O 90% | 1.43 | 1.34 | 1.38 | 1.38 |
| 108 | 6.95 | O 94% | 0.94 | 1.29 | 2.30 | 1.51 |
| 109 | 10.76 | O 90% | 0.46 | 0.52 | 0.45 | 0.48 |
| 110 | 11.02 | O 91% | 0.77 | 0.70 | 0.49 | 0.65 |
| 111 | 11.04 | O 89% | 0.25 | 0.59 | 0.70 | 0.51 |
| 112 | 11.26 | O 90% | 0.46 | 0.54 | 0.49 | 0.50 |
| 113 | 11.27 | O 90% | 0.46 | 0.54 | 0.49 | 0.50 |
| 114 | 11.36 | O 90% | 0.28 | 0.50 | 0.42 | 0.40 |
| 115 | 11.42 | O 90% | 0.38 | 0.75 | 0.39 | 0.50 |
| 116 | 11.51 | O 91% | 0.65 | 0.55 | 0.57 | 0.59 |
| 117 | 11.60 | O 91% | 0.46 | 0.45 | 0.53 | 0.48 |
| 118 | 11.62 | O 91% | 0.50 | 0.61 | 0.39 | 0.50 |
| 119 | 11.70 | O 92% | 0.49 | 0.51 | 0.35 | 0.45 |
| 120 | 11.74 | O 91% | 0.45 | 0.52 | 0.50 | 0.49 |
| 121 | 11.80 | O 91% | 0.50 | 0.55 | 0.56 | 0.54 |
| 122 | 11.85 | O 92% | 0.52 | 0.64 | 0.44 | 0.53 |
| 123 | 11.89 | O 92% | 0.53 | 0.53 | 0.59 | 0.55 |
| 124 | 11.92 | O 91% | 0.42 | 0.36 | 0.53 | 0.43 |
| 125 | 11.98 | O 92% | 0.42 | 0.63 | 0.29 | 0.45 |
| 126 | 12.08 | O 91% | 0.47 | 0.56 | 0.56 | 0.53 |
| 127 | 12.15 | O 92% | 0.52 | 0.74 | 0.31 | 0.53 |
| 128 | 12.17 | O 91% | 0.41 | 0.53 | 0.33 | 0.42 |
| 129 | 12.28 | O 91% | 0.36 | 0.54 | 0.59 | 0.50 |
| 130 | 12.30 | O 92% | 0.50 | 0.49 | 0.46 | 0.48 |
| 131 | 12.39 | O 92% | 0.40 | 0.38 | 0.68 | 0.49 |
| 132 | 12.52 | O 91% | 0.22 | 0.39 | 0.28 | 0.29 |
| 133 | 13.26 | O 75% | 0.36 | 0.40 | 0.31 | 0.36 |
| 134 | 13.57 | O 79% | 0.43 | 0.42 | 0.35 | 0.40 |
| 135 | 13.65 | O 79% | 0.37 | 0.47 | 0.38 | 0.41 |
| 136 | 13.65 | O 79% | 0.37 | 0.47 | 0.38 | 0.41 |
| 137 | 13.71 | O 80% | 0.41 | 0.36 | 0.45 | 0.40 |
| 138 | 13.77 | O 79% | 0.47 | 0.42 | 0.46 | 0.45 |
| 139 | 13.80 | O 80% | 0.42 | 0.40 | 0.33 | 0.38 |
| 140 | 13.86 | O 80% | 0.34 | 0.35 | 0.44 | 0.37 |
| 141 | 13.87 | O 80% | 0.33 | 0.40 | 0.44 | 0.39 |
| 142 | 13.91 | O 80% | 0.37 | 0.35 | 0.32 | 0.35 |
| 143 | 14.05 | O 81% | 0.28 | 0.46 | 0.52 | 0.42 |
| 144 | 14.18 | O 83% | 0.52 | 0.52 | 0.39 | 0.48 |
| 145 | 21.43 | O 80% | 0.55 | 0.36 | 0.77 | 0.56 |
| 146 | 21.70 | O 81% | 0.48 | 0.37 | 0.72 | 0.52 |
| 147 | 21.93 | O 81% | 0.43 | 0.30 | 0.44 | 0.39 |
| 148 | 22.05 | O 81% | 0.46 | 0.31 | 0.35 | 0.37 |
| 149 | 22.09 | O 81% | 0.37 | 0.15 | 0.40 | 0.31 |
| 150 | 22.29 | O 81% | 0.35 | 0.29 | 0.38 | 0.34 |
| 151 | 22.32 | O 81% | 0.36 | 0.22 | 0.23 | 0.27 |
| 152 | 22.39 | O 81% | 0.23 | 0.22 | 0.31 | 0.25 |
| 153 | 22.48 | O 81% | 0.40 | 0.30 | 0.29 | 0.33 |
| 154 | 22.54 | O 81% | 0.28 | 0.16 | 0.40 | 0.28 |
| 155 | 22.58 | O 81% | 0.30 | 0.22 | 0.26 | 0.26 |
| 156 | 22.64 | O 81% | 0.23 | 0.19 | 0.31 | 0.24 |
| 157 | 22.68 | O 81% | 0.14 | 0.15 | 0.21 | 0.16 |
| 158 | 22.73 | O 81% | 0.13 | 0.21 | 0.21 | 0.18 |
| 159 | 22.82 | O 81% | 0.22 | 0.20 | 0.28 | 0.24 |
| 160 | 22.86 | O 81% | 0.30 | 0.26 | 0.33 | 0.30 |
| 161 | 22.94 | O 81% | 0.26 | 0.16 | 0.21 | 0.21 |
| 162 | 23.06 | O 82% | 0.29 | 0.30 | 0.28 | 0.29 |
| 163 | 23.22 | O 82% | 0.36 | 0.28 | 0.37 | 0.34 |
| 164 | 23.42 | O 82% | 0.33 | 0.27 | 0.28 | 0.29 |
| 165 | 23.43 | O 82% | 0.29 | 0.21 | 0.28 | 0.26 |
| 166 | 23.47 | O 83% | 0.25 | 0.23 | 0.25 | 0.24 |
| 167 | 23.57 | O 83% | 0.23 | 0.23 | 0.14 | 0.20 |
| 168 | 23.63 | O 83% | 0.29 | 0.31 | 0.30 | 0.30 |
| 169 | 24.14 | O 89% | 0.28 | 0.28 | 0.26 | 0.28 |
| 170 | 24.34 | O 88% | 0.23 | 0.25 | 0.18 | 0.22 |
| 171 | 24.38 | O 88% | 0.28 | 0.29 | 0.37 | 0.31 |
| 172 | 24.41 | O 89% | 0.18 | 0.30 | 0.22 | 0.23 |
| 173 | 24.44 | O 88% | 0.23 | 0.28 | 0.28 | 0.27 |
| 174 | 24.51 | O 89% | 0.18 | 0.29 | 0.19 | 0.22 |
| 175 | 24.54 | O 88% | 0.18 | 0.29 | 0.23 | 0.23 |
| 176 | 24.55 | O 88% | 0.24 | 0.30 | 0.18 | 0.24 |
| 177 | 24.68 | O 88% | 0.11 | 0.28 | 0.17 | 0.19 |
| 178 | 24.74 | O 88% | 0.07 | 0.28 | 0.10 | 0.15 |
| 179 | 24.89 | O 88% | 0.05 | 0.33 | 0.07 | 0.15 |
| 180 | 25.15 | O 87% | 0.08 | 0.37 | 0.08 | 0.18 |

Over the whole mesh, with the branches numbered by frequency at each wave vector:

| Branch | Range (THz) | Mean γ | Its standard deviation | Heat capacity at 300 K (k) | Mostly |
| --- | --- | --- | --- | --- | --- |
| 1 | 0.13i to 1.10 | 2.45 | 4.26 | 0.985 | Pb 28% |
| 2 | 0.21 to 1.18 | 2.80 | 1.12 | 0.998 | Pb 35% |
| 3 | 0.45 to 1.28 | 3.00 | 1.06 | 0.997 | Pb 40% |
| 4 | 1.06 to 1.37 | 2.83 | 1.02 | 0.997 | Pb 41% |
| 5 | 1.21 to 1.43 | 2.80 | 0.87 | 0.996 | Pb 37% |
| 6 | 1.30 to 1.52 | 2.48 | 0.76 | 0.996 | Pb 35% |
| 7 | 1.37 to 1.57 | 2.33 | 0.70 | 0.995 | Pb 37% |
| 8 | 1.42 to 1.62 | 2.05 | 0.65 | 0.995 | Pb 33% |
| 9 | 1.52 to 1.69 | 1.97 | 0.46 | 0.995 | Pb 32% |
| 10 | 1.58 to 1.75 | 1.91 | 0.42 | 0.994 | Pb 34% |
| 11 | 1.64 to 1.80 | 1.86 | 0.31 | 0.994 | Pb 31% |
| 12 | 1.70 to 1.90 | 1.70 | 0.41 | 0.993 | Ba 25% |
| 13 | 1.76 to 1.96 | 1.69 | 0.33 | 0.993 | Ba 27% |
| 14 | 1.83 to 2.02 | 1.71 | 0.35 | 0.992 | Ba 27% |
| 15 | 1.88 to 2.07 | 1.58 | 0.29 | 0.992 | Ba 28% |
| 16 | 1.96 to 2.13 | 1.59 | 0.26 | 0.991 | Ba 29% |
| 17 | 2.02 to 2.18 | 1.57 | 0.23 | 0.991 | Ba 30% |
| 18 | 2.10 to 2.24 | 1.56 | 0.23 | 0.990 | Ba 30% |
| 19 | 2.15 to 2.29 | 1.52 | 0.23 | 0.990 | Ba 33% |
| 20 | 2.19 to 2.33 | 1.55 | 0.22 | 0.989 | Ba 33% |
| 21 | 2.24 to 2.37 | 1.48 | 0.24 | 0.989 | Ba 34% |
| 22 | 2.29 to 2.42 | 1.51 | 0.23 | 0.988 | Ba 37% |
| 23 | 2.36 to 2.48 | 1.44 | 0.20 | 0.988 | Ba 36% |
| 24 | 2.39 to 2.53 | 1.44 | 0.18 | 0.987 | Ba 38% |
| 25 | 2.45 to 2.56 | 1.40 | 0.17 | 0.987 | Ba 40% |
| 26 | 2.49 to 2.60 | 1.47 | 0.19 | 0.986 | Ba 37% |
| 27 | 2.54 to 2.65 | 1.46 | 0.21 | 0.986 | Ba 36% |
| 28 | 2.58 to 2.68 | 1.42 | 0.16 | 0.985 | Ba 34% |
| 29 | 2.63 to 2.72 | 1.44 | 0.19 | 0.985 | Ba 32% |
| 30 | 2.67 to 2.78 | 1.41 | 0.19 | 0.984 | Se 31% |
| 31 | 2.70 to 2.81 | 1.41 | 0.16 | 0.984 | Se 31% |
| 32 | 2.73 to 2.85 | 1.43 | 0.19 | 0.983 | Se 32% |
| 33 | 2.79 to 2.90 | 1.42 | 0.17 | 0.983 | Se 32% |
| 34 | 2.82 to 2.93 | 1.43 | 0.18 | 0.983 | Se 31% |
| 35 | 2.87 to 2.98 | 1.43 | 0.18 | 0.982 | Se 33% |
| 36 | 2.92 to 3.01 | 1.46 | 0.17 | 0.981 | Se 32% |
| 37 | 2.96 to 3.04 | 1.46 | 0.20 | 0.981 | Se 33% |
| 38 | 3.01 to 3.10 | 1.51 | 0.19 | 0.980 | Se 34% |
| 39 | 3.05 to 3.14 | 1.52 | 0.15 | 0.980 | Se 35% |
| 40 | 3.07 to 3.19 | 1.47 | 0.15 | 0.979 | Se 35% |
| 41 | 3.14 to 3.23 | 1.49 | 0.16 | 0.979 | Se 34% |
| 42 | 3.18 to 3.31 | 1.50 | 0.16 | 0.978 | Se 36% |
| 43 | 3.24 to 3.36 | 1.51 | 0.14 | 0.977 | Se 36% |
| 44 | 3.28 to 3.42 | 1.55 | 0.15 | 0.976 | Se 37% |
| 45 | 3.35 to 3.46 | 1.54 | 0.15 | 0.976 | Se 38% |
| 46 | 3.40 to 3.51 | 1.57 | 0.16 | 0.975 | Se 38% |
| 47 | 3.44 to 3.54 | 1.64 | 0.17 | 0.974 | Se 36% |
| 48 | 3.50 to 3.60 | 1.64 | 0.15 | 0.974 | Se 36% |
| 49 | 3.54 to 3.64 | 1.64 | 0.12 | 0.973 | Se 36% |
| 50 | 3.59 to 3.69 | 1.68 | 0.14 | 0.972 | Se 38% |
| 51 | 3.64 to 3.75 | 1.69 | 0.14 | 0.971 | Se 37% |
| 52 | 3.69 to 3.79 | 1.69 | 0.13 | 0.971 | Se 37% |
| 53 | 3.72 to 3.85 | 1.73 | 0.13 | 0.970 | Se 37% |
| 54 | 3.77 to 3.90 | 1.73 | 0.12 | 0.969 | Se 36% |
| 55 | 3.81 to 3.93 | 1.75 | 0.13 | 0.969 | Se 37% |
| 56 | 3.86 to 3.98 | 1.81 | 0.13 | 0.968 | Se 38% |
| 57 | 3.92 to 4.02 | 1.81 | 0.14 | 0.967 | Se 40% |
| 58 | 3.94 to 4.09 | 1.80 | 0.12 | 0.966 | Se 39% |
| 59 | 3.98 to 4.12 | 1.84 | 0.11 | 0.966 | Se 41% |
| 60 | 4.04 to 4.15 | 1.78 | 0.10 | 0.965 | Se 40% |
| 61 | 4.09 to 4.21 | 1.76 | 0.12 | 0.964 | Se 41% |
| 62 | 4.13 to 4.25 | 1.71 | 0.13 | 0.963 | Se 41% |
| 63 | 4.18 to 4.29 | 1.73 | 0.13 | 0.963 | Se 39% |
| 64 | 4.23 to 4.33 | 1.66 | 0.12 | 0.962 | Se 39% |
| 65 | 4.28 to 4.38 | 1.67 | 0.12 | 0.961 | Se 38% |
| 66 | 4.34 to 4.42 | 1.68 | 0.11 | 0.960 | Se 38% |
| 67 | 4.38 to 4.48 | 1.60 | 0.14 | 0.959 | Se 36% |
| 68 | 4.42 to 4.52 | 1.57 | 0.11 | 0.958 | Se 36% |
| 69 | 4.48 to 4.55 | 1.53 | 0.11 | 0.958 | O 36% |
| 70 | 4.52 to 4.63 | 1.51 | 0.11 | 0.957 | O 38% |
| 71 | 4.56 to 4.66 | 1.51 | 0.12 | 0.956 | O 41% |
| 72 | 4.63 to 4.76 | 1.60 | 0.14 | 0.955 | O 46% |
| 73 | 4.67 to 4.81 | 1.64 | 0.15 | 0.953 | O 48% |
| 74 | 4.76 to 4.89 | 1.69 | 0.14 | 0.952 | O 51% |
| 75 | 4.83 to 4.94 | 1.69 | 0.16 | 0.951 | O 54% |
| 76 | 4.88 to 5.00 | 1.72 | 0.16 | 0.949 | O 56% |
| 77 | 4.93 to 5.06 | 1.72 | 0.16 | 0.948 | O 58% |
| 78 | 5.02 to 5.11 | 1.74 | 0.15 | 0.947 | O 60% |
| 79 | 5.09 to 5.18 | 1.69 | 0.16 | 0.946 | O 63% |
| 80 | 5.14 to 5.25 | 1.72 | 0.15 | 0.944 | O 66% |
| 81 | 5.18 to 5.30 | 1.72 | 0.16 | 0.943 | O 69% |
| 82 | 5.25 to 5.37 | 1.70 | 0.13 | 0.942 | O 70% |
| 83 | 5.34 to 5.47 | 1.81 | 0.10 | 0.940 | O 74% |
| 84 | 5.39 to 5.53 | 1.80 | 0.11 | 0.939 | O 77% |
| 85 | 5.46 to 5.61 | 1.79 | 0.10 | 0.937 | O 81% |
| 86 | 5.53 to 5.66 | 1.79 | 0.09 | 0.936 | O 80% |
| 87 | 5.61 to 5.72 | 1.82 | 0.10 | 0.934 | O 83% |
| 88 | 5.67 to 5.78 | 1.82 | 0.10 | 0.933 | O 84% |
| 89 | 5.73 to 5.84 | 1.84 | 0.09 | 0.931 | O 84% |
| 90 | 5.82 to 5.90 | 1.81 | 0.06 | 0.930 | O 86% |
| 91 | 5.86 to 5.97 | 1.80 | 0.09 | 0.929 | O 87% |
| 92 | 5.93 to 6.04 | 1.81 | 0.08 | 0.927 | O 87% |
| 93 | 5.98 to 6.11 | 1.77 | 0.07 | 0.926 | O 89% |
| 94 | 6.05 to 6.17 | 1.76 | 0.06 | 0.924 | O 89% |
| 95 | 6.11 to 6.22 | 1.79 | 0.09 | 0.923 | O 91% |
| 96 | 6.16 to 6.27 | 1.75 | 0.08 | 0.922 | O 91% |
| 97 | 6.22 to 6.32 | 1.73 | 0.09 | 0.920 | O 90% |
| 98 | 6.27 to 6.40 | 1.69 | 0.07 | 0.919 | O 90% |
| 99 | 6.35 to 6.47 | 1.67 | 0.07 | 0.917 | O 92% |
| 100 | 6.39 to 6.52 | 1.67 | 0.04 | 0.916 | O 92% |
| 101 | 6.45 to 6.57 | 1.66 | 0.04 | 0.914 | O 92% |
| 102 | 6.51 to 6.64 | 1.68 | 0.05 | 0.913 | O 92% |
| 103 | 6.55 to 6.67 | 1.64 | 0.06 | 0.911 | O 91% |
| 104 | 6.64 to 6.78 | 1.63 | 0.07 | 0.910 | O 92% |
| 105 | 6.68 to 6.87 | 1.57 | 0.07 | 0.908 | O 91% |
| 106 | 6.72 to 6.91 | 1.61 | 0.07 | 0.907 | O 90% |
| 107 | 6.81 to 6.99 | 1.54 | 0.06 | 0.905 | O 91% |
| 108 | 6.96 to 7.20 | 1.45 | 0.04 | 0.900 | O 92% |
| 109 | 10.76 to 10.88 | 0.50 | 0.02 | 0.784 | O 90% |
| 110 | 10.88 to 11.03 | 0.62 | 0.03 | 0.779 | O 91% |
| 111 | 11.03 to 11.11 | 0.49 | 0.03 | 0.775 | O 90% |
| 112 | 11.18 to 11.31 | 0.46 | 0.05 | 0.769 | O 90% |
| 113 | 11.20 to 11.35 | 0.49 | 0.05 | 0.768 | O 90% |
| 114 | 11.31 to 11.42 | 0.47 | 0.04 | 0.765 | O 90% |
| 115 | 11.39 to 11.46 | 0.53 | 0.03 | 0.763 | O 91% |
| 116 | 11.47 to 11.59 | 0.54 | 0.02 | 0.759 | O 91% |
| 117 | 11.56 to 11.65 | 0.52 | 0.03 | 0.756 | O 91% |
| 118 | 11.61 to 11.71 | 0.50 | 0.02 | 0.754 | O 91% |
| 119 | 11.65 to 11.74 | 0.49 | 0.03 | 0.753 | O 91% |
| 120 | 11.70 to 11.79 | 0.49 | 0.03 | 0.751 | O 91% |
| 121 | 11.78 to 11.85 | 0.51 | 0.02 | 0.749 | O 91% |
| 122 | 11.82 to 11.89 | 0.51 | 0.02 | 0.747 | O 91% |
| 123 | 11.86 to 11.96 | 0.50 | 0.03 | 0.746 | O 92% |
| 124 | 11.91 to 12.02 | 0.47 | 0.03 | 0.743 | O 91% |
| 125 | 11.98 to 12.09 | 0.46 | 0.04 | 0.741 | O 92% |
| 126 | 12.08 to 12.14 | 0.49 | 0.03 | 0.738 | O 91% |
| 127 | 12.12 to 12.23 | 0.50 | 0.03 | 0.736 | O 91% |
| 128 | 12.17 to 12.27 | 0.49 | 0.02 | 0.734 | O 92% |
| 129 | 12.21 to 12.34 | 0.50 | 0.02 | 0.732 | O 92% |
| 130 | 12.27 to 12.39 | 0.50 | 0.03 | 0.731 | O 91% |
| 131 | 12.34 to 12.53 | 0.49 | 0.02 | 0.727 | O 92% |
| 132 | 12.50 to 12.64 | 0.30 | 0.01 | 0.722 | O 91% |
| 133 | 13.27 to 13.55 | 0.40 | 0.02 | 0.690 | O 78% |
| 134 | 13.51 to 13.65 | 0.40 | 0.01 | 0.685 | O 78% |
| 135 | 13.57 to 13.70 | 0.39 | 0.02 | 0.683 | O 79% |
| 136 | 13.62 to 13.73 | 0.39 | 0.02 | 0.681 | O 79% |
| 137 | 13.69 to 13.83 | 0.40 | 0.02 | 0.679 | O 79% |
| 138 | 13.73 to 13.90 | 0.41 | 0.02 | 0.677 | O 80% |
| 139 | 13.78 to 13.95 | 0.39 | 0.02 | 0.675 | O 80% |
| 140 | 13.82 to 14.00 | 0.40 | 0.02 | 0.673 | O 80% |
| 141 | 13.87 to 14.06 | 0.41 | 0.02 | 0.671 | O 81% |
| 142 | 13.91 to 14.18 | 0.42 | 0.02 | 0.668 | O 81% |
| 143 | 14.01 to 14.27 | 0.43 | 0.02 | 0.665 | O 82% |
| 144 | 14.10 to 14.41 | 0.44 | 0.02 | 0.661 | O 82% |
| 145 | 21.43 to 21.66 | 0.63 | 0.04 | 0.404 | O 81% |
| 146 | 21.70 to 21.80 | 0.44 | 0.04 | 0.398 | O 81% |
| 147 | 21.87 to 22.03 | 0.37 | 0.02 | 0.391 | O 81% |
| 148 | 22.00 to 22.12 | 0.38 | 0.02 | 0.387 | O 81% |
| 149 | 22.10 to 22.26 | 0.35 | 0.04 | 0.385 | O 81% |
| 150 | 22.21 to 22.32 | 0.31 | 0.03 | 0.381 | O 81% |
| 151 | 22.26 to 22.39 | 0.28 | 0.04 | 0.379 | O 81% |
| 152 | 22.35 to 22.44 | 0.25 | 0.03 | 0.377 | O 81% |
| 153 | 22.39 to 22.52 | 0.27 | 0.04 | 0.375 | O 81% |
| 154 | 22.50 to 22.58 | 0.27 | 0.03 | 0.373 | O 81% |
| 155 | 22.56 to 22.64 | 0.26 | 0.04 | 0.371 | O 81% |
| 156 | 22.60 to 22.70 | 0.23 | 0.04 | 0.370 | O 81% |
| 157 | 22.67 to 22.79 | 0.22 | 0.04 | 0.368 | O 81% |
| 158 | 22.72 to 22.86 | 0.25 | 0.04 | 0.365 | O 81% |
| 159 | 22.80 to 22.93 | 0.27 | 0.03 | 0.364 | O 81% |
| 160 | 22.84 to 23.06 | 0.26 | 0.04 | 0.361 | O 81% |
| 161 | 22.94 to 23.15 | 0.26 | 0.03 | 0.359 | O 82% |
| 162 | 23.02 to 23.26 | 0.25 | 0.03 | 0.355 | O 82% |
| 163 | 23.12 to 23.36 | 0.24 | 0.04 | 0.352 | O 82% |
| 164 | 23.27 to 23.47 | 0.25 | 0.03 | 0.349 | O 82% |
| 165 | 23.36 to 23.65 | 0.27 | 0.03 | 0.346 | O 83% |
| 166 | 23.45 to 23.73 | 0.26 | 0.04 | 0.343 | O 83% |
| 167 | 23.50 to 23.87 | 0.26 | 0.04 | 0.340 | O 83% |
| 168 | 23.62 to 24.14 | 0.29 | 0.03 | 0.336 | O 84% |
| 169 | 24.13 to 24.33 | 0.28 | 0.02 | 0.325 | O 88% |
| 170 | 24.27 to 24.36 | 0.25 | 0.03 | 0.322 | O 88% |
| 171 | 24.32 to 24.41 | 0.24 | 0.02 | 0.321 | O 88% |
| 172 | 24.36 to 24.46 | 0.26 | 0.02 | 0.320 | O 88% |
| 173 | 24.40 to 24.53 | 0.27 | 0.02 | 0.319 | O 88% |
| 174 | 24.46 to 24.60 | 0.26 | 0.03 | 0.317 | O 88% |
| 175 | 24.53 to 24.66 | 0.23 | 0.03 | 0.315 | O 88% |
| 176 | 24.57 to 24.70 | 0.21 | 0.03 | 0.314 | O 88% |
| 177 | 24.63 to 24.82 | 0.18 | 0.04 | 0.312 | O 88% |
| 178 | 24.71 to 24.95 | 0.18 | 0.02 | 0.309 | O 88% |
| 179 | 24.85 to 25.05 | 0.15 | 0.01 | 0.306 | O 88% |
| 180 | 25.06 to 25.26 | 0.19 | 0.01 | 0.300 | O 87% |

#### Expansion to first order

Warming at a fixed cell builds up a thermal pressure, positive in compression, whose slope with temperature is Σ c·γᵢ/V over the modes, where c is a mode's heat capacity. Letting the cell yield turns that into α = S·Σ c·γ/V. At 300 K, Cv = 2.3780 k per atom and V = 16.298 Å³ per atom, so Cv/V = 2.0145 MPa/K.

| Direction | γ, weighted by heat capacity | Thermal pressure's slope (MPa/K) | α (10⁻⁶/K) |
| --- | --- | --- | --- |
| xx | 1.433 | 2.887 | 28.93 |
| yy | 1.454 | 2.929 | 19.57 |
| zz | 1.183 | 2.382 | 1.93 |
| yz | −0.221 | −0.445 | −4.99 |
| xz | 0.121 | 0.243 | 11.23 |
| xy | 0.174 | 0.351 | 22.11 |

The first three add up to a volume coefficient of 50.4×10⁻⁶/K, and the shears are engineering strains. The tensor's principal values are −0.5, 14.3, 36.6×10⁻⁶/K. Zero-point motion alone swells the static cell by 0.71% in volume. The heat capacity at constant pressure adds T·V·α·C·α, which is 0.0560 k per atom at 300 K.

| T (K) | γ = αBV/Cv | α along a (10⁻⁶/K) | along b | along c | α volume | Volume over the static one (%) | Cp (J/(K mol of atoms)) |
| --- | --- | --- | --- | --- | --- | --- | --- |
| 30 | 1.912 | 10.50 | 4.17 | −4.45 | 9.82 | 0.722 | 2.713 |
| 40 | 1.810 | 13.48 | 6.02 | −3.94 | 15.09 | 0.735 | 4.408 |
| 50 | 1.763 | 15.92 | 7.67 | −3.02 | 20.06 | 0.752 | 6.022 |
| 75 | 1.707 | 20.30 | 10.75 | −0.74 | 29.86 | 0.816 | 9.278 |
| 100 | 1.660 | 23.02 | 12.68 | 0.86 | 36.21 | 0.899 | 11.604 |
| 125 | 1.608 | 24.77 | 13.94 | 1.91 | 40.37 | 0.995 | 13.381 |
| 150 | 1.558 | 25.97 | 14.80 | 2.62 | 43.22 | 1.099 | 14.827 |
| 200 | 1.468 | 27.46 | 15.90 | 3.52 | 46.84 | 1.325 | 17.115 |
| 250 | 1.398 | 28.34 | 16.56 | 4.04 | 49.01 | 1.566 | 18.870 |
| 300 | 1.346 | 28.92 | 16.99 | 4.38 | 50.43 | 1.814 | 20.238 |
| 350 | 1.308 | 29.31 | 17.29 | 4.60 | 51.42 | 2.069 | 21.307 |
| 400 | 1.280 | 29.60 | 17.50 | 4.77 | 52.12 | 2.328 | 22.150 |
| 450 | 1.259 | 29.80 | 17.66 | 4.88 | 52.64 | 2.590 | 22.825 |
| 500 | 1.243 | 29.96 | 17.78 | 4.97 | 53.04 | 2.854 | 23.372 |
| 600 | 1.220 | 30.18 | 17.95 | 5.09 | 53.58 | 3.388 | 24.206 |
| 700 | 1.206 | 30.32 | 18.05 | 5.17 | 53.93 | 3.925 | 24.817 |
| 800 | 1.197 | 30.41 | 18.12 | 5.22 | 54.16 | 4.466 | 25.292 |

Under 30 K the mesh is too coarse for the few modes that count. By 900 K the strain from warming has passed 1.7% in the mean or 3% in one direction, and a theory of first order gives no value.

#### The quasi-harmonic approximation over volume

At each of these volumes the cell's shape and the atoms were relaxed in the static potential, and the phonons were calculated again. Energies are in meV per atom, the static one being measured from the static minimum.

| Change (%) | Volume (Å³/atom) | Static energy | Static pressure (GPa) | Lowest mode (THz) | Mean (THz) | Phonons' free energy at 0 K | 300 K | 600 K | 900 K | In the fit |
| --- | --- | --- | --- | --- | --- | --- | --- | --- | --- | --- |
| −3.5 | 15.728 | 3.61 | 2.105 | 0.00i | 9.752 | 60.50 | 19.55 | −85.91 | −228.40 | yes |
| −2.0 | 15.972 | 1.14 | 1.147 | 0.11i | 9.648 | 59.85 | 18.01 | −88.76 | −232.61 | yes |
| −1.0 | 16.135 | 0.28 | 0.556 | 0.14i | 9.580 | 59.43 | 16.93 | −90.77 | −235.58 | yes |
| 0.0 | 16.298 | 0.00 | 0.000 | 0.13i | 9.518 | 59.04 | 16.01 | −92.48 | −238.10 | yes |
| 1.0 | 16.461 | 0.27 | −0.520 | 0.13i | 9.457 | 58.67 | 15.06 | −94.24 | −240.71 | yes |
| 2.0 | 16.624 | 1.05 | −1.004 | 0.13i | 9.399 | 58.31 | 14.15 | −95.95 | −243.24 | yes |
| 3.5 | 16.869 | 3.09 | −1.665 | 0.15i | 9.314 | 57.78 | 12.67 | −98.74 | −247.36 | yes |
| 5.0 | 17.113 | 6.07 | −2.235 | 0.15i | 9.238 | 57.31 | 11.34 | −101.25 | −251.09 | yes |
| 7.0 | 17.439 | 11.31 | −2.891 | 0.19i | 9.143 | 56.72 | 9.49 | −104.77 | −256.31 | yes |
| 9.5 | 17.847 | 19.10 | −3.311 | 0.51i | 9.075 | 56.30 | 8.18 | −107.11 | −259.63 | no |

Modes that are imaginary or under 0.1 THz are left out of the sums, and take their entropy with them. So the fit uses the longest run of volumes round the static one in which a real lowest mode keeps a third of its frequency, the share that is left out changes by under 0.05%, the cell relaxed, and the results lie on smooth curves.

The static energy is fitted by a third-order Birch–Murnaghan curve, which gives the calculated pressures within 0.03 GPa, and the phonons' free energy by a parabola, which misses it at 300 K by at most 0.078 meV per atom. Their sum F is least at the equilibrium volume. There B = V·∂²F/∂V², α = (∂s/∂V)/B with s the entropy, and Cp = Cv + T·V·B·α².

| T (K) | Volume (Å³/atom) | B (GPa) | α volume (10⁻⁶/K) | The same to first order | Cp (J/(K mol of atoms)) |
| --- | --- | --- | --- | --- | --- |
| 0 | 16.4119 | 52.7 | 0.0 | 0.0 | 0.000 |
| 50 | 16.4183 | 52.4 | 20.4 | 20.1 | 6.108 |
| 75 | 16.4290 | 52.1 | 30.4 | 29.9 | 9.367 |
| 100 | 16.4432 | 51.7 | 37.0 | 36.2 | 11.681 |
| 125 | 16.4594 | 51.4 | 41.5 | 40.4 | 13.446 |
| 150 | 16.4770 | 51.0 | 44.7 | 43.2 | 14.881 |
| 200 | 16.5159 | 50.2 | 49.0 | 46.8 | 17.156 |
| 250 | 16.5574 | 49.5 | 51.9 | 49.0 | 18.902 |
| 300 | 16.6015 | 48.7 | 54.1 | 50.4 | 20.264 |
| 350 | 16.6472 | 47.9 | 55.9 | 51.4 | 21.331 |
| 400 | 16.6943 | 47.1 | 57.4 | 52.1 | 22.175 |
| 450 | 16.7431 | 46.3 | 58.8 | 52.6 | 22.853 |
| 500 | 16.7927 | 45.5 | 60.0 | 53.0 | 23.407 |
| 600 | 16.8958 | 43.9 | 62.4 | 53.6 | 24.263 |
| 700 | 17.0036 | 42.4 | 64.7 | 53.9 | 24.910 |
| 800 | 17.1161 | 40.8 | 67.0 | 54.2 | 25.437 |
| 900 | 17.2329 | 39.2 | 69.4 | none | 25.894 |
| 1000 | 17.3553 | 37.7 | 71.9 | none | 26.313 |

#### Error bars

The first-order calculation was repeated with a supercell of 180 atoms, a mesh of 6×4×4 and strains of ±1.0%. Its lowest mode is 0.65i THz. At 300 K the two runs give the following.

| Run | α along a (10⁻⁶/K) | along b | along c | α volume | γ = αBV/Cv | Static B (GPa) | Cp (J/(K mol of atoms)) | Entropy (J/(K mol of atoms)) |
| --- | --- | --- | --- | --- | --- | --- | --- | --- |
| Main | 28.92 | 16.99 | 4.38 | 50.43 | 1.35 | 53.78 | 20.24 | 26.71 |
| Repeated | 38.73 | 19.58 | −7.03 | 53.08 | 1.42 | 53.85 | 20.29 | 26.73 |

The fit over volume was repeated without an outer volume.

| Fit | B (GPa) | α volume (10⁻⁶/K) |
| --- | --- | --- |
| All volumes | 48.68 | 54.08 |
| Without the smallest | 48.50 | 53.97 |
| Without the largest | 49.43 | 52.84 |

The potential was tested against r²SCAN+rVV10 in a cell of 60 atoms of ordering F3-376, at rest and with every atom moved at random by about 0.06 Å along each axis, one way and then the opposite way. The part of the forces that changes sign is harmonic, and the part that keeps its sign is anharmonic.

| Part | DFT's rms force (eV/Å) | The potential's over DFT's, by least squares | Rms miss |
| --- | --- | --- | --- |
| Harmonic | 1.5886 | 0.98 | 3% |
| Anharmonic | 0.5397 | 0.99 | 2% |

Scaling each set of constants to match DFT gives a further row. The expansion goes as the cubic constants over the square of the harmonic ones, γ as their plain ratio, B as the harmonic ones, and the entropy as −1.5R times their logarithm.

| Value | Source | Arithmetic | Change |
| --- | --- | --- | --- |
| Volume expansion, first order (10⁻⁶/K) | supercell, mesh and strain | 53.08 − 50.43 | 2.65 |
| Volume expansion, first order (10⁻⁶/K) | the two theories | 54.08 − 50.43 | 3.65 |
| Volume expansion, first order (10⁻⁶/K) | the potential against DFT | 50.43 × (0.98²/0.99 − 1) | −1.51 |
| Volume expansion, quasi-harmonic over volume (10⁻⁶/K) | the two theories | 50.43 − 54.08 | −3.65 |
| Volume expansion, quasi-harmonic over volume (10⁻⁶/K) | the fit's range | 52.84 − 54.08 | −1.24 |
| Volume expansion, quasi-harmonic over volume (10⁻⁶/K) | the potential against DFT | 54.08 × (0.98²/0.99 − 1) | −1.62 |
| Grüneisen parameter, αBV/Cv | supercell, mesh and strain | 1.42 − 1.35 | 0.07 |
| Grüneisen parameter, αBV/Cv | the two theories | 3.65 × 0.0267, which is BV/Cv in 10⁶ K | 0.10 |
| Grüneisen parameter, αBV/Cv | the potential against DFT | 1.35 × (0.98/0.99 − 1) | −0.01 |
| Cp (J/(K mol of atoms)) | supercell, mesh and strain | 20.29 − 20.24 | 0.05 |
| Cp (J/(K mol of atoms)) | the expansion's bar | 2 × 4.76/51.38 × 0.47, which is Cp − Cv; 51.38 is the sum of the principal expansions without their signs | 0.09 |
| Vibrational entropy (J/(K mol of atoms)) | supercell, mesh and strain | 26.73 − 26.71 | 0.02 |
| Vibrational entropy (J/(K mol of atoms)) | the potential against DFT | 1.5R × ln 0.98 | −0.25 |
| Static bulk modulus (GPa) | supercell, mesh and strain | 53.85 − 53.78 | 0.07 |
| Static bulk modulus (GPa) | the potential against DFT | 53.78 × (1/0.98 − 1) | 1.10 |
| Bulk modulus, quasi-harmonic over volume (GPa) | the fit's range | 49.43 − 48.68 | 0.75 |
| Bulk modulus, quasi-harmonic over volume (GPa) | the potential against DFT | 48.68 × (1/0.98 − 1) | 0.99 |

A value's bar is the root of the sum of the squares of its changes, and at least one in the last place that is printed.

### Ordering F3-1

The ordering (P1, 60 atoms) was taken from DFT and relaxed again in the learned potential, since phonons need a structure at rest in the forces that are used. Its volume went from 16.362 to 16.265 Å³ per atom, a change of −0.6%, and the furthest that an atom moved within the cell was 0.040 Å. The conventional cell is then a = 8.830, b = 10.537 and c = 11.011 Å, with α = 105.5°, β = 93.1° and γ = 96.9°.

The force constants come from moving each of the 60 atoms of the primitive cell by ±0.02 Å along three axes, in a supercell of 420 atoms whose shortest repeat is 19.6 Å. On a mesh of 8×6×6 wave vectors, which avoids Γ, the frequencies reach 25.23 THz and average 9.53 THz. As interpolated, the lowest is imaginary, at 0.06i THz, and the 0.00% of the modes that are imaginary or under 0.1 THz are left out of every sum.

The softest interpolated modes were calculated again in supercells that hold their wave vectors, which are given in the conventional cell's reciprocal axes.

| q | Atoms in the supercell | Lowest mode as interpolated (THz) | Calculated directly (THz) |
| --- | --- | --- | --- |
| (−1/17, −1/17, 1/17) | 1020 | 0.11i | 0.18 |
| (1/2, 0, 1/2) | 120 | 0.22i | 0.59 |

The mesh's modes are spread as follows, per atom of the crystal. Each mode is divided among the elements by their shares of its kinetic energy.

| Frequency (THz) | All | O | Se | Sr | Ba | Pb |
| --- | --- | --- | --- | --- | --- | --- |
| 0.00 to 0.84 | 0.0133 | 0.0025 | 0.0040 | 0.0014 | 0.0033 | 0.0022 |
| 0.84 to 1.68 | 0.1225 | 0.0182 | 0.0246 | 0.0084 | 0.0228 | 0.0485 |
| 1.68 to 2.52 | 0.2660 | 0.0491 | 0.0671 | 0.0262 | 0.0901 | 0.0335 |
| 2.52 to 3.36 | 0.3243 | 0.0741 | 0.1035 | 0.0467 | 0.0919 | 0.0081 |
| 3.36 to 4.21 | 0.2998 | 0.0861 | 0.1140 | 0.0476 | 0.0486 | 0.0033 |
| 4.21 to 5.05 | 0.2522 | 0.1021 | 0.0791 | 0.0413 | 0.0272 | 0.0025 |
| 5.05 to 5.89 | 0.2176 | 0.1667 | 0.0235 | 0.0180 | 0.0084 | 0.0010 |
| 5.89 to 6.73 | 0.2465 | 0.2228 | 0.0109 | 0.0069 | 0.0054 | 0.0005 |
| 6.73 to 7.57 | 0.0578 | 0.0524 | 0.0016 | 0.0023 | 0.0012 | 0.0001 |
| 10.09 to 10.93 | 0.0326 | 0.0294 | 0.0031 | 0.0000 | 0.0001 | 0.0000 |
| 10.93 to 11.77 | 0.1582 | 0.1434 | 0.0144 | 0.0002 | 0.0002 | 0.0001 |
| 11.77 to 12.62 | 0.2091 | 0.1911 | 0.0173 | 0.0004 | 0.0003 | 0.0001 |
| 12.62 to 13.46 | 0.0041 | 0.0031 | 0.0010 | 0.0000 | 0.0000 | 0.0000 |
| 13.46 to 14.30 | 0.1919 | 0.1536 | 0.0376 | 0.0003 | 0.0003 | 0.0001 |
| 14.30 to 15.14 | 0.0041 | 0.0033 | 0.0007 | 0.0000 | 0.0000 | 0.0000 |
| 21.03 to 21.87 | 0.0292 | 0.0235 | 0.0056 | 0.0000 | 0.0000 | 0.0000 |
| 21.87 to 22.71 | 0.1793 | 0.1453 | 0.0339 | 0.0000 | 0.0000 | 0.0000 |
| 22.71 to 23.55 | 0.1392 | 0.1139 | 0.0252 | 0.0001 | 0.0000 | 0.0000 |
| 23.55 to 24.39 | 0.0956 | 0.0816 | 0.0139 | 0.0000 | 0.0000 | 0.0000 |
| 24.39 to 25.23 | 0.1567 | 0.1377 | 0.0190 | 0.0000 | 0.0000 | 0.0000 |

#### Heat capacity and entropy

With x = hν/kT, a mode adds k·x²eˣ/(eˣ − 1)² to the heat capacity, k[x/(eˣ − 1) − ln(1 − e⁻ˣ)] to the entropy, and hν/2 + kT ln(1 − e⁻ˣ) to the free energy. These are averaged over the mesh, and given per atom. The mean square frequency is 151.47 THz², which corresponds to a Debye temperature of (h/k)·√(5⟨ν²⟩/3) = 763 K.

| T (K) | Free energy (meV) | Energy (meV) | Entropy (k) | Cv (k) | Cv (J/(g K)) |
| --- | --- | --- | --- | --- | --- |
| 0 | 59.15 | 59.15 | 0.0000 | 0.0000 | 0.0000 |
| 30 | 59.05 | 59.39 | 0.1321 | 0.3138 | 0.0503 |
| 40 | 58.89 | 59.75 | 0.2504 | 0.5188 | 0.0831 |
| 50 | 58.61 | 60.28 | 0.3874 | 0.7139 | 0.1144 |
| 75 | 57.38 | 62.27 | 0.7556 | 1.1053 | 0.1772 |
| 100 | 55.37 | 64.96 | 1.1136 | 1.3821 | 0.2215 |
| 125 | 52.61 | 68.17 | 1.4454 | 1.5915 | 0.2551 |
| 150 | 49.16 | 71.79 | 1.7510 | 1.7604 | 0.2822 |
| 200 | 40.41 | 79.97 | 2.2956 | 2.0247 | 0.3245 |
| 250 | 29.48 | 89.15 | 2.7698 | 2.2246 | 0.3566 |
| 300 | 16.62 | 99.08 | 3.1895 | 2.3776 | 0.3811 |
| 350 | 2.05 | 109.58 | 3.5653 | 2.4948 | 0.3999 |
| 400 | −14.05 | 120.54 | 3.9045 | 2.5849 | 0.4143 |
| 450 | −31.55 | 131.83 | 4.2132 | 2.6546 | 0.4255 |
| 500 | −50.32 | 143.39 | 4.4958 | 2.7092 | 0.4342 |
| 600 | −91.28 | 167.10 | 4.9972 | 2.7872 | 0.4467 |
| 700 | −136.25 | 191.35 | 5.4309 | 2.8384 | 0.4549 |
| 800 | −184.73 | 215.97 | 5.8124 | 2.8735 | 0.4606 |
| 900 | −236.31 | 240.84 | 6.1523 | 2.8985 | 0.4646 |
| 1000 | −290.66 | 265.90 | 6.4587 | 2.9168 | 0.4675 |

#### Stiffness

The cell was strained by ±0.6% in each of the six Voigt directions, with shears as engineering strains, and its atoms were relaxed each time. x, y and z are the Cartesian axes in which the conventional cell's unit vectors are a = (1.000, 0.000, 0.000), b = (−0.121, 0.993, 0.000), c = (−0.053, −0.277, 0.959). Stresses are in GPa, and positive in tension.

| Strain | xx | yy | zz | yz | xz | xy | Energy (meV/atom) | Largest shift (Å) |
| --- | --- | --- | --- | --- | --- | --- | --- | --- |
| +xx | 0.467 | 0.224 | 0.248 | −0.010 | −0.003 | −0.022 | 0.143 | 0.020 |
| −xx | −0.484 | −0.239 | −0.260 | 0.013 | −0.002 | 0.023 | 0.147 | 0.023 |
| +yy | 0.225 | 0.636 | 0.228 | −0.007 | −0.057 | −0.045 | 0.196 | 0.023 |
| −yy | −0.238 | −0.676 | −0.244 | 0.008 | 0.061 | 0.049 | 0.204 | 0.021 |
| +zz | 0.247 | 0.228 | 0.482 | 0.012 | −0.029 | 0.027 | 0.148 | 0.021 |
| −zz | −0.260 | −0.245 | −0.497 | −0.016 | 0.027 | −0.032 | 0.151 | 0.023 |
| +yz | −0.011 | −0.008 | 0.013 | 0.123 | 0.019 | −0.065 | 0.038 | 0.021 |
| −yz | 0.011 | 0.006 | −0.014 | −0.123 | −0.018 | 0.065 | 0.038 | 0.021 |
| +xz | −0.002 | −0.061 | −0.032 | 0.019 | 0.221 | 0.013 | 0.068 | 0.013 |
| −xz | −0.002 | 0.056 | 0.025 | −0.018 | −0.219 | −0.014 | 0.067 | 0.011 |
| +xy | −0.024 | −0.049 | 0.029 | −0.067 | 0.014 | 0.126 | 0.039 | 0.017 |
| −xy | 0.021 | 0.046 | −0.030 | 0.064 | −0.013 | −0.129 | 0.040 | 0.017 |

Each column of the stiffness is the difference between two such stresses over 0.012. So C₁₁ = (0.467 − (−0.484))/0.012 = 79.2 GPa. Making the matrix symmetric and giving it the relaxed structure's symmetry changes no entry by more than 0.1 GPa.

| C (GPa) | xx | yy | zz | yz | xz | xy |
| --- | --- | --- | --- | --- | --- | --- |
| xx | 79.2 | 38.6 | 42.3 | −1.9 | 0.0 | −3.8 |
| yy | 38.6 | 109.3 | 39.3 | −1.2 | −9.8 | −7.8 |
| zz | 42.3 | 39.3 | 81.5 | 2.2 | −4.7 | 4.9 |
| yz | −1.9 | −1.2 | 2.2 | 20.5 | 3.1 | −10.9 |
| xz | 0.0 | −9.8 | −4.7 | 3.1 | 36.6 | 2.2 |
| xy | −3.8 | −7.8 | 4.9 | −10.9 | 2.2 | 21.2 |

Its least eigenvalue is 7.5 GPa, so it resists every strain. Its inverse is the compliance S, and one over the sum of S's upper left nine entries is the static bulk modulus under even pressure, 55.3 GPa.

#### Grüneisen parameters

The force constants were calculated again in each of the twelve strained cells. A mode with eigenvector e and angular frequency ω then has γᵢ = −⟨e|∂D/∂εᵢ|e⟩/(2ω²) = −∂ln ω/∂εᵢ, where D is the dynamical matrix, and its volume parameter is the mean of γ along x, y and z. The optical modes at Γ are these. Modes within 0.005 THz share their mean. No separate long-range electric term is added to the phonons, so the splitting of longitudinal from transverse optical modes is missing at Γ and rough near it.

| Mode | THz | Mostly | γ xx | γ yy | γ zz | γ volume |
| --- | --- | --- | --- | --- | --- | --- |
| 4 | 1.25 | Pb 62% | 1.07 | 6.71 | −1.20 | 2.19 |
| 5 | 1.30 | Pb 77% | 4.17 | 5.65 | 4.42 | 4.75 |
| 6 | 1.54 | Pb 42% | 0.40 | 1.75 | 1.48 | 1.21 |
| 7 | 1.55 | Se 35% | 0.33 | 1.33 | −1.72 | −0.02 |
| 8 | 1.63 | Ba 24% | 0.70 | 2.45 | 1.16 | 1.44 |
| 9 | 1.67 | Pb 31% | 0.79 | 2.54 | 0.52 | 1.28 |
| 10 | 1.75 | Pb 49% | 1.12 | 3.94 | 1.65 | 2.24 |
| 11 | 1.83 | Ba 33% | 2.54 | 2.47 | 0.62 | 1.88 |
| 12 | 1.89 | Ba 34% | 0.45 | 3.06 | 1.02 | 1.51 |
| 13 | 1.93 | Pb 40% | 1.83 | 2.07 | 1.37 | 1.76 |
| 14 | 1.96 | Ba 25% | 0.39 | 2.00 | 2.15 | 1.51 |
| 15 | 2.02 | O 36% | −0.57 | 5.20 | −2.65 | 0.66 |
| 16 | 2.06 | Ba 40% | 0.82 | 2.02 | 1.12 | 1.32 |
| 17 | 2.20 | Ba 46% | 1.24 | 2.26 | 0.37 | 1.29 |
| 18 | 2.24 | Ba 45% | 1.67 | 1.42 | 0.87 | 1.32 |
| 19 | 2.31 | O 32% | 1.31 | 3.40 | 0.70 | 1.80 |
| 20 | 2.33 | Ba 51% | 1.13 | 1.31 | 1.29 | 1.24 |
| 21 | 2.38 | Se 34% | 1.40 | 1.07 | 1.16 | 1.21 |
| 22 | 2.43 | Ba 36% | 0.88 | 2.06 | 1.52 | 1.49 |
| 23 | 2.50 | Ba 32% | 1.36 | 2.26 | 1.35 | 1.66 |
| 24 | 2.52 | Ba 40% | 1.42 | 1.35 | 1.47 | 1.41 |
| 25 | 2.57 | Ba 45% | 1.42 | 1.40 | 2.00 | 1.61 |
| 26 | 2.61 | Ba 34% | 0.39 | 2.66 | 1.24 | 1.43 |
| 27 | 2.67 | Se 38% | 1.57 | 1.73 | 2.08 | 1.79 |
| 28 | 2.69 | Ba 40% | 1.15 | 1.15 | 1.44 | 1.25 |
| 29 | 2.72 | Ba 42% | 1.97 | 1.42 | 1.48 | 1.62 |
| 30 | 2.74 | Se 33% | 1.46 | 2.23 | 1.01 | 1.56 |
| 31 | 2.76 | Se 34% | 1.43 | 1.82 | 1.68 | 1.64 |
| 32 | 2.82 | Se 31% | 1.12 | 1.71 | 1.41 | 1.41 |
| 33 | 2.84 | Ba 41% | 1.84 | 1.88 | 1.49 | 1.74 |
| 34 | 2.91 | Ba 38% | 1.68 | 2.19 | 1.75 | 1.88 |
| 35 | 2.95 | Ba 29% | 1.50 | 1.74 | 1.77 | 1.67 |
| 36 | 2.96 | Sr 37% | 1.26 | 2.77 | 1.41 | 1.82 |
| 37 | 3.02 | Se 33% | 1.69 | 2.57 | 1.27 | 1.84 |
| 38 | 3.11 | Se 34% | 1.58 | 1.75 | 0.62 | 1.32 |
| 39 | 3.13 | Se 32% | 1.45 | 1.66 | 0.70 | 1.27 |
| 40 | 3.18 | Se 48% | 1.17 | 1.67 | 1.55 | 1.46 |
| 41 | 3.26 | O 29% | 1.74 | 2.04 | 1.41 | 1.73 |
| 42 | 3.32 | Se 34% | 1.03 | 1.93 | 1.17 | 1.38 |
| 43 | 3.34 | Se 31% | 1.35 | 1.95 | 1.54 | 1.61 |
| 44 | 3.39 | Se 36% | 1.60 | 2.38 | 1.51 | 1.83 |
| 45 | 3.45 | Se 38% | 0.97 | 2.23 | 1.60 | 1.60 |
| 46 | 3.48 | Ba 34% | 1.59 | 3.09 | 1.19 | 1.95 |
| 47 | 3.51 | Se 39% | 1.72 | 1.80 | 1.19 | 1.57 |
| 48 | 3.52 | Se 36% | 1.42 | 2.45 | 1.90 | 1.92 |
| 49 | 3.57 | Se 37% | 1.76 | 2.23 | 1.74 | 1.91 |
| 50 | 3.67 | Se 32% | 1.79 | 3.05 | 1.45 | 2.10 |
| 51 | 3.69 | Se 33% | 1.94 | 2.52 | 1.31 | 1.93 |
| 52 | 3.73 | Se 37% | 1.95 | 2.14 | 1.40 | 1.83 |
| 53 | 3.77 | Se 39% | 1.62 | 2.07 | 1.25 | 1.65 |
| 54 | 3.79 | Se 33% | 1.81 | 1.71 | 2.10 | 1.87 |
| 55 | 3.84 | Se 42% | 1.34 | 2.83 | 1.44 | 1.87 |
| 56 | 3.94 | Se 41% | 1.67 | 1.78 | 1.84 | 1.77 |
| 57 | 3.97 | Se 37% | 1.82 | 2.31 | 1.81 | 1.98 |
| 58 | 3.99 | Se 41% | 1.31 | 2.53 | 2.02 | 1.95 |
| 59 | 4.03 | Se 39% | 1.48 | 2.72 | 1.34 | 1.84 |
| 60 | 4.07 | Se 37% | 1.54 | 2.10 | 1.65 | 1.76 |
| 61 | 4.16 | Se 43% | 1.87 | 1.48 | 1.87 | 1.74 |
| 62 | 4.19 | Se 46% | 1.99 | 1.64 | 2.41 | 2.02 |
| 63 | 4.21 | Se 51% | 1.60 | 2.27 | 1.19 | 1.69 |
| 64 | 4.29 | Se 45% | 1.62 | 1.98 | 1.84 | 1.81 |
| 65 | 4.33 | Se 40% | 1.66 | 1.90 | 1.13 | 1.57 |
| 66 | 4.36 | Se 42% | 2.16 | 0.82 | 1.70 | 1.56 |
| 67 | 4.40 | Se 35% | 2.50 | 1.12 | 2.13 | 1.92 |
| 68 | 4.45 | Se 42% | 1.60 | 1.51 | 0.98 | 1.36 |
| 69 | 4.46 | Se 38% | 2.02 | 0.62 | 1.48 | 1.37 |
| 70 | 4.50 | Se 39% | 1.86 | 1.91 | 1.56 | 1.78 |
| 71 | 4.59 | Se 36% | 1.56 | 2.13 | 1.05 | 1.58 |
| 72 | 4.65 | Sr 32% | 1.34 | 1.89 | 1.13 | 1.45 |
| 73 | 4.72 | O 39% | 1.25 | 1.75 | 1.35 | 1.45 |
| 74 | 4.81 | O 59% | 2.18 | 1.95 | 1.37 | 1.83 |
| 75 | 4.95 | O 60% | 1.31 | 2.14 | 2.00 | 1.82 |
| 76 | 5.04 | O 61% | 1.97 | 2.20 | 2.08 | 2.08 |
| 77 | 5.09 | O 60% | 1.37 | 2.13 | 1.66 | 1.72 |
| 78 | 5.18 | O 70% | 1.93 | 2.37 | 0.76 | 1.69 |
| 79 | 5.19 | O 77% | 1.52 | 1.80 | 1.81 | 1.71 |
| 80 | 5.23 | O 78% | 1.86 | 1.78 | 2.00 | 1.88 |
| 81 | 5.32 | O 77% | 1.71 | 1.98 | 1.68 | 1.79 |
| 82 | 5.32 | O 71% | 1.71 | 1.98 | 1.68 | 1.79 |
| 83 | 5.44 | O 81% | 1.76 | 1.88 | 1.73 | 1.79 |
| 84 | 5.51 | O 76% | 1.52 | 2.06 | 1.71 | 1.76 |
| 85 | 5.54 | O 85% | 2.15 | 1.36 | 2.57 | 2.02 |
| 86 | 5.66 | O 79% | 2.08 | 1.56 | 2.06 | 1.90 |
| 87 | 5.67 | O 85% | 2.08 | 1.56 | 2.06 | 1.90 |
| 88 | 5.72 | O 85% | 2.13 | 2.01 | 1.26 | 1.80 |
| 89 | 5.78 | O 84% | 1.74 | 2.01 | 1.48 | 1.74 |
| 90 | 5.80 | O 88% | 2.14 | 1.74 | 2.00 | 1.96 |
| 91 | 5.91 | O 85% | 1.80 | 1.54 | 1.34 | 1.56 |
| 92 | 6.00 | O 92% | 1.98 | 2.24 | 2.09 | 2.10 |
| 93 | 6.04 | O 91% | 2.12 | 2.07 | 1.52 | 1.90 |
| 94 | 6.13 | O 90% | 1.89 | 2.05 | 1.51 | 1.82 |
| 95 | 6.16 | O 92% | 1.69 | 2.02 | 1.93 | 1.88 |
| 96 | 6.21 | O 91% | 1.50 | 1.90 | 1.56 | 1.65 |
| 97 | 6.29 | O 90% | 1.13 | 1.80 | 2.17 | 1.70 |
| 98 | 6.32 | O 91% | 1.59 | 1.71 | 1.49 | 1.60 |
| 99 | 6.34 | O 92% | 1.85 | 2.15 | 1.38 | 1.79 |
| 100 | 6.35 | O 88% | 1.85 | 2.15 | 1.38 | 1.79 |
| 101 | 6.42 | O 93% | 1.44 | 2.05 | 1.82 | 1.77 |
| 102 | 6.50 | O 93% | 1.65 | 1.91 | 1.82 | 1.79 |
| 103 | 6.53 | O 92% | 1.46 | 1.70 | 1.67 | 1.61 |
| 104 | 6.58 | O 92% | 1.31 | 2.56 | 1.81 | 1.89 |
| 105 | 6.61 | O 93% | 1.58 | 1.85 | 1.54 | 1.65 |
| 106 | 6.79 | O 92% | 1.56 | 2.23 | 1.19 | 1.66 |
| 107 | 6.82 | O 92% | 1.28 | 1.63 | 1.80 | 1.57 |
| 108 | 6.89 | O 92% | 1.50 | 2.50 | 0.95 | 1.65 |
| 109 | 10.56 | O 90% | 0.66 | 0.66 | 0.71 | 0.68 |
| 110 | 10.88 | O 90% | 0.68 | 0.57 | 0.65 | 0.63 |
| 111 | 10.98 | O 90% | 0.63 | 0.58 | 0.54 | 0.58 |
| 112 | 11.26 | O 89% | 0.51 | 0.45 | 0.42 | 0.46 |
| 113 | 11.32 | O 91% | 0.55 | 0.56 | 0.61 | 0.57 |
| 114 | 11.35 | O 91% | 0.60 | 0.46 | 0.61 | 0.56 |
| 115 | 11.45 | O 90% | 0.56 | 0.57 | 0.59 | 0.57 |
| 116 | 11.47 | O 90% | 0.48 | 0.46 | 0.57 | 0.50 |
| 117 | 11.53 | O 91% | 0.52 | 0.45 | 0.57 | 0.51 |
| 118 | 11.60 | O 91% | 0.39 | 0.60 | 0.55 | 0.52 |
| 119 | 11.68 | O 91% | 0.58 | 0.45 | 0.63 | 0.55 |
| 120 | 11.77 | O 91% | 0.46 | 0.54 | 0.45 | 0.48 |
| 121 | 11.79 | O 91% | 0.51 | 0.62 | 0.48 | 0.53 |
| 122 | 11.83 | O 91% | 0.39 | 0.69 | 0.38 | 0.49 |
| 123 | 11.85 | O 92% | 0.38 | 0.61 | 0.33 | 0.44 |
| 124 | 11.99 | O 92% | 0.46 | 0.59 | 0.32 | 0.46 |
| 125 | 12.04 | O 92% | 0.32 | 0.65 | 0.37 | 0.45 |
| 126 | 12.10 | O 90% | 0.42 | 0.56 | 0.41 | 0.46 |
| 127 | 12.13 | O 92% | 0.39 | 0.73 | 0.44 | 0.52 |
| 128 | 12.16 | O 91% | 0.51 | 0.49 | 0.53 | 0.51 |
| 129 | 12.26 | O 91% | 0.36 | 0.54 | 0.32 | 0.41 |
| 130 | 12.35 | O 91% | 0.31 | 0.65 | 0.46 | 0.47 |
| 131 | 12.38 | O 92% | 0.39 | 0.65 | 0.48 | 0.51 |
| 132 | 12.43 | O 91% | 0.48 | 0.73 | 0.23 | 0.48 |
| 133 | 13.30 | O 75% | 0.31 | 0.35 | 0.33 | 0.33 |
| 134 | 13.62 | O 79% | 0.41 | 0.32 | 0.45 | 0.39 |
| 135 | 13.63 | O 79% | 0.22 | 0.45 | 0.28 | 0.32 |
| 136 | 13.72 | O 80% | 0.35 | 0.40 | 0.27 | 0.34 |
| 137 | 13.80 | O 80% | 0.32 | 0.49 | 0.35 | 0.39 |
| 138 | 13.84 | O 80% | 0.35 | 0.41 | 0.34 | 0.37 |
| 139 | 13.85 | O 80% | 0.30 | 0.45 | 0.40 | 0.39 |
| 140 | 13.90 | O 80% | 0.38 | 0.44 | 0.32 | 0.38 |
| 141 | 13.92 | O 80% | 0.31 | 0.41 | 0.40 | 0.37 |
| 142 | 13.96 | O 80% | 0.42 | 0.45 | 0.28 | 0.38 |
| 143 | 14.05 | O 82% | 0.40 | 0.54 | 0.33 | 0.42 |
| 144 | 14.23 | O 82% | 0.36 | 0.55 | 0.43 | 0.45 |
| 145 | 21.46 | O 80% | 0.48 | 0.29 | 0.57 | 0.45 |
| 146 | 21.81 | O 81% | 0.31 | 0.31 | 0.39 | 0.34 |
| 147 | 21.88 | O 81% | 0.54 | 0.34 | 0.51 | 0.46 |
| 148 | 22.03 | O 81% | 0.37 | 0.23 | 0.44 | 0.35 |
| 149 | 22.13 | O 81% | 0.22 | 0.32 | 0.20 | 0.25 |
| 150 | 22.18 | O 81% | 0.27 | 0.26 | 0.26 | 0.26 |
| 151 | 22.22 | O 81% | 0.24 | 0.27 | 0.23 | 0.25 |
| 152 | 22.31 | O 81% | 0.31 | 0.24 | 0.35 | 0.30 |
| 153 | 22.40 | O 81% | 0.20 | 0.23 | 0.18 | 0.20 |
| 154 | 22.43 | O 81% | 0.29 | 0.24 | 0.32 | 0.28 |
| 155 | 22.52 | O 81% | 0.26 | 0.23 | 0.27 | 0.25 |
| 156 | 22.61 | O 81% | 0.11 | 0.23 | 0.04 | 0.13 |
| 157 | 22.66 | O 81% | 0.32 | 0.21 | 0.27 | 0.27 |
| 158 | 22.79 | O 81% | 0.16 | 0.21 | 0.19 | 0.18 |
| 159 | 22.81 | O 82% | 0.39 | 0.28 | 0.40 | 0.36 |
| 160 | 22.91 | O 82% | 0.24 | 0.23 | 0.23 | 0.24 |
| 161 | 23.11 | O 82% | 0.33 | 0.24 | 0.28 | 0.28 |
| 162 | 23.14 | O 82% | 0.35 | 0.28 | 0.28 | 0.30 |
| 163 | 23.26 | O 82% | 0.39 | 0.25 | 0.35 | 0.33 |
| 164 | 23.32 | O 82% | 0.29 | 0.28 | 0.34 | 0.30 |
| 165 | 23.42 | O 83% | 0.31 | 0.23 | 0.22 | 0.25 |
| 166 | 23.54 | O 83% | 0.30 | 0.25 | 0.25 | 0.27 |
| 167 | 23.65 | O 82% | 0.26 | 0.30 | 0.23 | 0.26 |
| 168 | 23.70 | O 82% | 0.28 | 0.24 | 0.25 | 0.25 |
| 169 | 24.19 | O 89% | 0.29 | 0.32 | 0.29 | 0.30 |
| 170 | 24.30 | O 88% | 0.25 | 0.35 | 0.25 | 0.28 |
| 171 | 24.33 | O 88% | 0.29 | 0.32 | 0.27 | 0.29 |
| 172 | 24.43 | O 89% | 0.18 | 0.28 | 0.25 | 0.24 |
| 173 | 24.48 | O 89% | 0.20 | 0.27 | 0.21 | 0.23 |
| 174 | 24.49 | O 89% | 0.22 | 0.30 | 0.28 | 0.27 |
| 175 | 24.55 | O 88% | 0.24 | 0.29 | 0.27 | 0.27 |
| 176 | 24.62 | O 88% | 0.29 | 0.32 | 0.24 | 0.28 |
| 177 | 24.68 | O 87% | 0.22 | 0.30 | 0.24 | 0.25 |
| 178 | 24.85 | O 88% | 0.17 | 0.28 | 0.17 | 0.21 |
| 179 | 24.87 | O 87% | 0.17 | 0.27 | 0.22 | 0.22 |
| 180 | 25.05 | O 88% | 0.15 | 0.27 | 0.15 | 0.19 |

Over the whole mesh, with the branches numbered by frequency at each wave vector:

| Branch | Range (THz) | Mean γ | Its standard deviation | Heat capacity at 300 K (k) | Mostly |
| --- | --- | --- | --- | --- | --- |
| 1 | 0.06i to 1.19 | 0.79 | 3.77 | 0.992 | Se 27% |
| 2 | 0.22 to 1.31 | 1.94 | 0.75 | 0.998 | Pb 32% |
| 3 | 0.45 to 1.41 | 2.31 | 0.90 | 0.997 | Pb 39% |
| 4 | 1.12 to 1.47 | 2.30 | 0.81 | 0.996 | Pb 47% |
| 5 | 1.24 to 1.52 | 2.13 | 0.77 | 0.996 | Pb 50% |
| 6 | 1.38 to 1.63 | 1.61 | 0.41 | 0.995 | Pb 38% |
| 7 | 1.44 to 1.68 | 1.53 | 0.39 | 0.995 | Pb 36% |
| 8 | 1.50 to 1.73 | 1.54 | 0.36 | 0.994 | Pb 33% |
| 9 | 1.61 to 1.80 | 1.56 | 0.30 | 0.994 | Pb 28% |
| 10 | 1.67 to 1.86 | 1.60 | 0.38 | 0.993 | Pb 28% |
| 11 | 1.72 to 1.90 | 1.62 | 0.37 | 0.993 | Pb 26% |
| 12 | 1.80 to 1.95 | 1.62 | 0.33 | 0.992 | Ba 28% |
| 13 | 1.86 to 2.01 | 1.54 | 0.26 | 0.992 | Ba 30% |
| 14 | 1.92 to 2.09 | 1.52 | 0.26 | 0.992 | Ba 32% |
| 15 | 1.98 to 2.15 | 1.63 | 0.29 | 0.991 | Ba 34% |
| 16 | 2.03 to 2.22 | 1.51 | 0.27 | 0.991 | Ba 34% |
| 17 | 2.10 to 2.25 | 1.46 | 0.26 | 0.990 | Ba 36% |
| 18 | 2.15 to 2.30 | 1.58 | 0.23 | 0.990 | Ba 38% |
| 19 | 2.20 to 2.34 | 1.55 | 0.21 | 0.989 | Ba 38% |
| 20 | 2.25 to 2.37 | 1.60 | 0.23 | 0.989 | Ba 39% |
| 21 | 2.30 to 2.43 | 1.55 | 0.21 | 0.988 | Ba 39% |
| 22 | 2.35 to 2.48 | 1.49 | 0.21 | 0.988 | Ba 40% |
| 23 | 2.40 to 2.52 | 1.47 | 0.19 | 0.987 | Ba 40% |
| 24 | 2.44 to 2.56 | 1.44 | 0.19 | 0.987 | Ba 38% |
| 25 | 2.46 to 2.63 | 1.48 | 0.20 | 0.986 | Ba 38% |
| 26 | 2.50 to 2.66 | 1.44 | 0.19 | 0.986 | Ba 36% |
| 27 | 2.55 to 2.69 | 1.43 | 0.19 | 0.985 | Ba 37% |
| 28 | 2.58 to 2.72 | 1.46 | 0.22 | 0.985 | Ba 35% |
| 29 | 2.64 to 2.77 | 1.50 | 0.22 | 0.984 | Ba 36% |
| 30 | 2.68 to 2.80 | 1.48 | 0.22 | 0.984 | Ba 35% |
| 31 | 2.74 to 2.84 | 1.54 | 0.19 | 0.984 | Ba 32% |
| 32 | 2.76 to 2.87 | 1.58 | 0.21 | 0.983 | Ba 32% |
| 33 | 2.80 to 2.91 | 1.55 | 0.18 | 0.983 | Ba 31% |
| 34 | 2.83 to 2.96 | 1.66 | 0.23 | 0.982 | Ba 30% |
| 35 | 2.89 to 3.01 | 1.63 | 0.20 | 0.982 | Se 33% |
| 36 | 2.93 to 3.06 | 1.67 | 0.20 | 0.981 | Se 34% |
| 37 | 2.98 to 3.08 | 1.60 | 0.18 | 0.981 | Se 34% |
| 38 | 3.03 to 3.13 | 1.65 | 0.20 | 0.980 | Se 34% |
| 39 | 3.08 to 3.18 | 1.61 | 0.19 | 0.979 | Se 33% |
| 40 | 3.11 to 3.22 | 1.61 | 0.15 | 0.979 | Se 34% |
| 41 | 3.15 to 3.29 | 1.59 | 0.16 | 0.978 | Se 35% |
| 42 | 3.22 to 3.33 | 1.57 | 0.16 | 0.977 | Se 38% |
| 43 | 3.26 to 3.36 | 1.58 | 0.17 | 0.977 | Se 38% |
| 44 | 3.32 to 3.40 | 1.58 | 0.16 | 0.976 | Se 38% |
| 45 | 3.36 to 3.46 | 1.62 | 0.15 | 0.976 | Se 37% |
| 46 | 3.39 to 3.50 | 1.65 | 0.16 | 0.975 | Se 38% |
| 47 | 3.45 to 3.58 | 1.68 | 0.18 | 0.974 | Se 37% |
| 48 | 3.50 to 3.62 | 1.69 | 0.16 | 0.974 | Se 36% |
| 49 | 3.54 to 3.64 | 1.69 | 0.14 | 0.973 | Se 37% |
| 50 | 3.60 to 3.70 | 1.72 | 0.14 | 0.972 | Se 36% |
| 51 | 3.64 to 3.73 | 1.78 | 0.14 | 0.972 | Se 37% |
| 52 | 3.67 to 3.79 | 1.81 | 0.12 | 0.971 | Se 37% |
| 53 | 3.72 to 3.83 | 1.79 | 0.15 | 0.970 | Se 37% |
| 54 | 3.77 to 3.86 | 1.84 | 0.12 | 0.970 | Se 34% |
| 55 | 3.81 to 3.91 | 1.80 | 0.13 | 0.969 | Se 38% |
| 56 | 3.85 to 3.96 | 1.82 | 0.13 | 0.968 | Se 39% |
| 57 | 3.90 to 4.02 | 1.81 | 0.13 | 0.967 | Se 43% |
| 58 | 3.98 to 4.06 | 1.82 | 0.13 | 0.966 | Se 41% |
| 59 | 4.02 to 4.12 | 1.81 | 0.13 | 0.966 | Se 40% |
| 60 | 4.06 to 4.18 | 1.78 | 0.11 | 0.965 | Se 40% |
| 61 | 4.11 to 4.22 | 1.79 | 0.11 | 0.964 | Se 39% |
| 62 | 4.17 to 4.25 | 1.75 | 0.12 | 0.963 | Se 39% |
| 63 | 4.20 to 4.29 | 1.75 | 0.13 | 0.962 | Se 39% |
| 64 | 4.25 to 4.34 | 1.73 | 0.11 | 0.962 | Se 39% |
| 65 | 4.31 to 4.38 | 1.71 | 0.10 | 0.961 | Se 39% |
| 66 | 4.35 to 4.43 | 1.67 | 0.10 | 0.960 | Se 39% |
| 67 | 4.39 to 4.46 | 1.66 | 0.09 | 0.959 | Se 38% |
| 68 | 4.42 to 4.53 | 1.60 | 0.09 | 0.959 | Se 37% |
| 69 | 4.45 to 4.57 | 1.54 | 0.09 | 0.958 | Se 35% |
| 70 | 4.50 to 4.63 | 1.58 | 0.11 | 0.957 | O 35% |
| 71 | 4.54 to 4.68 | 1.56 | 0.10 | 0.956 | O 36% |
| 72 | 4.62 to 4.75 | 1.63 | 0.10 | 0.955 | O 37% |
| 73 | 4.67 to 4.81 | 1.62 | 0.13 | 0.953 | O 46% |
| 74 | 4.77 to 4.88 | 1.64 | 0.12 | 0.952 | O 53% |
| 75 | 4.84 to 4.97 | 1.70 | 0.14 | 0.950 | O 57% |
| 76 | 4.93 to 5.03 | 1.76 | 0.16 | 0.949 | O 55% |
| 77 | 4.96 to 5.10 | 1.81 | 0.15 | 0.948 | O 60% |
| 78 | 5.02 to 5.19 | 1.81 | 0.18 | 0.946 | O 61% |
| 79 | 5.12 to 5.25 | 1.78 | 0.16 | 0.945 | O 65% |
| 80 | 5.19 to 5.30 | 1.86 | 0.11 | 0.943 | O 70% |
| 81 | 5.23 to 5.36 | 1.86 | 0.12 | 0.942 | O 72% |
| 82 | 5.31 to 5.44 | 1.85 | 0.12 | 0.941 | O 75% |
| 83 | 5.38 to 5.51 | 1.88 | 0.12 | 0.939 | O 77% |
| 84 | 5.40 to 5.55 | 1.87 | 0.11 | 0.938 | O 79% |
| 85 | 5.46 to 5.63 | 1.81 | 0.10 | 0.937 | O 80% |
| 86 | 5.56 to 5.68 | 1.90 | 0.10 | 0.935 | O 83% |
| 87 | 5.60 to 5.75 | 1.87 | 0.10 | 0.934 | O 84% |
| 88 | 5.68 to 5.82 | 1.86 | 0.08 | 0.933 | O 85% |
| 89 | 5.76 to 5.89 | 1.85 | 0.07 | 0.931 | O 86% |
| 90 | 5.81 to 5.95 | 1.86 | 0.07 | 0.930 | O 87% |
| 91 | 5.85 to 6.03 | 1.82 | 0.07 | 0.928 | O 87% |
| 92 | 5.91 to 6.07 | 1.84 | 0.08 | 0.927 | O 88% |
| 93 | 6.00 to 6.11 | 1.80 | 0.08 | 0.925 | O 89% |
| 94 | 6.05 to 6.16 | 1.79 | 0.05 | 0.924 | O 90% |
| 95 | 6.11 to 6.23 | 1.75 | 0.08 | 0.923 | O 91% |
| 96 | 6.17 to 6.29 | 1.73 | 0.06 | 0.921 | O 91% |
| 97 | 6.21 to 6.33 | 1.75 | 0.07 | 0.920 | O 91% |
| 98 | 6.27 to 6.41 | 1.74 | 0.05 | 0.919 | O 91% |
| 99 | 6.33 to 6.45 | 1.73 | 0.06 | 0.918 | O 91% |
| 100 | 6.35 to 6.50 | 1.69 | 0.06 | 0.916 | O 92% |
| 101 | 6.41 to 6.56 | 1.71 | 0.04 | 0.915 | O 91% |
| 102 | 6.49 to 6.63 | 1.68 | 0.07 | 0.914 | O 92% |
| 103 | 6.52 to 6.71 | 1.69 | 0.06 | 0.912 | O 91% |
| 104 | 6.56 to 6.74 | 1.68 | 0.08 | 0.910 | O 91% |
| 105 | 6.61 to 6.84 | 1.70 | 0.07 | 0.909 | O 90% |
| 106 | 6.71 to 6.90 | 1.72 | 0.05 | 0.907 | O 91% |
| 107 | 6.80 to 7.01 | 1.72 | 0.04 | 0.905 | O 92% |
| 108 | 6.88 to 7.10 | 1.68 | 0.07 | 0.902 | O 91% |
| 109 | 10.56 to 10.68 | 0.69 | 0.01 | 0.791 | O 90% |
| 110 | 10.81 to 10.94 | 0.61 | 0.02 | 0.782 | O 90% |
| 111 | 10.96 to 11.12 | 0.60 | 0.01 | 0.776 | O 90% |
| 112 | 11.16 to 11.26 | 0.50 | 0.03 | 0.770 | O 90% |
| 113 | 11.23 to 11.35 | 0.55 | 0.03 | 0.767 | O 91% |
| 114 | 11.30 to 11.42 | 0.55 | 0.02 | 0.765 | O 91% |
| 115 | 11.37 to 11.49 | 0.52 | 0.03 | 0.762 | O 91% |
| 116 | 11.45 to 11.55 | 0.52 | 0.02 | 0.760 | O 91% |
| 117 | 11.52 to 11.62 | 0.55 | 0.03 | 0.758 | O 91% |
| 118 | 11.58 to 11.67 | 0.49 | 0.02 | 0.756 | O 91% |
| 119 | 11.65 to 11.77 | 0.52 | 0.02 | 0.753 | O 91% |
| 120 | 11.72 to 11.81 | 0.50 | 0.02 | 0.750 | O 91% |
| 121 | 11.79 to 11.89 | 0.51 | 0.02 | 0.748 | O 91% |
| 122 | 11.81 to 11.96 | 0.49 | 0.03 | 0.746 | O 91% |
| 123 | 11.84 to 11.99 | 0.46 | 0.04 | 0.745 | O 92% |
| 124 | 11.91 to 12.05 | 0.47 | 0.03 | 0.743 | O 91% |
| 125 | 12.01 to 12.08 | 0.48 | 0.03 | 0.740 | O 91% |
| 126 | 12.06 to 12.13 | 0.49 | 0.03 | 0.739 | O 91% |
| 127 | 12.12 to 12.18 | 0.49 | 0.04 | 0.737 | O 91% |
| 128 | 12.15 to 12.23 | 0.51 | 0.03 | 0.735 | O 92% |
| 129 | 12.24 to 12.31 | 0.47 | 0.03 | 0.732 | O 91% |
| 130 | 12.30 to 12.42 | 0.46 | 0.02 | 0.729 | O 91% |
| 131 | 12.37 to 12.48 | 0.48 | 0.01 | 0.727 | O 92% |
| 132 | 12.44 to 12.58 | 0.50 | 0.02 | 0.724 | O 92% |
| 133 | 13.31 to 13.57 | 0.35 | 0.02 | 0.688 | O 77% |
| 134 | 13.50 to 13.65 | 0.36 | 0.01 | 0.684 | O 79% |
| 135 | 13.60 to 13.73 | 0.37 | 0.02 | 0.682 | O 79% |
| 136 | 13.66 to 13.80 | 0.35 | 0.02 | 0.679 | O 79% |
| 137 | 13.72 to 13.87 | 0.36 | 0.02 | 0.677 | O 80% |
| 138 | 13.80 to 13.91 | 0.36 | 0.02 | 0.675 | O 80% |
| 139 | 13.83 to 13.98 | 0.38 | 0.02 | 0.673 | O 80% |
| 140 | 13.87 to 14.06 | 0.40 | 0.02 | 0.671 | O 81% |
| 141 | 13.91 to 14.10 | 0.40 | 0.02 | 0.669 | O 81% |
| 142 | 13.96 to 14.17 | 0.41 | 0.02 | 0.667 | O 81% |
| 143 | 14.04 to 14.26 | 0.42 | 0.02 | 0.664 | O 82% |
| 144 | 14.15 to 14.42 | 0.43 | 0.01 | 0.659 | O 82% |
| 145 | 21.46 to 21.70 | 0.45 | 0.01 | 0.403 | O 81% |
| 146 | 21.78 to 21.94 | 0.37 | 0.03 | 0.394 | O 81% |
| 147 | 21.85 to 22.00 | 0.39 | 0.04 | 0.392 | O 81% |
| 148 | 22.03 to 22.14 | 0.31 | 0.04 | 0.387 | O 81% |
| 149 | 22.08 to 22.19 | 0.29 | 0.05 | 0.385 | O 81% |
| 150 | 22.15 to 22.25 | 0.28 | 0.03 | 0.383 | O 81% |
| 151 | 22.21 to 22.31 | 0.26 | 0.04 | 0.382 | O 81% |
| 152 | 22.26 to 22.41 | 0.24 | 0.04 | 0.379 | O 81% |
| 153 | 22.33 to 22.47 | 0.23 | 0.04 | 0.377 | O 81% |
| 154 | 22.43 to 22.53 | 0.25 | 0.04 | 0.375 | O 81% |
| 155 | 22.51 to 22.63 | 0.26 | 0.04 | 0.373 | O 81% |
| 156 | 22.56 to 22.69 | 0.25 | 0.04 | 0.371 | O 81% |
| 157 | 22.63 to 22.77 | 0.25 | 0.04 | 0.368 | O 81% |
| 158 | 22.71 to 22.87 | 0.27 | 0.04 | 0.365 | O 81% |
| 159 | 22.77 to 22.95 | 0.25 | 0.04 | 0.363 | O 82% |
| 160 | 22.90 to 23.10 | 0.26 | 0.03 | 0.360 | O 82% |
| 161 | 22.98 to 23.18 | 0.27 | 0.03 | 0.357 | O 82% |
| 162 | 23.07 to 23.28 | 0.28 | 0.02 | 0.355 | O 82% |
| 163 | 23.19 to 23.43 | 0.29 | 0.03 | 0.351 | O 82% |
| 164 | 23.30 to 23.55 | 0.27 | 0.03 | 0.348 | O 82% |
| 165 | 23.38 to 23.65 | 0.27 | 0.02 | 0.345 | O 83% |
| 166 | 23.49 to 23.74 | 0.27 | 0.02 | 0.342 | O 83% |
| 167 | 23.57 to 23.91 | 0.25 | 0.03 | 0.339 | O 83% |
| 168 | 23.68 to 24.11 | 0.29 | 0.03 | 0.335 | O 84% |
| 169 | 24.15 to 24.29 | 0.29 | 0.01 | 0.325 | O 88% |
| 170 | 24.25 to 24.39 | 0.28 | 0.02 | 0.323 | O 88% |
| 171 | 24.31 to 24.46 | 0.28 | 0.02 | 0.321 | O 88% |
| 172 | 24.41 to 24.51 | 0.26 | 0.02 | 0.319 | O 88% |
| 173 | 24.47 to 24.55 | 0.25 | 0.02 | 0.318 | O 88% |
| 174 | 24.49 to 24.60 | 0.26 | 0.02 | 0.316 | O 88% |
| 175 | 24.55 to 24.67 | 0.26 | 0.02 | 0.315 | O 88% |
| 176 | 24.61 to 24.72 | 0.25 | 0.02 | 0.313 | O 88% |
| 177 | 24.66 to 24.77 | 0.26 | 0.03 | 0.312 | O 87% |
| 178 | 24.70 to 24.88 | 0.22 | 0.02 | 0.310 | O 88% |
| 179 | 24.83 to 25.06 | 0.22 | 0.01 | 0.306 | O 88% |
| 180 | 24.95 to 25.23 | 0.21 | 0.01 | 0.302 | O 87% |

#### Expansion to first order

Warming at a fixed cell builds up a thermal pressure, positive in compression, whose slope with temperature is Σ c·γᵢ/V over the modes, where c is a mode's heat capacity. Letting the cell yield turns that into α = S·Σ c·γ/V. At 300 K, Cv = 2.3776 k per atom and V = 16.265 Å³ per atom, so Cv/V = 2.0182 MPa/K.

| Direction | γ, weighted by heat capacity | Thermal pressure's slope (MPa/K) | α (10⁻⁶/K) |
| --- | --- | --- | --- |
| xx | 1.218 | 2.459 | 17.73 |
| yy | 1.657 | 3.345 | 25.70 |
| zz | 1.138 | 2.297 | 4.93 |
| yz | 0.108 | 0.217 | 25.35 |
| xz | 0.132 | 0.266 | 11.06 |
| xy | 0.029 | 0.059 | 26.08 |

The first three add up to a volume coefficient of 48.4×10⁻⁶/K, and the shears are engineering strains. The tensor's principal values are −1.1, 9.0, 40.5×10⁻⁶/K. Zero-point motion alone swells the static cell by 0.70% in volume. The heat capacity at constant pressure adds T·V·α·C·α, which is 0.0533 k per atom at 300 K.

| T (K) | γ = αBV/Cv | α along a (10⁻⁶/K) | along b | along c | α volume | Volume over the static one (%) | Cp (J/(K mol of atoms)) |
| --- | --- | --- | --- | --- | --- | --- | --- |
| 30 | 1.617 | 3.05 | 5.53 | −4.56 | 7.78 | 0.711 | 2.611 |
| 40 | 1.619 | 4.79 | 8.22 | −4.83 | 12.88 | 0.721 | 4.319 |
| 50 | 1.627 | 6.53 | 10.53 | −4.67 | 17.81 | 0.737 | 5.948 |
| 75 | 1.632 | 10.10 | 14.69 | −3.73 | 27.68 | 0.794 | 9.231 |
| 100 | 1.608 | 12.45 | 17.22 | −2.85 | 34.10 | 0.872 | 11.570 |
| 125 | 1.569 | 13.99 | 18.82 | −2.20 | 38.30 | 0.963 | 13.354 |
| 150 | 1.525 | 15.05 | 19.90 | −1.71 | 41.17 | 1.063 | 14.803 |
| 200 | 1.442 | 16.39 | 21.22 | −1.05 | 44.80 | 1.278 | 17.092 |
| 250 | 1.376 | 17.20 | 21.98 | −0.64 | 46.95 | 1.508 | 18.846 |
| 300 | 1.326 | 17.73 | 22.46 | −0.35 | 48.36 | 1.747 | 20.212 |
| 350 | 1.289 | 18.10 | 22.79 | −0.15 | 49.33 | 1.991 | 21.279 |
| 400 | 1.262 | 18.37 | 23.01 | 0.00 | 50.02 | 2.239 | 22.120 |
| 450 | 1.241 | 18.57 | 23.18 | 0.11 | 50.54 | 2.491 | 22.791 |
| 500 | 1.225 | 18.72 | 23.30 | 0.20 | 50.92 | 2.745 | 23.336 |
| 600 | 1.204 | 18.93 | 23.47 | 0.31 | 51.46 | 3.257 | 24.164 |
| 700 | 1.190 | 19.06 | 23.58 | 0.39 | 51.80 | 3.773 | 24.768 |

Under 30 K the mesh is too coarse for the few modes that count. By 800 K the strain from warming has passed 1.7% in the mean or 3% in one direction, and a theory of first order gives no value.

#### The quasi-harmonic approximation over volume

At each of these volumes the cell's shape and the atoms were relaxed in the static potential, and the phonons were calculated again. Energies are in meV per atom, the static one being measured from the static minimum.

| Change (%) | Volume (Å³/atom) | Static energy | Static pressure (GPa) | Lowest mode (THz) | Mean (THz) | Phonons' free energy at 0 K | 300 K | 600 K | 900 K | In the fit |
| --- | --- | --- | --- | --- | --- | --- | --- | --- | --- | --- |
| −3.5 | 15.696 | 3.73 | 2.181 | 0.05 | 9.773 | 60.63 | 20.18 | −84.67 | −226.54 | yes |
| −2.0 | 15.940 | 1.18 | 1.188 | 0.03 | 9.668 | 59.97 | 18.64 | −87.52 | −230.76 | yes |
| −1.0 | 16.102 | 0.29 | 0.574 | 0.04 | 9.599 | 59.55 | 17.62 | −89.42 | −233.57 | yes |
| 0.0 | 16.265 | 0.00 | 0.000 | 0.03i | 9.534 | 59.15 | 16.62 | −91.27 | −236.30 | yes |
| 1.0 | 16.428 | 0.27 | −0.534 | 0.06i | 9.472 | 58.76 | 15.66 | −93.07 | −238.95 | yes |
| 2.0 | 16.590 | 1.07 | −1.030 | 0.07i | 9.413 | 58.40 | 14.71 | −94.84 | −241.57 | yes |
| 3.5 | 16.834 | 3.16 | −1.698 | 0.08i | 9.328 | 57.87 | 13.29 | −97.52 | −245.54 | yes |
| 5.0 | 17.078 | 6.21 | −2.293 | 0.10i | 9.252 | 57.40 | 11.97 | −100.01 | −249.23 | yes |
| 7.0 | 17.403 | 11.58 | −2.975 | 0.19i | 9.151 | 56.77 | 9.99 | −103.77 | −254.81 | yes |
| 9.5 | 17.810 | 20.02 | −3.647 | 0.30i | 9.042 | 56.09 | 7.70 | −108.13 | −261.26 | yes |

Modes that are imaginary or under 0.1 THz are left out of the sums, and take their entropy with them. So the fit uses the longest run of volumes round the static one in which a real lowest mode keeps a third of its frequency, the share that is left out changes by under 0.05%, the cell relaxed, and the results lie on smooth curves.

The static energy is fitted by a third-order Birch–Murnaghan curve, which gives the calculated pressures within 0.04 GPa, and the phonons' free energy by a parabola, which misses it at 300 K by at most 0.102 meV per atom. Their sum F is least at the equilibrium volume. There B = V·∂²F/∂V², α = (∂s/∂V)/B with s the entropy, and Cp = Cv + T·V·B·α².

| T (K) | Volume (Å³/atom) | B (GPa) | α volume (10⁻⁶/K) | The same to first order | Cp (J/(K mol of atoms)) |
| --- | --- | --- | --- | --- | --- |
| 0 | 16.3770 | 54.2 | 0.0 | 0.0 | 0.000 |
| 50 | 16.3828 | 53.9 | 19.1 | 17.8 | 6.036 |
| 75 | 16.3928 | 53.5 | 29.3 | 27.7 | 9.323 |
| 100 | 16.4066 | 53.1 | 36.1 | 34.1 | 11.654 |
| 125 | 16.4219 | 52.7 | 40.7 | 38.3 | 13.427 |
| 150 | 16.4394 | 52.3 | 44.0 | 41.2 | 14.867 |
| 200 | 16.4779 | 51.3 | 48.5 | 44.8 | 17.148 |
| 250 | 16.5192 | 50.4 | 51.6 | 47.0 | 18.898 |
| 300 | 16.5625 | 49.5 | 54.0 | 48.4 | 20.265 |
| 350 | 16.6085 | 48.6 | 56.0 | 49.3 | 21.337 |
| 400 | 16.6556 | 47.6 | 57.7 | 50.0 | 22.186 |
| 450 | 16.7047 | 46.7 | 59.4 | 50.5 | 22.871 |
| 500 | 16.7549 | 45.8 | 60.9 | 50.9 | 23.433 |
| 600 | 16.8596 | 43.9 | 63.9 | 51.5 | 24.310 |
| 700 | 16.9706 | 41.9 | 67.0 | 51.8 | 24.984 |
| 800 | 17.0874 | 40.0 | 70.2 | none | 25.547 |
| 900 | 17.2106 | 38.1 | 73.6 | none | 26.052 |
| 1000 | 17.3406 | 36.1 | 77.3 | none | 26.532 |

#### Error bars

The first-order calculation was repeated with a supercell of 180 atoms, a mesh of 6×4×4 and strains of ±1.0%. Its lowest mode is 0.59i THz. At 300 K the two runs give the following.

| Run | α along a (10⁻⁶/K) | along b | along c | α volume | γ = αBV/Cv | Static B (GPa) | Cp (J/(K mol of atoms)) | Entropy (J/(K mol of atoms)) |
| --- | --- | --- | --- | --- | --- | --- | --- | --- |
| Main | 17.73 | 22.46 | −0.35 | 48.36 | 1.33 | 55.34 | 20.21 | 26.52 |
| Repeated | 18.61 | 24.44 | −7.00 | 48.14 | 1.32 | 55.39 | 20.24 | 26.57 |

The fit over volume was repeated without an outer volume.

| Fit | B (GPa) | α volume (10⁻⁶/K) |
| --- | --- | --- |
| All volumes | 49.51 | 53.97 |
| Without the smallest | 49.54 | 53.55 |
| Without the largest | 49.87 | 53.47 |

The potential was tested against r²SCAN+rVV10 in a cell of 60 atoms of ordering F3-1, at rest and with every atom moved at random by about 0.06 Å along each axis, one way and then the opposite way. The part of the forces that changes sign is harmonic, and the part that keeps its sign is anharmonic.

| Part | DFT's rms force (eV/Å) | The potential's over DFT's, by least squares | Rms miss |
| --- | --- | --- | --- |
| Harmonic | 1.6254 | 0.98 | 3% |
| Anharmonic | 0.5633 | 0.99 | 2% |

Scaling each set of constants to match DFT gives a further row. The expansion goes as the cubic constants over the square of the harmonic ones, γ as their plain ratio, B as the harmonic ones, and the entropy as −1.5R times their logarithm.

| Value | Source | Arithmetic | Change |
| --- | --- | --- | --- |
| Volume expansion, first order (10⁻⁶/K) | supercell, mesh and strain | 48.14 − 48.36 | −0.22 |
| Volume expansion, first order (10⁻⁶/K) | the two theories | 53.97 − 48.36 | 5.61 |
| Volume expansion, first order (10⁻⁶/K) | the potential against DFT | 48.36 × (0.98²/0.99 − 1) | −1.45 |
| Volume expansion, quasi-harmonic over volume (10⁻⁶/K) | the two theories | 48.36 − 53.97 | −5.61 |
| Volume expansion, quasi-harmonic over volume (10⁻⁶/K) | the fit's range | 53.47 − 53.97 | −0.50 |
| Volume expansion, quasi-harmonic over volume (10⁻⁶/K) | the potential against DFT | 53.97 × (0.98²/0.99 − 1) | −1.61 |
| Grüneisen parameter, αBV/Cv | supercell, mesh and strain | 1.32 − 1.33 | −0.01 |
| Grüneisen parameter, αBV/Cv | the two theories | 5.61 × 0.0274, which is BV/Cv in 10⁶ K | 0.15 |
| Grüneisen parameter, αBV/Cv | the potential against DFT | 1.33 × (0.98/0.99 − 1) | −0.01 |
| Cp (J/(K mol of atoms)) | supercell, mesh and strain | 20.24 − 20.21 | 0.03 |
| Cp (J/(K mol of atoms)) | the expansion's bar | 2 × 5.80/50.55 × 0.44, which is Cp − Cv; 50.55 is the sum of the principal expansions without their signs | 0.10 |
| Vibrational entropy (J/(K mol of atoms)) | supercell, mesh and strain | 26.57 − 26.52 | 0.05 |
| Vibrational entropy (J/(K mol of atoms)) | the potential against DFT | 1.5R × ln 0.98 | −0.25 |
| Static bulk modulus (GPa) | supercell, mesh and strain | 55.39 − 55.34 | 0.05 |
| Static bulk modulus (GPa) | the potential against DFT | 55.34 × (1/0.98 − 1) | 1.13 |
| Bulk modulus, quasi-harmonic over volume (GPa) | the fit's range | 49.87 − 49.51 | 0.36 |
| Bulk modulus, quasi-harmonic over volume (GPa) | the potential against DFT | 49.51 × (1/0.98 − 1) | 1.01 |

A value's bar is the root of the sum of the squares of its changes, and at least one in the last place that is printed.

### The polymorph's values

| At 300 K | Value | Error bar | The bar covers | Spread among orderings |
| --- | --- | --- | --- | --- |
| Volume expansion, first order (10⁻⁶/K) | 50.2 | ±3.5 | supercell, mesh and strain; the two theories; the potential against DFT | 0.9 |
| Volume expansion, quasi-harmonic over volume (10⁻⁶/K) | 52.6 | ±3.1 | the two theories; the fit's range; the potential against DFT | 1.2 |
| Grüneisen parameter, αBV/Cv | 1.34 | ±0.08 | supercell, mesh and strain; the two theories; the potential against DFT | 0.01 |
| Cp (J/(K mol of atoms)) | 20.26 | ±0.07 | supercell, mesh and strain; the expansion's bar | 0.03 |
| Vibrational entropy (J/(K mol of atoms)) | 26.63 | ±0.26 | supercell, mesh and strain; the potential against DFT | 0.06 |
| Static bulk modulus (GPa) | 53.9 | ±1.1 | supercell, mesh and strain; the potential against DFT | 0.7 |
| Bulk modulus, quasi-harmonic over volume (GPa) | 49.1 | ±1.2 | the fit's range; the potential against DFT | 0.3 |
| Cp (J/(g K)) | 0.390 | ±0.001 | supercell, mesh and strain; the expansion's bar | 0.000 |
| Debye temperature of the hot limit, from the mean square frequency (K) | 762 | not calculated | nothing | 0 |

The linear expansion of ordering F3-89 at 300 K, to first order and in 10⁻⁶/K, is:

| Run | Along a | Along b | Along c | Least principal value | Middle | Greatest |
| --- | --- | --- | --- | --- | --- | --- |
| Main | 10.8 | 15.3 | 36.8 | −8.5 | 9.9 | 49.3 |
| Repeated with other settings | 12.8 | 17.2 | 35.6 | −11.7 | 11.7 | 52.2 |

As a test, six supercells were drawn from the harmonic phonons' own distribution of displacements, with zero-point motion. This is the rms force that the harmonic constants miss in them, as a share of the whole, at the first of 100, 300 and 600 K where it passes 40%. A large share need not shift an element's mean frequency much.

| T (K) | All atoms of ordering F3-89 | O | Se | Sr | Pb | Ba |
| --- | --- | --- | --- | --- | --- | --- |
| 300 | 26% | 28% | 23% | 34% | 49% | 29% |
| 600 | 40% | 43% | 33% | 48% | 76% | 42% |

| T (K) | All atoms of ordering F3-376 | O | Se | Sr | Pb | Ba |
| --- | --- | --- | --- | --- | --- | --- |
| 300 | 29% | 30% | 26% | 38% | 44% | 29% |
| 600 | 44% | 47% | 33% | 56% | 82% | 39% |

| T (K) | All atoms of ordering F3-1 | O | Se | Sr | Ba | Pb |
| --- | --- | --- | --- | --- | --- | --- |
| 300 | 26% | 28% | 23% | 36% | 31% | 46% |

Each error bar is the weighted mean of the orderings' own. No bar covers anharmonicity beyond the quasi-harmonic level or the functional's error. The test against DFT enters only as overall ratios of the forces in a fixed cell, and strains nothing, so the potential's error can be far over these bars, most of all in the bulk modulus. With the force constants interpolated between the supercell's own wave vectors, ordering F3-89 has imaginary modes down to 0.22i THz, which are left out of any sum that meets them. At q = (−1/19, −2/19, −2/19) in the conventional cell's reciprocal axes, interpolation gives 0.22i THz, and a supercell that holds that wave vector gives 0.32 THz. So that mode is an artefact of the interpolation. With the force constants interpolated between the supercell's own wave vectors, ordering F3-376 has imaginary modes down to 0.15i THz, which are left out of any sum that meets them. At q = (1/2, 0, 1/2) in the conventional cell's reciprocal axes, interpolation gives 0.15i THz, and a supercell that holds that wave vector gives 0.53 THz. So that mode is an artefact of the interpolation. With the force constants interpolated between the supercell's own wave vectors, ordering F3-1 has imaginary modes down to 0.22i THz, which are left out of any sum that meets them. At q = (1/2, 0, 1/2) in the conventional cell's reciprocal axes, interpolation gives 0.22i THz, and a supercell that holds that wave vector gives 0.59 THz. So that mode is an artefact of the interpolation. In ordering F3-89 40% of the rms force at 600 K isn't harmonic, so its values at that temperature and above are rough. For Pb in ordering F3-89 49% of the rms force isn't harmonic at 300 K, so that element's motion is rough from there. In ordering F3-376 44% of the rms force at 600 K isn't harmonic, so its values at that temperature and above are rough. For Pb in ordering F3-376 44% of the rms force isn't harmonic at 300 K, so that element's motion is rough from there. For Pb in ordering F3-1 46% of the rms force isn't harmonic at 300 K, so that element's motion is rough from there. No separate long-range electric term is added to the phonons, so the splitting of longitudinal from transverse optical modes is missing at Γ and rough near it. Values above room temperature assume that the phase survives.

## Inelastic neutron scattering of polymorph F3

The phonons here are calculated in the learned interatomic potential that was used for the structure search.

A neutron that creates a phonon loses that phonon's energy, so the scattering at each momentum transfer Q maps the spectrum. For one mode of angular frequency ω and eigenvector e, the strength is |Σ b·exp(−Q·U·Q/2)·(Q·e)/√m|²·(n + 1)·ħ/(2ω). Σ runs over the primitive cell's N atoms, b is the natural element's coherent scattering length in pymatgen's table, U the atom's mean square displacement, m its mass and n the mode's occupation. The dynamical matrix is taken at Q with the atoms' positions in its phases, so e already holds the phase factor through which the atoms interfere. S(Q, E) is the sum of the strengths in an energy bin, averaged over the directions of Q, and divided by N and by the bin's width. Modes under 0.1 THz are left out.

Polymorph F3 is an ensemble of orderings. This covers ordering F3-89 (P1, 60 atoms), ordering F3-376 (P1, 60 atoms) and ordering F3-1 (P1, 60 atoms), which stand for 57%, 21% and 18% of its weight at 300 K, each for itself and for any uncalculated orderings that are assigned to it.

### Ordering F3-89

The phonons are the learned potential's, from a supercell of 420 atoms. In each of 40 shells of Q, 0.25 1/Å thick, 100 vectors were drawn at random. The table gives S(Q, E) in thousandths of fm² per meV and atom, averaged over ranges of Q in 1/Å. Empty rows are skipped. Below the optical modes the scattering comes from few of the vectors, and is the least sure. Warming fills the low modes, but its thermal factor also weakens every one-phonon line, so the warm spectrum can lie under the cold one at high energies.

| Energy (meV) | 20 K, Q 0 to 2 | 20 K, Q 2 to 4 | 20 K, Q 4 to 6 | 20 K, Q 6 to 8 | 20 K, Q 8 to 10 | 300 K, Q 2 to 10 |
| --- | --- | --- | --- | --- | --- | --- |
| 0.0 to 2.6 | 1.0 | 10.8 | 39.3 | 60.5 | 144.5 | 365.9 |
| 2.6 to 5.2 | 3.0 | 28.8 | 76.3 | 137.0 | 181.7 | 342.9 |
| 5.2 to 7.8 | 5.2 | 45.4 | 120.1 | 203.7 | 286.8 | 367.8 |
| 7.8 to 10.3 | 4.3 | 40.0 | 112.7 | 179.3 | 276.4 | 275.9 |
| 10.3 to 12.9 | 4.6 | 38.6 | 115.4 | 186.0 | 282.6 | 233.4 |
| 12.9 to 15.5 | 4.9 | 32.5 | 102.6 | 152.8 | 243.8 | 171.5 |
| 15.5 to 18.1 | 5.3 | 30.9 | 95.1 | 151.5 | 237.5 | 147.2 |
| 18.1 to 20.7 | 4.2 | 29.9 | 79.2 | 131.1 | 198.3 | 112.3 |
| 20.7 to 23.3 | 3.0 | 27.7 | 72.5 | 122.2 | 173.5 | 90.6 |
| 23.3 to 25.9 | 3.6 | 30.6 | 75.7 | 129.4 | 186.2 | 89.3 |
| 25.9 to 28.5 | 4.2 | 28.4 | 70.8 | 127.7 | 176.1 | 81.8 |
| 28.5 to 31.0 | 1.1 | 7.0 | 18.9 | 32.5 | 45.6 | 20.9 |
| 44.0 to 46.6 | 1.1 | 6.7 | 17.9 | 32.8 | 45.2 | 14.8 |
| 46.6 to 49.1 | 2.5 | 14.4 | 37.6 | 67.2 | 97.0 | 33.5 |
| 49.1 to 51.7 | 2.5 | 14.3 | 36.7 | 65.2 | 93.0 | 33.1 |
| 51.7 to 54.3 | 0.3 | 1.5 | 3.9 | 7.0 | 10.5 | 3.6 |
| 54.3 to 56.9 | 1.0 | 6.3 | 16.9 | 31.0 | 43.3 | 14.6 |
| 56.9 to 59.5 | 1.4 | 8.7 | 21.3 | 37.6 | 56.5 | 18.8 |
| 59.5 to 62.1 | 0.0 | 0.0 | 0.1 | 0.1 | 0.1 | 0.1 |
| 87.9 to 90.5 | 0.3 | 3.5 | 6.6 | 12.0 | 16.6 | 5.9 |
| 90.5 to 93.1 | 0.6 | 5.7 | 12.1 | 23.5 | 33.1 | 11.0 |
| 93.1 to 95.7 | 0.9 | 7.4 | 15.5 | 30.8 | 42.5 | 14.1 |
| 95.7 to 98.3 | 0.7 | 5.0 | 10.8 | 20.4 | 28.8 | 9.5 |
| 98.3 to 100.9 | 0.7 | 2.9 | 7.1 | 14.7 | 20.5 | 6.5 |
| 100.9 to 103.5 | 1.5 | 5.9 | 14.2 | 27.9 | 39.9 | 12.4 |
| 103.5 to 106.0 | 0.2 | 1.1 | 2.2 | 4.5 | 6.5 | 2.0 |

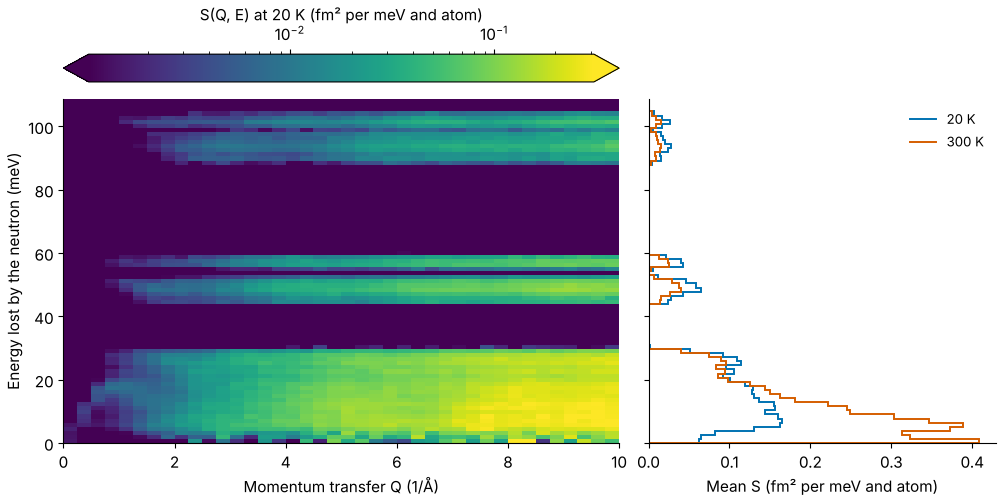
The coherent one-phonon scattering by a powder of ordering F3-89 at 20 K (left, on a logarithmic scale), and its mean over Q from 2 to 10 1/Å at two temperatures (right). The speckle comes from sampling 100 vectors in each shell of Q.

These are the peaks of the mean spectrum at 20 K. A peak is a bin, 1.29 meV wide, that stands over three combined standard errors above the dip between it and any higher one. The search starts after the first bin that lies wholly above 0.1 THz, and at most the ten highest are listed.

| Energy (meV) | THz | S (fm² per meV and atom) | Standard error of S over ten batches of directions |
| --- | --- | --- | --- |
| 7.1 | 1.72 | 0.1650 | ±0.0037 |
| 11.0 | 2.66 | 0.1568 | ±0.0017 |
| 22.6 | 5.47 | 0.1058 | ±0.0011 |
| 25.2 | 6.10 | 0.1147 | ±0.0008 |
| 48.5 | 11.73 | 0.0652 | ±0.0008 |
| 56.3 | 13.60 | 0.0428 | ±0.0006 |
| 93.8 | 22.67 | 0.0272 | ±0.0003 |
| 101.5 | 24.55 | 0.0271 | ±0.0006 |

### Ordering F3-376

The phonons are the learned potential's, from a supercell of 420 atoms. In each of 40 shells of Q, 0.25 1/Å thick, 100 vectors were drawn at random. The table gives S(Q, E) in thousandths of fm² per meV and atom, averaged over ranges of Q in 1/Å. Empty rows are skipped. Below the optical modes the scattering comes from few of the vectors, and is the least sure. Warming fills the low modes, but its thermal factor also weakens every one-phonon line, so the warm spectrum can lie under the cold one at high energies.

| Energy (meV) | 20 K, Q 0 to 2 | 20 K, Q 2 to 4 | 20 K, Q 4 to 6 | 20 K, Q 6 to 8 | 20 K, Q 8 to 10 | 300 K, Q 2 to 10 |
| --- | --- | --- | --- | --- | --- | --- |
| 0.0 to 2.6 | 1.4 | 19.0 | 39.6 | 69.3 | 122.5 | 356.9 |
| 2.6 to 5.2 | 2.7 | 25.4 | 73.8 | 121.5 | 161.9 | 315.5 |
| 5.2 to 7.8 | 5.2 | 46.2 | 124.4 | 209.9 | 307.6 | 394.0 |
| 7.8 to 10.3 | 4.6 | 40.7 | 114.6 | 190.4 | 283.9 | 286.1 |
| 10.3 to 12.9 | 4.8 | 40.4 | 120.2 | 192.3 | 292.6 | 242.1 |
| 12.9 to 15.5 | 4.8 | 32.4 | 100.0 | 151.8 | 236.4 | 169.0 |
| 15.5 to 18.1 | 5.4 | 31.7 | 94.6 | 149.2 | 237.6 | 147.9 |
| 18.1 to 20.7 | 3.9 | 27.8 | 76.2 | 127.1 | 194.4 | 109.4 |
| 20.7 to 23.3 | 3.1 | 28.9 | 73.5 | 125.4 | 178.3 | 93.9 |
| 23.3 to 25.9 | 3.9 | 32.0 | 80.2 | 139.1 | 196.8 | 95.3 |
| 25.9 to 28.5 | 4.3 | 29.4 | 74.5 | 129.2 | 183.2 | 84.8 |
| 28.5 to 31.0 | 0.7 | 4.0 | 10.8 | 19.9 | 27.1 | 12.4 |
| 44.0 to 46.6 | 1.0 | 6.5 | 17.1 | 29.3 | 43.5 | 14.1 |
| 46.6 to 49.2 | 2.7 | 15.6 | 40.2 | 73.3 | 103.0 | 35.9 |
| 49.2 to 51.7 | 2.4 | 13.4 | 34.8 | 62.4 | 88.9 | 31.7 |
| 51.7 to 54.3 | 0.2 | 1.5 | 3.7 | 7.0 | 9.2 | 3.4 |
| 54.3 to 56.9 | 1.0 | 6.2 | 17.2 | 30.8 | 43.0 | 14.7 |
| 56.9 to 59.5 | 1.4 | 8.8 | 21.2 | 37.9 | 55.9 | 18.8 |
| 59.5 to 62.1 | 0.0 | 0.0 | 0.1 | 0.0 | 0.2 | 0.1 |
| 88.0 to 90.6 | 0.2 | 2.5 | 4.4 | 8.5 | 11.5 | 4.1 |
| 90.6 to 93.1 | 0.7 | 6.7 | 14.2 | 27.3 | 38.3 | 12.9 |
| 93.1 to 95.7 | 0.9 | 7.6 | 15.9 | 31.3 | 42.8 | 14.4 |
| 95.7 to 98.3 | 0.7 | 5.0 | 10.7 | 20.1 | 28.5 | 9.5 |
| 98.3 to 100.9 | 0.8 | 3.3 | 7.8 | 15.9 | 21.6 | 7.1 |
| 100.9 to 103.5 | 1.4 | 5.6 | 13.8 | 26.9 | 39.0 | 12.0 |
| 103.5 to 106.1 | 0.2 | 0.8 | 1.7 | 3.4 | 5.5 | 1.5 |

These are the peaks of the mean spectrum at 20 K. A peak is a bin, 1.29 meV wide, that stands over three combined standard errors above the dip between it and any higher one. The search starts after the first bin that lies wholly above 0.1 THz, and at most the ten highest are listed.

| Energy (meV) | THz | S (fm² per meV and atom) | Standard error of S over ten batches of directions |
| --- | --- | --- | --- |
| 5.8 | 1.41 | 0.1763 | ±0.0032 |
| 11.0 | 2.66 | 0.1661 | ±0.0015 |
| 21.3 | 5.16 | 0.1059 | ±0.0012 |
| 25.2 | 6.10 | 0.1138 | ±0.0008 |
| 48.5 | 11.73 | 0.0698 | ±0.0007 |
| 57.6 | 13.92 | 0.0454 | ±0.0003 |
| 93.8 | 22.68 | 0.0285 | ±0.0002 |
| 101.5 | 24.55 | 0.0285 | ±0.0004 |

### Ordering F3-1

The phonons are the learned potential's, from a supercell of 420 atoms. In each of 40 shells of Q, 0.25 1/Å thick, 100 vectors were drawn at random. The table gives S(Q, E) in thousandths of fm² per meV and atom, averaged over ranges of Q in 1/Å. Empty rows are skipped. Below the optical modes the scattering comes from few of the vectors, and is the least sure. Warming fills the low modes, but its thermal factor also weakens every one-phonon line, so the warm spectrum can lie under the cold one at high energies.

| Energy (meV) | 20 K, Q 0 to 2 | 20 K, Q 2 to 4 | 20 K, Q 4 to 6 | 20 K, Q 6 to 8 | 20 K, Q 8 to 10 | 300 K, Q 2 to 10 |
| --- | --- | --- | --- | --- | --- | --- |
| 0.0 to 2.6 | 0.8 | 11.2 | 34.3 | 54.5 | 118.3 | 327.4 |
| 2.6 to 5.2 | 1.7 | 20.1 | 52.8 | 93.3 | 143.6 | 277.3 |
| 5.2 to 7.8 | 4.5 | 39.3 | 110.0 | 189.4 | 263.2 | 369.2 |
| 7.8 to 10.3 | 4.6 | 39.8 | 113.6 | 188.6 | 286.7 | 302.2 |
| 10.3 to 12.9 | 4.8 | 41.1 | 121.4 | 195.1 | 299.1 | 259.0 |
| 12.9 to 15.5 | 5.1 | 35.4 | 109.0 | 168.8 | 258.5 | 193.6 |
| 15.5 to 18.1 | 5.3 | 32.4 | 96.2 | 151.0 | 238.0 | 154.5 |
| 18.1 to 20.7 | 3.9 | 26.5 | 73.6 | 118.5 | 188.5 | 109.1 |
| 20.7 to 23.3 | 3.0 | 28.9 | 75.0 | 129.5 | 185.6 | 100.4 |
| 23.3 to 25.8 | 3.9 | 33.4 | 82.9 | 141.6 | 202.2 | 102.5 |
| 25.8 to 28.4 | 4.6 | 30.7 | 76.8 | 138.4 | 186.1 | 91.8 |
| 28.4 to 31.0 | 0.7 | 3.8 | 10.9 | 19.5 | 29.5 | 12.8 |
| 41.3 to 43.9 | 0.2 | 1.3 | 3.1 | 5.9 | 8.1 | 2.9 |
| 43.9 to 46.5 | 0.8 | 5.3 | 13.8 | 24.2 | 35.7 | 12.3 |
| 46.5 to 49.1 | 2.5 | 14.3 | 37.2 | 69.0 | 95.6 | 35.0 |
| 49.1 to 51.7 | 2.8 | 15.5 | 40.0 | 70.3 | 102.7 | 37.8 |
| 51.7 to 54.3 | 0.1 | 0.8 | 2.1 | 3.6 | 5.2 | 1.9 |
| 54.3 to 56.8 | 0.7 | 4.5 | 12.0 | 23.5 | 31.3 | 11.2 |
| 56.8 to 59.4 | 1.6 | 10.5 | 26.5 | 44.8 | 69.0 | 23.8 |
| 59.4 to 62.0 | 0.0 | 0.1 | 0.2 | 0.3 | 0.5 | 0.2 |
| 87.8 to 90.4 | 0.1 | 1.9 | 3.5 | 7.0 | 8.9 | 3.3 |
| 90.4 to 93.0 | 0.8 | 7.8 | 16.1 | 30.4 | 44.1 | 15.0 |
| 93.0 to 95.6 | 0.7 | 6.4 | 13.6 | 27.4 | 36.3 | 12.7 |
| 95.6 to 98.2 | 0.8 | 5.3 | 11.2 | 21.6 | 30.6 | 10.5 |
| 98.2 to 100.8 | 0.6 | 2.7 | 6.4 | 13.1 | 18.0 | 6.1 |
| 100.8 to 103.3 | 1.6 | 6.5 | 16.0 | 31.1 | 45.3 | 14.6 |
| 103.3 to 105.9 | 0.2 | 0.8 | 1.8 | 3.5 | 5.3 | 1.6 |

These are the peaks of the mean spectrum at 20 K. A peak is a bin, 1.29 meV wide, that stands over three combined standard errors above the dip between it and any higher one. The search starts after the first bin that lies wholly above 0.1 THz, and at most the ten highest are listed.

| Energy (meV) | THz | S (fm² per meV and atom) | Standard error of S over ten batches of directions |
| --- | --- | --- | --- |
| 7.1 | 1.72 | 0.1665 | ±0.0037 |
| 11.0 | 2.66 | 0.1653 | ±0.0017 |
| 26.5 | 6.40 | 0.1274 | ±0.0012 |
| 49.7 | 12.03 | 0.0681 | ±0.0005 |
| 57.5 | 13.90 | 0.0528 | ±0.0007 |
| 92.4 | 22.33 | 0.0282 | ±0.0005 |
| 101.4 | 24.52 | 0.0323 | ±0.0004 |

### Limits

As a test, six supercells were drawn from the harmonic phonons' own distribution of displacements, with zero-point motion. This is the rms force that the harmonic constants miss in them, as a share of the whole, at the first of 100, 300 and 600 K where it passes 40%. A large share need not shift an element's mean frequency much.

| T (K) | All atoms of ordering F3-89 | O | Se | Sr | Pb | Ba |
| --- | --- | --- | --- | --- | --- | --- |
| 300 | 26% | 28% | 23% | 34% | 49% | 29% |
| 600 | 40% | 43% | 33% | 48% | 76% | 42% |

| T (K) | All atoms of ordering F3-376 | O | Se | Sr | Pb | Ba |
| --- | --- | --- | --- | --- | --- | --- |
| 300 | 29% | 30% | 26% | 38% | 44% | 29% |
| 600 | 44% | 47% | 33% | 56% | 82% | 39% |

| T (K) | All atoms of ordering F3-1 | O | Se | Sr | Ba | Pb |
| --- | --- | --- | --- | --- | --- | --- |
| 300 | 26% | 28% | 23% | 36% | 31% | 46% |

The bars cover the sampling alone. Incoherent scattering, absorption, scattering by several phonons and the modes' widths are left out, as is which Q and E an instrument can reach. With the force constants interpolated between the supercell's own wave vectors, ordering F3-89 has imaginary modes down to 0.22i THz, which are left out of any sum that meets them. At q = (−1/19, −2/19, −2/19) in the conventional cell's reciprocal axes, interpolation gives 0.22i THz, and a supercell that holds that wave vector gives 0.32 THz. So that mode is an artefact of the interpolation. With the force constants interpolated between the supercell's own wave vectors, ordering F3-376 has imaginary modes down to 0.15i THz, which are left out of any sum that meets them. At q = (1/2, 0, 1/2) in the conventional cell's reciprocal axes, interpolation gives 0.15i THz, and a supercell that holds that wave vector gives 0.53 THz. So that mode is an artefact of the interpolation. With the force constants interpolated between the supercell's own wave vectors, ordering F3-1 has imaginary modes down to 0.22i THz, which are left out of any sum that meets them. At q = (1/2, 0, 1/2) in the conventional cell's reciprocal axes, interpolation gives 0.22i THz, and a supercell that holds that wave vector gives 0.59 THz. So that mode is an artefact of the interpolation. In ordering F3-89 40% of the rms force at 600 K isn't harmonic, so its values at that temperature and above are rough. For Pb in ordering F3-89 49% of the rms force isn't harmonic at 300 K, so that element's motion is rough from there. In ordering F3-376 44% of the rms force at 600 K isn't harmonic, so its values at that temperature and above are rough. For Pb in ordering F3-376 44% of the rms force isn't harmonic at 300 K, so that element's motion is rough from there. For Pb in ordering F3-1 46% of the rms force isn't harmonic at 300 K, so that element's motion is rough from there. No separate long-range electric term is added to the phonons, so the splitting of longitudinal from transverse optical modes is missing at Γ and rough near it.

## Powder patterns and thermal motion of polymorph F3

DFT here is VASP in r²SCAN+rVV10.

The phonons here are calculated in the learned interatomic potential that was used for the structure search.

A powder pattern is how a laboratory would recognise the phase. The lines' places follow from the cell by Bragg's law, λ = 2d sin θ, and their strengths from the structure factor F = Σ f·exp(−2π² g·U·g)·exp(2πi g·r), summed over the atoms. Here g is the reciprocal vector of length 1/d, r an atom's place, U its tensor of mean square displacements, and f its scattering strength. For X-rays f starts at the atomic number and falls with sin θ/λ, and for neutrons it's a fixed length, which doesn't grow with the atomic number. Both come from standard tables for neutral, natural atoms. The wavelength is set to λ = 1.5406 Å (copper Kα₁) throughout.

Polymorph F3 is an ensemble of orderings. Patterns were simulated for ordering F3-89 (P1, 60 atoms), ordering F3-376 (P1, 60 atoms) and ordering F3-1 (P1, 60 atoms), which stand for 57%, 21% and 18% of its weight at 300 K, each for itself and for any uncalculated orderings that are assigned to it. The drawn pattern is their sum with those weights. Each is a periodic ordering, so disorder within a crystal isn't included.

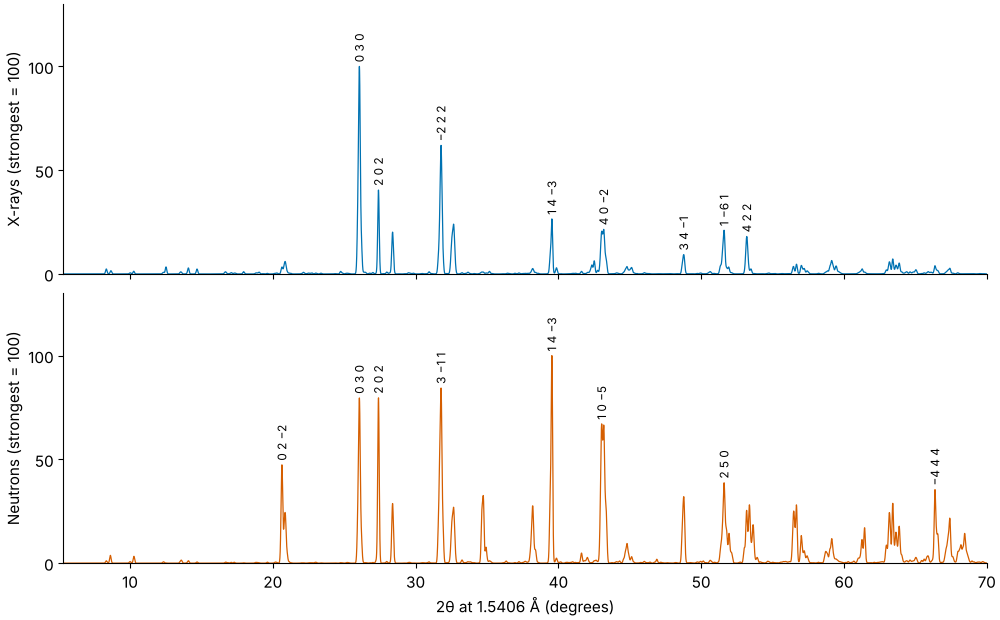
The calculated powder pattern of ordering F3-89, ordering F3-376 and ordering F3-1, added by their weights as separate crystallites, for X-rays (top) and neutrons (bottom). Lines are given a full width of 0.12°, and some strong peaks are labelled, in the conventional cell of ordering F3-89, by the reflection that adds the most at their top.

### Ordering F3-89

DFT's static cell, in P1, has a = 8.846, b = 10.640 and c = 10.875 Å, with α = 104.3°, β = 93.3° and γ = 96.0°. The thermal strain comes from the learned potential's phonons in twelve strained cells. To first order it is the elastic compliance times Σ E·γ/V, where E is a mode's energy with its zero-point part, γ its Grüneisen tensor and V the volume. At 300 K that gives 0.42%, 0.55% and 1.23% along a, b and c. The cell then has a = 8.883, b = 10.699 and c = 11.009 Å, with α = 105.0°, β = 92.9° and γ = 96.5°, which is 1.8% larger in volume. The fractional coordinates are left as DFT's.

#### Thermal motion

An atom of mass m has U = Σ E·e·e*/(m·ω²), averaged over the mesh's wave vectors and summed over the branches, where E is a mode's energy with its zero-point part and e the atom's part of its eigenvector. These come from the learned potential's harmonic phonons, on a mesh of 8×6×6. A finite mesh misses a little of the longest waves' motion. At 300 K the distinct sites have the following, in Å², with B = 8π²U for the mean.

| Element and Wyckoff letter | x | y | z | Least U | Middle | Greatest | Mean U | B |
| --- | --- | --- | --- | --- | --- | --- | --- | --- |
| O a | 0.2234 | 0.0900 | 0.6358 | 0.0099 | 0.0141 | 0.0184 | 0.0141 | 1.11 |
| O a | 0.0931 | 0.7835 | 0.5889 | 0.0114 | 0.0194 | 0.0548 | 0.0285 | 2.25 |
| O a | 0.3692 | 0.9148 | 0.4845 | 0.0095 | 0.0131 | 0.0168 | 0.0131 | 1.04 |
| O a | 0.9901 | 0.7942 | 0.2038 | 0.0106 | 0.0154 | 0.0196 | 0.0152 | 1.20 |
| O a | 0.6483 | 0.6361 | 0.5445 | 0.0107 | 0.0188 | 0.0206 | 0.0167 | 1.32 |
| O a | 0.7572 | 0.8864 | 0.6315 | 0.0096 | 0.0245 | 0.0375 | 0.0239 | 1.88 |
| O a | 0.0360 | 0.7317 | 0.8073 | 0.0097 | 0.0162 | 0.0168 | 0.0142 | 1.12 |
| O a | 0.8845 | 0.4348 | 0.7152 | 0.0103 | 0.0185 | 0.0522 | 0.0270 | 2.13 |
| O a | 0.2040 | 0.5846 | 0.6476 | 0.0102 | 0.0178 | 0.0181 | 0.0154 | 1.21 |
| O a | 0.8327 | 0.4675 | 0.3670 | 0.0101 | 0.0164 | 0.0204 | 0.0156 | 1.24 |
| O a | 0.0024 | 0.3297 | 0.2050 | 0.0097 | 0.0165 | 0.0199 | 0.0153 | 1.21 |
| O a | 0.1044 | 0.5746 | 0.3302 | 0.0106 | 0.0202 | 0.0462 | 0.0257 | 2.03 |
| O a | 0.3822 | 0.4243 | 0.4585 | 0.0101 | 0.0176 | 0.0243 | 0.0173 | 1.37 |
| O a | 0.2633 | 0.1018 | 0.4005 | 0.0096 | 0.0166 | 0.0313 | 0.0192 | 1.51 |
| O a | 0.0412 | 0.2684 | 0.8005 | 0.0104 | 0.0191 | 0.0197 | 0.0164 | 1.29 |
| O a | 0.6765 | 0.1464 | 0.5285 | 0.0099 | 0.0167 | 0.0184 | 0.0150 | 1.18 |
| O a | 0.8206 | 0.9709 | 0.3772 | 0.0104 | 0.0156 | 0.0175 | 0.0145 | 1.14 |
| O a | 0.9494 | 0.2140 | 0.4610 | 0.0108 | 0.0235 | 0.0412 | 0.0252 | 1.99 |
| O a | 0.7194 | 0.0804 | 0.1356 | 0.0097 | 0.0131 | 0.0175 | 0.0134 | 1.06 |
| O a | 0.5790 | 0.7862 | 0.0915 | 0.0104 | 0.0172 | 0.0320 | 0.0199 | 1.57 |
| O a | 0.8698 | 0.9118 | 0.9819 | 0.0094 | 0.0138 | 0.0183 | 0.0138 | 1.09 |
| O a | 0.4950 | 0.7968 | 0.6984 | 0.0104 | 0.0154 | 0.0178 | 0.0145 | 1.15 |
| O a | 0.1463 | 0.6346 | 0.0511 | 0.0102 | 0.0155 | 0.0183 | 0.0147 | 1.16 |
| O a | 0.2501 | 0.8850 | 0.1339 | 0.0103 | 0.0225 | 0.0263 | 0.0197 | 1.55 |
| O a | 0.5459 | 0.7334 | 0.3143 | 0.0100 | 0.0165 | 0.0217 | 0.0161 | 1.27 |
| O a | 0.3944 | 0.4265 | 0.2134 | 0.0108 | 0.0190 | 0.0354 | 0.0217 | 1.71 |
| O a | 0.7130 | 0.5978 | 0.1522 | 0.0101 | 0.0156 | 0.0210 | 0.0156 | 1.23 |
| O a | 0.3284 | 0.4579 | 0.8652 | 0.0103 | 0.0150 | 0.0196 | 0.0149 | 1.18 |
| O a | 0.4990 | 0.3325 | 0.7007 | 0.0101 | 0.0168 | 0.0247 | 0.0172 | 1.36 |
| O a | 0.5969 | 0.5774 | 0.8362 | 0.0102 | 0.0172 | 0.0280 | 0.0185 | 1.46 |
| O a | 0.8853 | 0.4232 | 0.9567 | 0.0103 | 0.0171 | 0.0181 | 0.0152 | 1.20 |
| O a | 0.7613 | 0.1026 | 0.9043 | 0.0096 | 0.0187 | 0.0292 | 0.0192 | 1.51 |
| O a | 0.5371 | 0.2617 | 0.3102 | 0.0102 | 0.0146 | 0.0166 | 0.0138 | 1.09 |
| O a | 0.1693 | 0.1465 | 0.0253 | 0.0094 | 0.0159 | 0.0180 | 0.0145 | 1.14 |
| O a | 0.3180 | 0.9751 | 0.8751 | 0.0094 | 0.0149 | 0.0162 | 0.0135 | 1.07 |
| O a | 0.4417 | 0.2176 | 0.9577 | 0.0097 | 0.0202 | 0.0330 | 0.0210 | 1.66 |
| Se a | 0.2092 | 0.9916 | 0.4841 | 0.0090 | 0.0100 | 0.0125 | 0.0105 | 0.83 |
| Se a | 0.1726 | 0.7571 | 0.1882 | 0.0096 | 0.0111 | 0.0122 | 0.0110 | 0.87 |
| Se a | 0.0373 | 0.6546 | 0.6496 | 0.0100 | 0.0109 | 0.0124 | 0.0111 | 0.88 |
| Se a | 0.0174 | 0.4343 | 0.3544 | 0.0093 | 0.0100 | 0.0116 | 0.0103 | 0.81 |
| Se a | 0.8670 | 0.3255 | 0.8045 | 0.0089 | 0.0103 | 0.0116 | 0.0102 | 0.81 |
| Se a | 0.8526 | 0.0944 | 0.5141 | 0.0097 | 0.0108 | 0.0116 | 0.0107 | 0.85 |
| Se a | 0.7087 | 0.9867 | 0.9830 | 0.0094 | 0.0101 | 0.0125 | 0.0107 | 0.84 |
| Se a | 0.6762 | 0.7574 | 0.6821 | 0.0092 | 0.0114 | 0.0120 | 0.0109 | 0.86 |
| Se a | 0.5406 | 0.6576 | 0.1560 | 0.0100 | 0.0103 | 0.0113 | 0.0105 | 0.83 |
| Se a | 0.5150 | 0.4317 | 0.8520 | 0.0090 | 0.0104 | 0.0107 | 0.0100 | 0.79 |
| Se a | 0.3656 | 0.3226 | 0.3084 | 0.0098 | 0.0103 | 0.0111 | 0.0104 | 0.82 |
| Se a | 0.3468 | 0.0977 | 0.0113 | 0.0099 | 0.0101 | 0.0108 | 0.0103 | 0.81 |
| Sr a | 0.6695 | 0.3948 | 0.5315 | 0.0094 | 0.0121 | 0.0148 | 0.0121 | 0.96 |
| Pb a | 0.2036 | 0.3360 | 0.6293 | 0.0136 | 0.0177 | 0.0214 | 0.0176 | 1.39 |
| Ba a | 0.0199 | 0.0667 | 0.2152 | 0.0099 | 0.0101 | 0.0116 | 0.0106 | 0.83 |
| Ba a | 0.5241 | 0.9973 | 0.2942 | 0.0088 | 0.0098 | 0.0115 | 0.0100 | 0.79 |
| Ba a | 0.0240 | 0.9964 | 0.7886 | 0.0090 | 0.0102 | 0.0107 | 0.0100 | 0.79 |
| Pb a | 0.8380 | 0.7299 | 0.3805 | 0.0138 | 0.0162 | 0.0239 | 0.0180 | 1.42 |
| Sr a | 0.3574 | 0.6698 | 0.4753 | 0.0089 | 0.0119 | 0.0142 | 0.0117 | 0.92 |
| Sr a | 0.1692 | 0.3931 | 0.0353 | 0.0090 | 0.0125 | 0.0152 | 0.0122 | 0.97 |
| Ba a | 0.6979 | 0.3343 | 0.1232 | 0.0090 | 0.0111 | 0.0113 | 0.0105 | 0.83 |
| Ba a | 0.5204 | 0.0665 | 0.7136 | 0.0097 | 0.0110 | 0.0112 | 0.0106 | 0.84 |
| Ba a | 0.3423 | 0.7289 | 0.8882 | 0.0091 | 0.0104 | 0.0120 | 0.0105 | 0.83 |
| Sr a | 0.8624 | 0.6677 | 0.9702 | 0.0088 | 0.0123 | 0.0176 | 0.0129 | 1.02 |

| T (K) | Mean U of O | Mean U of Se | Mean U of Sr | Mean U of Pb | Mean U of Ba |
| --- | --- | --- | --- | --- | --- |
| 0 | 0.0045 | 0.0017 | 0.0019 | 0.0017 | 0.0014 |
| 100 | 0.0074 | 0.0039 | 0.0045 | 0.0061 | 0.0037 |
| 200 | 0.0122 | 0.0072 | 0.0083 | 0.0119 | 0.0070 |
| 300 | 0.0175 | 0.0105 | 0.0122 | 0.0178 | 0.0104 |
| 400 | 0.0229 | 0.0140 | 0.0162 | 0.0237 | 0.0138 |
| 600 | 0.0338 | 0.0209 | 0.0242 | 0.0354 | 0.0206 |
| 900 | 0.0504 | 0.0312 | 0.0363 | 0.0531 | 0.0308 |

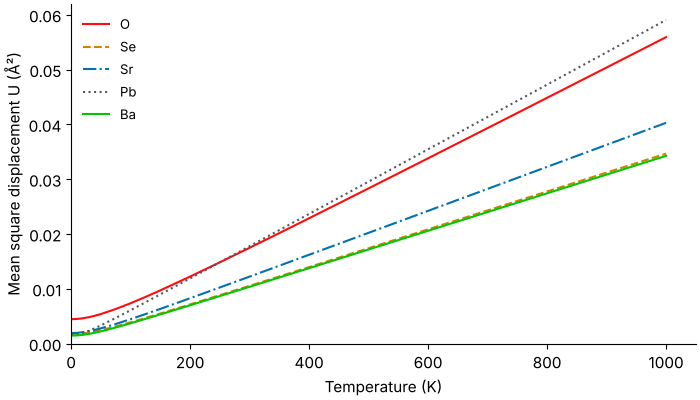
The harmonic mean square displacement along one direction in ordering F3-89, averaged over directions and over each element's atoms. What remains at 0 K is zero-point motion.

#### The strongest X-ray line, worked through

For 0 3 0, d = 3.4152 Å, so 2θ = 26.07° and sin θ/λ = 0.1464 per Å. Each element's sum is over its atoms in the calculated cell of 60, and holds their phases and thermal factors.

| Element | f (electrons) | Sum, real part | Imaginary part |
| --- | --- | --- | --- |
| O | 6.53 | −3.321 | 1.207 |
| Se | 29.34 | 4.447 | 4.597 |
| Sr | 32.31 | 2.773 | 1.861 |
| Pb | 73.94 | 1.332 | 0.950 |
| Ba | 48.07 | 3.936 | 2.675 |

Adding f times each sum gives |F| = 630.6 electrons. The line's strength is |F|² times the number of equivalent reflections, 2, times the Lorentz and polarisation factor (1 + cos²2θ)/(sin²θ·cos θ) = 36.5. Neutrons have the same form without the factor 1 + cos²2θ.

#### Lines

From 2θ = 3.1° to 70°, 169 distinct reflections reach 1% of the strongest for X-rays or for neutrons. These are the 150 strongest. Reflections that overlap are listed apart.

| h k l | d (Å) | 2θ (°) | Equivalents | X-ray F (electrons) | X-ray strength (strongest = 100) | Neutron F (fm) | Neutron strength (strongest = 100) |
| --- | --- | --- | --- | --- | --- | --- | --- |
| 0 0 1 | 10.5971 | 8.34 | 2 | 41.6 | 4.5 | 8.0 | 1.4 |
| 0 1 0 | 10.2457 | 8.62 | 2 | 20.2 | 1.0 | 12.3 | 3.2 |
| 0 1 −1 | 8.5996 | 10.28 | 2 | 29.2 | 1.5 | 5.2 | 0.4 |
| 1 −1 0 | 7.1544 | 12.36 | 2 | 43.6 | 2.2 | 8.2 | 0.7 |
| 1 0 −1 | 7.0647 | 12.52 | 2 | 96.9 | 10.7 | 2.4 | 0.1 |
| 0 1 1 | 6.5456 | 13.52 | 2 | 50.3 | 2.5 | 9.6 | 0.8 |
| 1 −1 1 | 6.2832 | 14.08 | 2 | 93.2 | 7.8 | 4.1 | 0.1 |
| 1 1 0 | 6.2779 | 14.10 | 2 | 59.3 | 3.1 | 11.9 | 1.1 |
| 1 1 −1 | 6.0224 | 14.70 | 2 | 102.3 | 8.6 | 9.0 | 0.6 |
| 0 1 −2 | 5.3203 | 16.65 | 2 | 50.1 | 1.6 | 5.9 | 0.2 |
| 0 0 2 | 5.2985 | 16.72 | 2 | 47.1 | 1.4 | 8.5 | 0.4 |
| 0 2 −1 | 5.1853 | 17.09 | 2 | 51.0 | 1.6 | 9.2 | 0.5 |
| 1 1 1 | 4.9396 | 17.94 | 2 | 80.0 | 3.5 | 6.4 | 0.2 |
| 1 −2 1 | 4.6584 | 19.04 | 2 | 81.4 | 3.2 | 7.5 | 0.2 |
| 0 2 −2 | 4.2998 | 20.64 | 2 | 107.6 | 4.7 | 78.9 | 23.6 |
| 1 2 −1 | 4.2970 | 20.65 | 2 | 101.2 | 4.2 | 70.1 | 18.6 |
| 0 1 2 | 4.2654 | 20.81 | 2 | 169.9 | 11.6 | 65.1 | 15.8 |
| 2 −1 0 | 4.2484 | 20.89 | 2 | 170.7 | 11.6 | 65.5 | 15.9 |
| −1 2 1 | 4.0122 | 22.14 | 2 | 82.8 | 2.4 | 3.6 | 0.0 |
| 1 2 1 | 3.5947 | 24.75 | 2 | 127.9 | 4.6 | 2.0 | 0.0 |
| 2 −2 0 | 3.5772 | 24.87 | 2 | 70.9 | 1.4 | 9.5 | 0.2 |
| 1 1 −3 | 3.4220 | 26.02 | 2 | 579.6 | 84.8 | 97.6 | 23.1 |
| 2 1 −2 | 3.4162 | 26.06 | 2 | 624.0 | 98.0 | 101.6 | 24.9 |
| 0 3 0 | 3.4152 | 26.07 | 2 | 630.6 | 100.0 | 104.5 | 26.3 |
| 1 −3 1 | 3.4123 | 26.09 | 2 | 578.3 | 83.9 | 95.6 | 22.0 |
| 1 0 −3 | 3.3771 | 26.37 | 2 | 105.2 | 2.7 | 9.4 | 0.2 |
| 2 −1 2 | 3.3634 | 26.48 | 2 | 104.3 | 2.6 | 10.3 | 0.2 |
| 0 3 −2 | 3.2987 | 27.01 | 2 | 107.2 | 2.7 | 13.7 | 0.4 |
| 2 0 2 | 3.2526 | 27.40 | 2 | 662.1 | 99.2 | 171.4 | 64.5 |
| 1 0 3 | 3.1868 | 27.98 | 2 | 122.7 | 3.3 | 22.3 | 1.0 |
| 1 −2 3 | 3.1422 | 28.38 | 2 | 382.3 | 30.7 | 79.4 | 12.9 |
| 2 2 0 | 3.1389 | 28.41 | 2 | 351.0 | 25.8 | 80.8 | 13.4 |
| −1 3 1 | 2.9915 | 29.84 | 2 | 85.0 | 1.4 | 6.1 | 0.1 |
| 3 0 −1 | 2.8883 | 30.94 | 2 | 126.7 | 2.8 | 1.0 | 0.0 |
| 1 1 3 | 2.8213 | 31.69 | 2 | 653.8 | 70.9 | 177.6 | 52.6 |
| −2 2 2 | 2.8148 | 31.76 | 2 | 772.2 | 98.4 | 95.0 | 15.0 |
| 3 −1 1 | 2.8114 | 31.80 | 2 | 657.3 | 71.1 | 181.2 | 54.4 |
| 0 1 −4 | 2.7486 | 32.55 | 2 | 445.4 | 31.0 | 85.0 | 11.5 |
| 1 3 1 | 2.7436 | 32.61 | 2 | 419.8 | 27.5 | 79.3 | 9.9 |
| 3 1 −1 | 2.7396 | 32.66 | 2 | 418.9 | 27.3 | 78.9 | 9.8 |
| 2 −3 2 | 2.7390 | 32.67 | 2 | 447.9 | 31.1 | 87.5 | 12.1 |
| 1 3 −3 | 2.6920 | 33.25 | 2 | 120.9 | 2.2 | 35.6 | 1.9 |
| −1 2 3 | 2.5872 | 34.64 | 2 | 105.4 | 1.5 | 125.0 | 22.1 |
| −3 2 1 | 2.5796 | 34.75 | 2 | 115.1 | 1.8 | 131.8 | 24.4 |
| 3 1 1 | 2.5495 | 35.17 | 2 | 146.4 | 2.8 | 25.5 | 0.9 |
| 2 0 −4 | 2.3583 | 38.13 | 2 | 156.7 | 2.7 | 91.8 | 10.0 |
| 3 0 −3 | 2.3549 | 38.19 | 2 | 151.7 | 2.5 | 88.2 | 9.2 |
| −1 4 1 | 2.3543 | 38.20 | 2 | 150.7 | 2.5 | 87.8 | 9.1 |
| 2 −4 0 | 2.3519 | 38.24 | 2 | 162.4 | 2.9 | 94.2 | 10.5 |
| 1 4 −3 | 2.2771 | 39.55 | 2 | 889.7 | 80.8 | 300.0 | 100.0 |
| 2 −2 4 | 2.2603 | 39.85 | 2 | 180.9 | 3.3 | 30.5 | 1.0 |
| −3 1 3 | 2.2598 | 39.86 | 2 | 124.6 | 1.6 | 22.6 | 0.6 |
| 3 2 1 | 2.2583 | 39.89 | 2 | 211.0 | 4.5 | 28.5 | 0.9 |
| 3 0 3 | 2.1684 | 41.62 | 2 | 176.6 | 2.8 | 63.9 | 4.1 |
| 2 4 −2 | 2.1485 | 42.02 | 2 | 106.8 | 1.0 | 43.3 | 1.9 |
| 3 3 −1 | 2.1460 | 42.07 | 2 | 146.8 | 1.9 | 33.0 | 1.1 |
| 2 −3 4 | 2.1423 | 42.15 | 2 | 130.6 | 1.5 | 21.2 | 0.4 |
| 0 2 4 | 2.1327 | 42.35 | 2 | 429.4 | 16.2 | 15.6 | 0.2 |
| 4 −2 0 | 2.1242 | 42.52 | 2 | 439.6 | 16.8 | 23.9 | 0.6 |
| 1 0 −5 | 2.1009 | 43.02 | 2 | 560.6 | 26.6 | 183.1 | 32.1 |
| 1 −1 5 | 2.1007 | 43.02 | 2 | 337.1 | 9.6 | 82.7 | 6.5 |
| 2 3 2 | 2.0979 | 43.08 | 2 | 369.4 | 11.5 | 90.2 | 7.8 |
| 0 4 2 | 2.0975 | 43.09 | 2 | 537.7 | 24.4 | 176.8 | 29.8 |
| 3 −3 3 | 2.0944 | 43.16 | 2 | 338.8 | 9.6 | 82.1 | 6.4 |
| 4 1 0 | 2.0940 | 43.17 | 2 | 367.5 | 11.3 | 90.0 | 7.7 |
| 4 0 −2 | 2.0938 | 43.17 | 2 | 534.7 | 24.0 | 177.5 | 30.0 |
| 3 −4 1 | 2.0923 | 43.20 | 2 | 568.1 | 27.1 | 185.2 | 32.6 |
| 1 3 3 | 2.0535 | 44.06 | 2 | 135.5 | 1.5 | 23.5 | 0.5 |
| 2 1 4 | 2.0262 | 44.69 | 2 | 319.2 | 7.9 | 84.3 | 6.4 |
| 4 −1 2 | 2.0207 | 44.82 | 2 | 325.7 | 8.2 | 89.7 | 7.2 |
| 1 3 −5 | 2.0104 | 45.06 | 2 | 225.8 | 3.9 | 21.4 | 0.4 |
| 3 3 −3 | 2.0075 | 45.13 | 2 | 179.8 | 2.5 | 36.3 | 1.2 |
| 1 5 −1 | 2.0071 | 45.14 | 2 | 180.3 | 2.5 | 38.9 | 1.3 |
| 1 −5 3 | 2.0065 | 45.15 | 2 | 236.6 | 4.2 | 15.3 | 0.2 |
| 1 5 −3 | 1.9360 | 46.89 | 2 | 71.1 | 0.4 | 54.5 | 2.4 |
| 1 −4 5 | 1.8663 | 48.75 | 2 | 498.1 | 15.8 | 150.9 | 17.6 |
| 3 4 −1 | 1.8645 | 48.81 | 2 | 532.7 | 18.1 | 165.4 | 21.1 |
| −2 3 4 | 1.8050 | 50.52 | 2 | 177.5 | 1.9 | 9.9 | 0.1 |
| −4 3 2 | 1.8011 | 50.64 | 2 | 176.6 | 1.8 | 14.5 | 0.2 |
| 0 3 −6 | 1.7734 | 51.49 | 2 | 478.7 | 12.9 | 128.0 | 11.5 |
| 3 2 −5 | 1.7718 | 51.54 | 2 | 597.8 | 20.1 | 55.5 | 2.2 |
| 2 5 0 | 1.7704 | 51.58 | 2 | 489.2 | 13.4 | 129.0 | 11.7 |
| 2 −5 4 | 1.7695 | 51.61 | 2 | 480.8 | 13.0 | 126.8 | 11.3 |
| 4 3 −2 | 1.7694 | 51.61 | 2 | 482.2 | 13.0 | 124.4 | 10.8 |
| 1 −6 1 | 1.7688 | 51.63 | 2 | 608.0 | 20.7 | 56.2 | 2.2 |
| 0 0 6 | 1.7662 | 51.72 | 2 | 231.0 | 3.0 | 109.5 | 8.4 |
| 1 4 3 | 1.7637 | 51.79 | 2 | 273.3 | 4.2 | 118.6 | 9.8 |
| 5 0 −1 | 1.7592 | 51.94 | 2 | 265.2 | 3.9 | 112.0 | 8.7 |
| 4 −4 2 | 1.7587 | 51.95 | 2 | 228.8 | 2.9 | 108.1 | 8.1 |
| −3 1 5 | 1.7218 | 53.15 | 2 | 410.3 | 8.8 | 52.3 | 1.8 |
| 3 −2 5 | 1.7214 | 53.16 | 2 | 562.4 | 16.6 | 61.7 | 2.5 |
| 1 2 5 | 1.7212 | 53.17 | 2 | 28.1 | 0.0 | 177.6 | 21.1 |
| 4 2 2 | 1.7202 | 53.21 | 2 | 537.9 | 15.1 | 47.5 | 1.5 |
| −4 1 4 | 1.7199 | 53.22 | 2 | 442.1 | 10.2 | 56.0 | 2.1 |
| −2 5 2 | 1.7195 | 53.23 | 2 | 458.2 | 11.0 | 65.3 | 2.8 |
| −3 5 1 | 1.7180 | 53.28 | 2 | 409.5 | 8.7 | 48.8 | 1.6 |
| 5 −2 1 | 1.7144 | 53.40 | 2 | 36.1 | 0.1 | 187.2 | 23.2 |
| 2 2 −6 | 1.7110 | 53.51 | 2 | 85.8 | 0.4 | 91.7 | 5.6 |
| 4 2 −4 | 1.7081 | 53.61 | 2 | 19.0 | 0.0 | 84.4 | 4.7 |
| 0 6 0 | 1.7076 | 53.63 | 2 | 16.8 | 0.0 | 79.8 | 4.2 |
| 2 −6 2 | 1.7061 | 53.68 | 2 | 89.5 | 0.4 | 97.1 | 6.2 |
| −1 3 5 | 1.6283 | 56.47 | 2 | 519.9 | 12.3 | 197.1 | 23.6 |
| 4 0 4 | 1.6263 | 56.54 | 2 | 103.9 | 0.5 | 127.1 | 9.8 |
| −5 3 1 | 1.6226 | 56.68 | 2 | 521.3 | 12.3 | 199.4 | 24.0 |
| −2 1 6 | 1.6140 | 57.01 | 2 | 348.9 | 5.4 | 74.5 | 3.3 |
| −1 5 3 | 1.6119 | 57.09 | 2 | 337.5 | 5.1 | 79.0 | 3.7 |
| −5 1 3 | 1.6094 | 57.19 | 2 | 341.9 | 5.2 | 80.4 | 3.8 |
| 4 −5 0 | 1.6082 | 57.24 | 2 | 360.8 | 5.8 | 83.2 | 4.1 |
| 2 −4 6 | 1.5711 | 58.72 | 2 | 179.1 | 1.3 | 85.5 | 4.2 |
| 4 4 0 | 1.5695 | 58.79 | 2 | 190.9 | 1.5 | 72.4 | 3.0 |
| 3 1 5 | 1.5641 | 59.01 | 2 | 551.8 | 12.6 | 114.6 | 7.4 |
| 5 −1 3 | 1.5607 | 59.15 | 2 | 557.0 | 12.8 | 119.8 | 8.1 |
| 1 2 −7 | 1.5581 | 59.26 | 2 | 347.6 | 4.9 | 27.9 | 0.4 |
| 1 6 1 | 1.5551 | 59.39 | 2 | 397.5 | 6.4 | 44.0 | 1.1 |
| 5 2 −3 | 1.5537 | 59.44 | 2 | 396.4 | 6.4 | 46.4 | 1.2 |
| 3 −6 3 | 1.5528 | 59.48 | 2 | 359.0 | 5.2 | 28.2 | 0.4 |
| 1 −3 7 | 1.5149 | 61.13 | 2 | 287.2 | 3.2 | 65.8 | 2.3 |
| 3 5 1 | 1.5125 | 61.23 | 2 | 201.6 | 1.5 | 48.7 | 1.3 |
| 3 −5 5 | 1.5117 | 61.27 | 2 | 298.1 | 3.4 | 78.5 | 3.3 |
| 5 3 −1 | 1.5111 | 61.29 | 2 | 207.8 | 1.6 | 58.9 | 1.9 |
| 1 6 −5 | 1.5080 | 61.44 | 2 | 160.6 | 1.0 | 140.3 | 10.5 |
| 2 6 −4 | 1.5076 | 61.45 | 2 | 130.7 | 0.6 | 108.4 | 6.3 |
| 1 0 7 | 1.4715 | 63.13 | 2 | 600.3 | 12.8 | 189.6 | 18.4 |
| 2 4 4 | 1.4698 | 63.21 | 2 | 580.2 | 11.9 | 174.7 | 15.6 |
| 6 0 0 | 1.4658 | 63.41 | 2 | 576.5 | 11.7 | 168.1 | 14.4 |
| 5 −4 3 | 1.4657 | 63.41 | 2 | 609.5 | 13.1 | 191.5 | 18.7 |
| 2 5 −6 | 1.4574 | 63.81 | 2 | 354.8 | 4.4 | 83.4 | 3.5 |
| 3 5 −5 | 1.4568 | 63.85 | 2 | 473.3 | 7.8 | 138.9 | 9.7 |
| 1 7 −3 | 1.4559 | 63.89 | 2 | 476.0 | 7.9 | 134.4 | 9.1 |
| 0 7 −4 | 1.4558 | 63.89 | 2 | 362.6 | 4.6 | 89.2 | 4.0 |
| −1 1 7 | 1.4469 | 64.33 | 2 | 222.0 | 1.7 | 31.8 | 0.5 |
| 0 5 4 | 1.4452 | 64.42 | 2 | 253.2 | 2.2 | 35.1 | 0.6 |
| −6 1 2 | 1.4414 | 64.61 | 2 | 256.4 | 2.2 | 44.1 | 1.0 |
| 5 −5 1 | 1.4407 | 64.64 | 2 | 236.0 | 1.9 | 41.2 | 0.8 |
| 0 6 −6 | 1.4333 | 65.02 | 2 | 354.4 | 4.2 | 62.0 | 1.9 |
| 3 6 −3 | 1.4323 | 65.07 | 2 | 281.5 | 2.6 | 41.1 | 0.8 |
| 0 3 6 | 1.4218 | 65.61 | 2 | 245.9 | 2.0 | 70.3 | 2.4 |
| 6 −3 0 | 1.4161 | 65.90 | 2 | 257.3 | 2.1 | 80.1 | 3.1 |
| 3 1 −7 | 1.4158 | 65.92 | 2 | 203.6 | 1.3 | 22.1 | 0.2 |
| 3 −7 1 | 1.4117 | 66.14 | 2 | 214.7 | 1.5 | 22.3 | 0.2 |
| −4 4 4 | 1.4074 | 66.37 | 2 | 685.1 | 15.0 | 305.4 | 44.5 |
| 1 5 −7 | 1.3899 | 67.31 | 2 | 353.9 | 3.9 | 134.0 | 8.4 |
| 4 5 −4 | 1.3882 | 67.41 | 2 | 318.0 | 3.1 | 139.3 | 9.1 |
| 2 7 −2 | 1.3880 | 67.42 | 2 | 322.2 | 3.2 | 142.8 | 9.5 |
| 1 −7 5 | 1.3880 | 67.42 | 2 | 355.8 | 3.9 | 134.8 | 8.5 |
| 4 −2 6 | 1.3783 | 67.96 | 2 | 115.3 | 0.4 | 61.0 | 1.7 |
| 0 2 −8 | 1.3743 | 68.18 | 2 | 62.1 | 0.1 | 131.1 | 7.9 |
| 2 6 2 | 1.3718 | 68.32 | 2 | 76.8 | 0.2 | 138.1 | 8.7 |
| 6 2 −2 | 1.3698 | 68.44 | 2 | 74.7 | 0.2 | 145.4 | 9.7 |
| 4 −6 4 | 1.3695 | 68.45 | 2 | 58.1 | 0.1 | 131.5 | 7.9 |

### Ordering F3-376

DFT's static cell, in P1, has a = 8.849, b = 10.670 and c = 10.925 Å, with α = 105.4°, β = 92.8° and γ = 97.0°. The thermal strain comes from the learned potential's phonons in twelve strained cells. To first order it is the elastic compliance times Σ E·γ/V, where E is a mode's energy with its zero-point part, γ its Grüneisen tensor and V the volume. At 300 K that gives 0.99%, 0.60% and 0.20% along a, b and c. The cell then has a = 8.937, b = 10.734 and c = 10.947 Å, with α = 105.5°, β = 92.7° and γ = 96.7°, which is 1.8% larger in volume. The fractional coordinates are left as DFT's.

#### Thermal motion

An atom of mass m has U = Σ E·e·e*/(m·ω²), averaged over the mesh's wave vectors and summed over the branches, where E is a mode's energy with its zero-point part and e the atom's part of its eigenvector. These come from the learned potential's harmonic phonons, on a mesh of 8×6×6. A finite mesh misses a little of the longest waves' motion. At 300 K the distinct sites have the following, in Å², with B = 8π²U for the mean.

| Element and Wyckoff letter | x | y | z | Least U | Middle | Greatest | Mean U | B |
| --- | --- | --- | --- | --- | --- | --- | --- | --- |
| O a | 0.2055 | 0.0763 | 0.6402 | 0.0097 | 0.0179 | 0.0219 | 0.0165 | 1.30 |
| O a | 0.0895 | 0.7526 | 0.5633 | 0.0102 | 0.0160 | 0.0437 | 0.0233 | 1.84 |
| O a | 0.3689 | 0.9232 | 0.4827 | 0.0099 | 0.0164 | 0.0174 | 0.0146 | 1.15 |
| O a | 0.0025 | 0.8115 | 0.1964 | 0.0093 | 0.0154 | 0.0168 | 0.0138 | 1.09 |
| O a | 0.6643 | 0.6397 | 0.5482 | 0.0092 | 0.0153 | 0.0179 | 0.0141 | 1.12 |
| O a | 0.7873 | 0.8893 | 0.6383 | 0.0113 | 0.0208 | 0.0246 | 0.0189 | 1.49 |
| O a | 0.0464 | 0.7522 | 0.7994 | 0.0104 | 0.0159 | 0.0182 | 0.0148 | 1.17 |
| O a | 0.8770 | 0.4376 | 0.7423 | 0.0107 | 0.0182 | 0.0262 | 0.0184 | 1.45 |
| O a | 0.2012 | 0.5772 | 0.6566 | 0.0106 | 0.0151 | 0.0180 | 0.0146 | 1.15 |
| O a | 0.8280 | 0.4617 | 0.3650 | 0.0098 | 0.0156 | 0.0164 | 0.0140 | 1.10 |
| O a | 0.9856 | 0.3088 | 0.2038 | 0.0098 | 0.0156 | 0.0178 | 0.0144 | 1.14 |
| O a | 0.0805 | 0.5608 | 0.2865 | 0.0116 | 0.0225 | 0.0326 | 0.0222 | 1.75 |
| O a | 0.3838 | 0.4063 | 0.4721 | 0.0100 | 0.0164 | 0.0190 | 0.0151 | 1.20 |
| O a | 0.2379 | 0.1003 | 0.4068 | 0.0110 | 0.0319 | 0.0427 | 0.0286 | 2.25 |
| O a | 0.0319 | 0.2597 | 0.8068 | 0.0100 | 0.0185 | 0.0208 | 0.0164 | 1.30 |
| O a | 0.6714 | 0.1459 | 0.5280 | 0.0094 | 0.0161 | 0.0195 | 0.0150 | 1.18 |
| O a | 0.8338 | 0.9932 | 0.3687 | 0.0094 | 0.0170 | 0.0221 | 0.0162 | 1.28 |
| O a | 0.9367 | 0.2449 | 0.4721 | 0.0123 | 0.0379 | 0.0467 | 0.0323 | 2.55 |
| O a | 0.7254 | 0.0875 | 0.1352 | 0.0099 | 0.0179 | 0.0212 | 0.0163 | 1.29 |
| O a | 0.5898 | 0.7700 | 0.0786 | 0.0102 | 0.0195 | 0.0303 | 0.0200 | 1.58 |
| O a | 0.8877 | 0.9285 | 0.9874 | 0.0100 | 0.0163 | 0.0196 | 0.0153 | 1.21 |
| O a | 0.5115 | 0.8075 | 0.6978 | 0.0092 | 0.0154 | 0.0171 | 0.0139 | 1.10 |
| O a | 0.1517 | 0.6398 | 0.0437 | 0.0093 | 0.0144 | 0.0153 | 0.0130 | 1.03 |
| O a | 0.2715 | 0.8881 | 0.1267 | 0.0100 | 0.0175 | 0.0285 | 0.0187 | 1.48 |
| O a | 0.5492 | 0.7440 | 0.3071 | 0.0091 | 0.0147 | 0.0172 | 0.0137 | 1.08 |
| O a | 0.3797 | 0.4349 | 0.2377 | 0.0109 | 0.0181 | 0.0345 | 0.0212 | 1.67 |
| O a | 0.6956 | 0.5760 | 0.1484 | 0.0094 | 0.0148 | 0.0177 | 0.0140 | 1.10 |
| O a | 0.3242 | 0.4540 | 0.8709 | 0.0096 | 0.0182 | 0.0200 | 0.0159 | 1.26 |
| O a | 0.4850 | 0.3174 | 0.7005 | 0.0097 | 0.0167 | 0.0193 | 0.0152 | 1.20 |
| O a | 0.5767 | 0.5688 | 0.8053 | 0.0103 | 0.0171 | 0.0387 | 0.0220 | 1.74 |
| O a | 0.8770 | 0.4048 | 0.9740 | 0.0095 | 0.0147 | 0.0162 | 0.0135 | 1.06 |
| O a | 0.7642 | 0.0993 | 0.8991 | 0.0097 | 0.0234 | 0.0391 | 0.0241 | 1.90 |
| O a | 0.5401 | 0.2650 | 0.3054 | 0.0100 | 0.0166 | 0.0185 | 0.0150 | 1.19 |
| O a | 0.1743 | 0.1547 | 0.0234 | 0.0098 | 0.0170 | 0.0285 | 0.0184 | 1.46 |
| O a | 0.3187 | 0.9835 | 0.8747 | 0.0095 | 0.0148 | 0.0174 | 0.0139 | 1.10 |
| O a | 0.4619 | 0.2242 | 0.9743 | 0.0111 | 0.0168 | 0.0352 | 0.0210 | 1.66 |
| Se a | 0.1991 | 0.9838 | 0.4854 | 0.0096 | 0.0114 | 0.0120 | 0.0110 | 0.87 |
| Se a | 0.1802 | 0.7658 | 0.1803 | 0.0085 | 0.0097 | 0.0121 | 0.0101 | 0.80 |
| Se a | 0.0371 | 0.6468 | 0.6507 | 0.0087 | 0.0093 | 0.0157 | 0.0112 | 0.89 |
| Se a | 0.0113 | 0.4327 | 0.3429 | 0.0092 | 0.0100 | 0.0135 | 0.0109 | 0.86 |
| Se a | 0.8592 | 0.3163 | 0.8173 | 0.0088 | 0.0102 | 0.0105 | 0.0098 | 0.78 |
| Se a | 0.8544 | 0.1113 | 0.5123 | 0.0097 | 0.0109 | 0.0126 | 0.0111 | 0.87 |
| Se a | 0.7187 | 0.9897 | 0.9829 | 0.0095 | 0.0106 | 0.0112 | 0.0104 | 0.82 |
| Se a | 0.6905 | 0.7641 | 0.6858 | 0.0093 | 0.0095 | 0.0115 | 0.0101 | 0.80 |
| Se a | 0.5361 | 0.6513 | 0.1525 | 0.0087 | 0.0099 | 0.0145 | 0.0111 | 0.87 |
| Se a | 0.5088 | 0.4311 | 0.8463 | 0.0091 | 0.0095 | 0.0131 | 0.0106 | 0.83 |
| Se a | 0.3641 | 0.3161 | 0.3157 | 0.0095 | 0.0102 | 0.0112 | 0.0103 | 0.81 |
| Se a | 0.3498 | 0.1033 | 0.0158 | 0.0092 | 0.0106 | 0.0111 | 0.0103 | 0.81 |
| Sr a | 0.6747 | 0.3968 | 0.5416 | 0.0095 | 0.0121 | 0.0159 | 0.0125 | 0.99 |
| Pb a | 0.2011 | 0.3297 | 0.6325 | 0.0125 | 0.0138 | 0.0220 | 0.0161 | 1.27 |
| Pb a | 0.0108 | 0.0686 | 0.2131 | 0.0131 | 0.0158 | 0.0213 | 0.0167 | 1.32 |
| Ba a | 0.5268 | 0.0006 | 0.2923 | 0.0100 | 0.0106 | 0.0114 | 0.0106 | 0.84 |
| Sr a | 0.0327 | 0.0060 | 0.8028 | 0.0098 | 0.0117 | 0.0132 | 0.0116 | 0.91 |
| Ba a | 0.8518 | 0.7342 | 0.3826 | 0.0093 | 0.0095 | 0.0110 | 0.0099 | 0.79 |
| Ba a | 0.3568 | 0.6596 | 0.4628 | 0.0089 | 0.0105 | 0.0115 | 0.0103 | 0.81 |
| Sr a | 0.1626 | 0.4009 | 0.0485 | 0.0095 | 0.0123 | 0.0126 | 0.0115 | 0.91 |
| Sr a | 0.7016 | 0.3312 | 0.1330 | 0.0095 | 0.0112 | 0.0160 | 0.0122 | 0.97 |
| Ba a | 0.5182 | 0.0689 | 0.7153 | 0.0094 | 0.0101 | 0.0122 | 0.0105 | 0.83 |
| Ba a | 0.3487 | 0.7331 | 0.8840 | 0.0090 | 0.0096 | 0.0112 | 0.0099 | 0.78 |
| Ba a | 0.8546 | 0.6620 | 0.9602 | 0.0093 | 0.0100 | 0.0103 | 0.0099 | 0.78 |

| T (K) | Mean U of O | Mean U of Se | Mean U of Sr | Mean U of Pb | Mean U of Ba |
| --- | --- | --- | --- | --- | --- |
| 0 | 0.0045 | 0.0017 | 0.0019 | 0.0016 | 0.0015 |
| 100 | 0.0074 | 0.0039 | 0.0044 | 0.0056 | 0.0037 |
| 200 | 0.0122 | 0.0072 | 0.0081 | 0.0110 | 0.0069 |
| 300 | 0.0175 | 0.0106 | 0.0119 | 0.0164 | 0.0102 |
| 400 | 0.0228 | 0.0140 | 0.0158 | 0.0219 | 0.0135 |
| 600 | 0.0338 | 0.0209 | 0.0237 | 0.0328 | 0.0203 |
| 900 | 0.0503 | 0.0313 | 0.0354 | 0.0491 | 0.0303 |

#### The strongest X-ray line, worked through

For 2 0 2, d = 3.2545 Å, so 2θ = 27.38° and sin θ/λ = 0.1536 per Å. Each element's sum is over its atoms in the calculated cell of 60, and holds their phases and thermal factors.

| Element | f (electrons) | Sum, real part | Imaginary part |
| --- | --- | --- | --- |
| O | 6.41 | −11.857 | −3.734 |
| Se | 29.00 | −4.970 | −1.604 |
| Sr | 32.00 | −2.698 | −0.857 |
| Pb | 73.33 | −1.407 | −0.533 |
| Ba | 47.60 | −4.814 | −1.609 |

Adding f times each sum gives |F| = 673.6 electrons. The line's strength is |F|² times the number of equivalent reflections, 2, times the Lorentz and polarisation factor (1 + cos²2θ)/(sin²θ·cos θ) = 32.9. Neutrons have the same form without the factor 1 + cos²2θ.

#### Lines

From 2θ = 3.1° to 70°, 160 distinct reflections reach 1% of the strongest for X-rays or for neutrons. These are the 150 strongest. Reflections that overlap are listed apart.

| h k l | d (Å) | 2θ (°) | Equivalents | X-ray F (electrons) | X-ray strength (strongest = 100) | Neutron F (fm) | Neutron strength (strongest = 100) |
| --- | --- | --- | --- | --- | --- | --- | --- |
| 0 0 1 | 10.5114 | 8.41 | 2 | 25.4 | 1.6 | 2.3 | 0.1 |
| 0 1 0 | 10.2485 | 8.62 | 2 | 27.3 | 1.8 | 15.1 | 4.7 |
| 1 0 0 | 8.8458 | 9.99 | 2 | 49.7 | 4.3 | 11.8 | 2.1 |
| 0 1 −1 | 8.6206 | 10.25 | 2 | 78.9 | 10.3 | 5.3 | 0.4 |
| 1 −1 0 | 7.1911 | 12.30 | 2 | 58.2 | 3.9 | 8.7 | 0.8 |
| 1 0 −1 | 7.0610 | 12.53 | 2 | 85.2 | 8.0 | 4.2 | 0.2 |
| 0 1 1 | 6.4975 | 13.62 | 2 | 47.4 | 2.1 | 3.1 | 0.1 |
| 1 −1 1 | 6.3187 | 14.00 | 2 | 47.4 | 2.0 | 7.7 | 0.5 |
| 1 1 −1 | 6.0383 | 14.66 | 2 | 64.0 | 3.3 | 8.5 | 0.5 |
| 0 1 −2 | 5.3080 | 16.69 | 2 | 59.0 | 2.1 | 8.7 | 0.4 |
| 0 0 2 | 5.2557 | 16.86 | 2 | 45.4 | 1.2 | 12.6 | 0.9 |
| 0 2 −1 | 5.2055 | 17.02 | 2 | 64.1 | 2.4 | 7.0 | 0.3 |
| 0 2 0 | 5.1242 | 17.29 | 2 | 58.1 | 1.9 | 6.5 | 0.2 |
| 1 1 1 | 4.9264 | 17.99 | 2 | 79.9 | 3.4 | 3.3 | 0.1 |
| 1 0 −2 | 4.6914 | 18.90 | 2 | 52.4 | 1.3 | 2.1 | 0.0 |
| 1 −2 1 | 4.6865 | 18.92 | 2 | 59.1 | 1.7 | 12.3 | 0.7 |
| 1 −1 2 | 4.5242 | 19.61 | 2 | 63.9 | 1.8 | 7.1 | 0.2 |
| 1 0 2 | 4.3632 | 20.34 | 2 | 59.4 | 1.5 | 7.4 | 0.2 |
| 0 2 −2 | 4.3103 | 20.59 | 2 | 105.5 | 4.5 | 71.3 | 18.8 |
| 1 2 −1 | 4.3098 | 20.59 | 2 | 108.1 | 4.7 | 77.7 | 22.3 |
| 2 −1 0 | 4.2751 | 20.76 | 2 | 170.6 | 11.5 | 64.8 | 15.3 |
| 0 1 2 | 4.2275 | 21.00 | 2 | 174.2 | 11.7 | 65.2 | 15.1 |
| 2 0 −1 | 4.2024 | 21.12 | 2 | 94.5 | 3.4 | 8.3 | 0.2 |
| 0 2 1 | 4.1752 | 21.26 | 2 | 81.3 | 2.5 | 4.0 | 0.1 |
| −1 2 1 | 4.0017 | 22.20 | 2 | 70.3 | 1.7 | 2.5 | 0.0 |
| 2 0 1 | 3.9616 | 22.42 | 2 | 67.2 | 1.5 | 6.9 | 0.2 |
| −2 1 1 | 3.9123 | 22.71 | 2 | 59.2 | 1.1 | 6.0 | 0.1 |
| 1 2 −2 | 3.8074 | 23.35 | 2 | 61.2 | 1.2 | 6.2 | 0.1 |
| 2 1 1 | 3.4446 | 25.84 | 2 | 74.3 | 1.4 | 1.7 | 0.0 |
| 1 −3 1 | 3.4288 | 25.97 | 2 | 622.7 | 95.6 | 102.2 | 24.7 |
| 2 1 −2 | 3.4210 | 26.03 | 2 | 591.6 | 85.9 | 98.3 | 22.7 |
| 0 3 0 | 3.4162 | 26.06 | 2 | 581.6 | 82.8 | 95.4 | 21.4 |
| 1 1 −3 | 3.4089 | 26.12 | 2 | 613.2 | 91.6 | 100.6 | 23.7 |
| 2 0 2 | 3.2545 | 27.38 | 2 | 673.6 | 100.0 | 173.5 | 64.3 |
| 2 −2 2 | 3.1593 | 28.22 | 2 | 99.0 | 2.0 | 10.3 | 0.2 |
| 1 −2 3 | 3.1463 | 28.34 | 2 | 354.0 | 25.7 | 81.6 | 13.3 |
| 2 2 0 | 3.1457 | 28.35 | 2 | 373.3 | 28.5 | 80.0 | 12.8 |
| 1 3 −2 | 3.0244 | 29.51 | 2 | 78.7 | 1.2 | 9.3 | 0.2 |
| 3 −1 1 | 2.8295 | 31.60 | 2 | 652.7 | 69.1 | 177.7 | 51.4 |
| −2 2 2 | 2.8069 | 31.86 | 2 | 773.5 | 95.4 | 95.4 | 14.6 |
| 1 1 3 | 2.8018 | 31.92 | 2 | 648.2 | 66.7 | 182.0 | 53.0 |
| 3 0 1 | 2.7800 | 32.17 | 2 | 118.4 | 2.2 | 25.7 | 1.0 |
| 2 −3 2 | 2.7562 | 32.46 | 2 | 428.1 | 28.1 | 82.7 | 10.6 |
| 3 1 −1 | 2.7519 | 32.51 | 2 | 442.4 | 29.9 | 82.7 | 10.6 |
| 1 3 1 | 2.7366 | 32.70 | 2 | 454.7 | 31.2 | 87.3 | 11.7 |
| 0 1 −4 | 2.7331 | 32.74 | 2 | 435.0 | 28.4 | 80.5 | 9.9 |
| −3 2 1 | 2.5882 | 34.63 | 2 | 100.0 | 1.3 | 126.2 | 21.9 |
| −1 2 3 | 2.5669 | 34.93 | 2 | 128.0 | 2.1 | 133.7 | 24.2 |
| 1 2 3 | 2.3955 | 37.51 | 2 | 103.1 | 1.2 | 22.0 | 0.6 |
| 2 −4 0 | 2.3587 | 38.12 | 2 | 146.1 | 2.3 | 87.9 | 8.9 |
| 3 0 −3 | 2.3537 | 38.21 | 2 | 158.5 | 2.7 | 93.9 | 10.1 |
| −1 4 1 | 2.3505 | 38.26 | 2 | 167.7 | 3.0 | 94.5 | 10.2 |
| 2 0 −4 | 2.3457 | 38.34 | 2 | 168.0 | 3.0 | 91.6 | 9.6 |
| 1 4 −3 | 2.2838 | 39.42 | 2 | 895.5 | 80.2 | 303.5 | 100.0 |
| 2 −2 4 | 2.2621 | 39.82 | 2 | 195.8 | 3.7 | 28.5 | 0.9 |
| 3 2 1 | 2.2618 | 39.82 | 2 | 173.9 | 3.0 | 26.5 | 0.8 |
| 3 0 3 | 2.1696 | 41.59 | 2 | 170.0 | 2.6 | 59.8 | 3.5 |
| 0 4 −4 | 2.1551 | 41.88 | 2 | 86.7 | 0.7 | 42.5 | 1.8 |
| 4 −2 0 | 2.1376 | 42.25 | 2 | 438.0 | 16.4 | 20.2 | 0.4 |
| 0 2 4 | 2.1138 | 42.74 | 2 | 454.2 | 17.2 | 25.7 | 0.6 |
| 3 −3 3 | 2.1062 | 42.90 | 2 | 370.3 | 11.4 | 88.9 | 7.4 |
| 3 −4 1 | 2.1049 | 42.93 | 2 | 545.9 | 24.6 | 180.1 | 30.3 |
| 4 1 0 | 2.1042 | 42.95 | 2 | 353.4 | 10.3 | 87.8 | 7.2 |
| 4 0 −2 | 2.1012 | 43.01 | 2 | 561.0 | 25.9 | 182.4 | 30.9 |
| 2 3 2 | 2.0916 | 43.22 | 2 | 348.1 | 9.9 | 84.8 | 6.6 |
| 1 −1 5 | 2.0902 | 43.25 | 2 | 373.6 | 11.3 | 93.5 | 8.0 |
| 0 4 2 | 2.0876 | 43.31 | 2 | 556.4 | 25.1 | 184.0 | 31.1 |
| 1 0 −5 | 2.0843 | 43.38 | 2 | 538.6 | 23.4 | 178.5 | 29.2 |
| 4 −1 2 | 2.0315 | 44.57 | 2 | 327.5 | 8.2 | 87.3 | 6.7 |
| 2 1 4 | 2.0161 | 44.92 | 2 | 341.5 | 8.7 | 94.4 | 7.7 |
| 1 −5 3 | 2.0161 | 44.93 | 2 | 193.7 | 2.8 | 33.0 | 0.9 |
| 3 3 −3 | 2.0128 | 45.00 | 2 | 222.5 | 3.7 | 25.4 | 0.6 |
| 1 5 −1 | 2.0108 | 45.05 | 2 | 229.9 | 3.9 | 18.4 | 0.3 |
| 1 3 −5 | 2.0079 | 45.12 | 2 | 198.4 | 2.9 | 33.8 | 1.0 |
| 1 5 −3 | 1.9425 | 46.73 | 2 | 61.8 | 0.3 | 43.3 | 1.5 |
| 1 −4 5 | 1.8696 | 48.66 | 2 | 536.4 | 17.9 | 165.4 | 20.6 |
| 3 4 −1 | 1.8693 | 48.67 | 2 | 518.4 | 16.7 | 160.3 | 19.3 |
| −4 3 2 | 1.8039 | 50.56 | 2 | 177.1 | 1.8 | 12.5 | 0.1 |
| −2 3 4 | 1.7931 | 50.88 | 2 | 181.7 | 1.9 | 17.5 | 0.2 |
| 2 −5 4 | 1.7783 | 51.34 | 2 | 486.8 | 13.1 | 127.4 | 11.1 |
| 4 3 −2 | 1.7760 | 51.41 | 2 | 478.8 | 12.6 | 127.9 | 11.2 |
| 1 −6 1 | 1.7736 | 51.48 | 2 | 601.9 | 19.9 | 50.5 | 1.7 |
| 2 5 0 | 1.7712 | 51.56 | 2 | 472.2 | 12.2 | 126.7 | 10.9 |
| 4 −4 2 | 1.7709 | 51.57 | 2 | 268.3 | 3.9 | 117.7 | 9.5 |
| 3 2 −5 | 1.7694 | 51.61 | 2 | 603.9 | 19.9 | 55.9 | 2.1 |
| 0 3 −6 | 1.7693 | 51.62 | 2 | 477.8 | 12.4 | 126.1 | 10.8 |
| 5 0 −1 | 1.7686 | 51.64 | 2 | 235.8 | 3.0 | 107.2 | 7.8 |
| 1 4 3 | 1.7538 | 52.11 | 2 | 218.5 | 2.5 | 106.2 | 7.6 |
| 0 0 6 | 1.7519 | 52.17 | 2 | 245.7 | 3.2 | 112.2 | 8.4 |
| 5 −2 1 | 1.7261 | 53.01 | 2 | 24.8 | 0.0 | 179.4 | 21.0 |
| 3 −2 5 | 1.7225 | 53.13 | 2 | 553.2 | 15.6 | 53.5 | 1.9 |
| 4 2 2 | 1.7223 | 53.13 | 2 | 565.8 | 16.3 | 58.3 | 2.2 |
| −3 5 1 | 1.7203 | 53.20 | 2 | 458.1 | 10.7 | 65.1 | 2.8 |
| −4 1 4 | 1.7174 | 53.30 | 2 | 427.8 | 9.3 | 53.4 | 1.8 |
| −2 5 2 | 1.7156 | 53.36 | 2 | 411.0 | 8.5 | 54.1 | 1.9 |
| 2 −6 2 | 1.7144 | 53.40 | 2 | 16.8 | 0.0 | 83.2 | 4.5 |
| −3 1 5 | 1.7127 | 53.46 | 2 | 432.2 | 9.4 | 53.9 | 1.9 |
| 4 2 −4 | 1.7105 | 53.53 | 2 | 67.2 | 0.2 | 91.6 | 5.4 |
| 0 6 0 | 1.7081 | 53.61 | 2 | 83.4 | 0.3 | 94.6 | 5.7 |
| 1 2 5 | 1.7073 | 53.64 | 2 | 47.9 | 0.1 | 191.1 | 23.4 |
| 2 2 −6 | 1.7045 | 53.74 | 2 | 38.2 | 0.1 | 91.5 | 5.3 |
| −5 3 1 | 1.6302 | 56.39 | 2 | 524.8 | 12.3 | 195.4 | 22.6 |
| 4 0 4 | 1.6272 | 56.51 | 2 | 88.3 | 0.3 | 127.9 | 9.6 |
| 4 −5 0 | 1.6153 | 56.96 | 2 | 336.4 | 4.9 | 81.5 | 3.9 |
| −1 3 5 | 1.6144 | 57.00 | 2 | 509.0 | 11.3 | 200.7 | 23.4 |
| −5 1 3 | 1.6129 | 57.06 | 2 | 343.0 | 5.1 | 75.2 | 3.3 |
| −1 5 3 | 1.6036 | 57.42 | 2 | 375.1 | 6.0 | 85.9 | 4.2 |
| −2 1 6 | 1.6014 | 57.50 | 2 | 359.7 | 5.5 | 79.0 | 3.6 |
| 2 −4 6 | 1.5731 | 58.64 | 2 | 192.8 | 1.5 | 76.4 | 3.2 |
| 4 4 0 | 1.5729 | 58.65 | 2 | 179.6 | 1.3 | 81.0 | 3.6 |
| 5 −1 3 | 1.5676 | 58.86 | 2 | 562.7 | 12.8 | 117.9 | 7.7 |
| 3 −6 3 | 1.5622 | 59.09 | 2 | 393.5 | 6.2 | 44.8 | 1.1 |
| 5 2 −3 | 1.5591 | 59.22 | 2 | 363.8 | 5.3 | 30.1 | 0.5 |
| 3 1 5 | 1.5582 | 59.25 | 2 | 563.5 | 12.6 | 121.9 | 8.1 |
| 1 6 1 | 1.5526 | 59.49 | 2 | 377.3 | 5.6 | 30.8 | 0.5 |
| 1 2 −7 | 1.5500 | 59.60 | 2 | 404.0 | 6.4 | 44.5 | 1.1 |
| 3 −5 5 | 1.5187 | 60.96 | 2 | 226.2 | 1.9 | 55.9 | 1.6 |
| 5 3 −1 | 1.5171 | 61.03 | 2 | 282.9 | 3.0 | 67.2 | 2.4 |
| 1 6 −5 | 1.5123 | 61.24 | 2 | 138.7 | 0.7 | 114.5 | 6.8 |
| 2 6 −4 | 1.5122 | 61.25 | 2 | 160.7 | 1.0 | 138.1 | 9.9 |
| 3 5 1 | 1.5120 | 61.26 | 2 | 294.3 | 3.2 | 78.1 | 3.2 |
| 1 −3 7 | 1.5109 | 61.30 | 2 | 240.2 | 2.1 | 65.6 | 2.2 |
| 5 −4 3 | 1.4756 | 62.93 | 2 | 591.2 | 12.2 | 178.0 | 15.9 |
| 6 0 0 | 1.4743 | 63.00 | 2 | 604.1 | 12.7 | 184.5 | 17.0 |
| 2 4 4 | 1.4618 | 63.60 | 2 | 612.5 | 12.8 | 186.2 | 17.1 |
| 0 7 −4 | 1.4616 | 63.61 | 2 | 454.6 | 7.0 | 123.0 | 7.4 |
| 1 0 7 | 1.4607 | 63.65 | 2 | 593.2 | 12.0 | 170.7 | 14.3 |
| 1 7 −3 | 1.4606 | 63.66 | 2 | 380.8 | 4.9 | 96.1 | 4.5 |
| 3 5 −5 | 1.4598 | 63.70 | 2 | 383.8 | 5.0 | 95.9 | 4.5 |
| 2 5 −6 | 1.4589 | 63.74 | 2 | 453.4 | 7.0 | 129.6 | 8.3 |
| 5 −5 1 | 1.4498 | 64.19 | 2 | 256.3 | 2.2 | 37.6 | 0.7 |
| −6 1 2 | 1.4479 | 64.28 | 2 | 241.2 | 1.9 | 33.4 | 0.5 |
| 0 6 −6 | 1.4368 | 64.84 | 2 | 297.1 | 2.9 | 41.3 | 0.8 |
| 3 6 −3 | 1.4366 | 64.85 | 2 | 336.8 | 3.7 | 51.6 | 1.3 |
| 0 5 4 | 1.4357 | 64.90 | 2 | 243.6 | 1.9 | 45.2 | 1.0 |
| −1 1 7 | 1.4341 | 64.98 | 2 | 265.6 | 2.3 | 48.8 | 1.1 |
| 6 −3 0 | 1.4250 | 65.44 | 2 | 247.7 | 2.0 | 72.5 | 2.5 |
| 5 1 −5 | 1.4139 | 66.02 | 2 | 208.9 | 1.4 | 21.1 | 0.2 |
| −1 7 1 | 1.4119 | 66.13 | 2 | 206.9 | 1.3 | 19.5 | 0.2 |
| 0 3 6 | 1.4092 | 66.27 | 2 | 276.0 | 2.4 | 85.1 | 3.4 |
| −4 4 4 | 1.4035 | 66.58 | 2 | 690.2 | 14.7 | 308.8 | 44.0 |
| 1 −7 5 | 1.3939 | 67.09 | 2 | 328.9 | 3.3 | 140.6 | 9.0 |
| 4 5 −4 | 1.3923 | 67.18 | 2 | 350.2 | 3.7 | 134.8 | 8.3 |
| 2 7 −2 | 1.3913 | 67.24 | 2 | 359.1 | 3.9 | 138.9 | 8.8 |
| 1 5 −7 | 1.3899 | 67.31 | 2 | 333.8 | 3.4 | 140.7 | 9.0 |
| 5 2 3 | 1.3789 | 67.92 | 2 | 122.3 | 0.4 | 54.7 | 1.3 |
| 4 −6 4 | 1.3781 | 67.97 | 2 | 77.4 | 0.2 | 140.8 | 8.9 |
| 6 2 −2 | 1.3760 | 68.09 | 2 | 73.7 | 0.2 | 138.1 | 8.5 |
| 2 6 2 | 1.3683 | 68.52 | 2 | 55.0 | 0.1 | 140.2 | 8.7 |
| 0 2 −8 | 1.3666 | 68.62 | 2 | 84.1 | 0.2 | 149.3 | 9.9 |

### Ordering F3-1

DFT's static cell, in P1, has a = 8.846, b = 10.573 and c = 11.021 Å, with α = 105.6°, β = 93.2° and γ = 96.9°. The thermal strain comes from the learned potential's phonons in twelve strained cells. To first order it is the elastic compliance times Σ E·γ/V, where E is a mode's energy with its zero-point part, γ its Grüneisen tensor and V the volume. At 300 K that gives 0.65%, 0.77% and 0.05% along a, b and c. The cell then has a = 8.903, b = 10.654 and c = 11.027 Å, with α = 105.3°, β = 93.1° and γ = 96.4°, which is 1.8% larger in volume. The fractional coordinates are left as DFT's.

#### Thermal motion

An atom of mass m has U = Σ E·e·e*/(m·ω²), averaged over the mesh's wave vectors and summed over the branches, where E is a mode's energy with its zero-point part and e the atom's part of its eigenvector. These come from the learned potential's harmonic phonons, on a mesh of 8×6×6. A finite mesh misses a little of the longest waves' motion. At 300 K the distinct sites have the following, in Å², with B = 8π²U for the mean.

| Element and Wyckoff letter | x | y | z | Least U | Middle | Greatest | Mean U | B |
| --- | --- | --- | --- | --- | --- | --- | --- | --- |
| O a | 0.2193 | 0.0826 | 0.6377 | 0.0091 | 0.0141 | 0.0159 | 0.0130 | 1.03 |
| O a | 0.0840 | 0.7603 | 0.5760 | 0.0097 | 0.0209 | 0.0238 | 0.0181 | 1.43 |
| O a | 0.3712 | 0.9347 | 0.4665 | 0.0092 | 0.0162 | 0.0188 | 0.0147 | 1.16 |
| O a | 0.0030 | 0.8067 | 0.1973 | 0.0099 | 0.0140 | 0.0222 | 0.0154 | 1.21 |
| O a | 0.6578 | 0.6338 | 0.5450 | 0.0084 | 0.0155 | 0.0171 | 0.0137 | 1.08 |
| O a | 0.7611 | 0.8885 | 0.6260 | 0.0107 | 0.0195 | 0.0223 | 0.0175 | 1.38 |
| O a | 0.0439 | 0.7373 | 0.8041 | 0.0094 | 0.0149 | 0.0263 | 0.0169 | 1.33 |
| O a | 0.8742 | 0.4453 | 0.7436 | 0.0104 | 0.0205 | 0.0311 | 0.0206 | 1.63 |
| O a | 0.2040 | 0.5764 | 0.6547 | 0.0090 | 0.0163 | 0.0190 | 0.0148 | 1.17 |
| O a | 0.8328 | 0.4639 | 0.3673 | 0.0090 | 0.0140 | 0.0156 | 0.0128 | 1.01 |
| O a | 0.9907 | 0.3007 | 0.2132 | 0.0084 | 0.0154 | 0.0165 | 0.0134 | 1.06 |
| O a | 0.0917 | 0.5559 | 0.2936 | 0.0103 | 0.0190 | 0.0220 | 0.0171 | 1.35 |
| O a | 0.3791 | 0.4027 | 0.4710 | 0.0090 | 0.0140 | 0.0178 | 0.0136 | 1.07 |
| O a | 0.2090 | 0.1138 | 0.4108 | 0.0103 | 0.0171 | 0.0273 | 0.0183 | 1.44 |
| O a | 0.0366 | 0.2668 | 0.7993 | 0.0096 | 0.0160 | 0.0191 | 0.0149 | 1.18 |
| O a | 0.6676 | 0.1369 | 0.5267 | 0.0094 | 0.0142 | 0.0174 | 0.0136 | 1.08 |
| O a | 0.8338 | 0.9977 | 0.3665 | 0.0091 | 0.0154 | 0.0182 | 0.0142 | 1.12 |
| O a | 0.9327 | 0.2531 | 0.4919 | 0.0106 | 0.0188 | 0.0273 | 0.0189 | 1.49 |
| O a | 0.7147 | 0.0700 | 0.1372 | 0.0091 | 0.0144 | 0.0186 | 0.0140 | 1.11 |
| O a | 0.5589 | 0.7826 | 0.0818 | 0.0110 | 0.0245 | 0.0363 | 0.0239 | 1.89 |
| O a | 0.8786 | 0.9157 | 0.9867 | 0.0096 | 0.0149 | 0.0176 | 0.0140 | 1.11 |
| O a | 0.4986 | 0.7990 | 0.6952 | 0.0092 | 0.0145 | 0.0168 | 0.0135 | 1.06 |
| O a | 0.1617 | 0.6629 | 0.0339 | 0.0096 | 0.0181 | 0.0207 | 0.0162 | 1.28 |
| O a | 0.2697 | 0.9176 | 0.1592 | 0.0110 | 0.0200 | 0.0244 | 0.0185 | 1.46 |
| O a | 0.5508 | 0.7490 | 0.3070 | 0.0096 | 0.0150 | 0.0160 | 0.0135 | 1.07 |
| O a | 0.4167 | 0.4296 | 0.2434 | 0.0096 | 0.0208 | 0.0217 | 0.0174 | 1.37 |
| O a | 0.7042 | 0.5962 | 0.1411 | 0.0098 | 0.0182 | 0.0201 | 0.0160 | 1.26 |
| O a | 0.3315 | 0.4667 | 0.8600 | 0.0097 | 0.0161 | 0.0199 | 0.0152 | 1.20 |
| O a | 0.4973 | 0.3267 | 0.6991 | 0.0094 | 0.0167 | 0.0173 | 0.0145 | 1.14 |
| O a | 0.5891 | 0.5838 | 0.8128 | 0.0115 | 0.0224 | 0.0446 | 0.0261 | 2.06 |
| O a | 0.8870 | 0.4138 | 0.9721 | 0.0095 | 0.0154 | 0.0185 | 0.0144 | 1.14 |
| O a | 0.7498 | 0.0950 | 0.9083 | 0.0096 | 0.0210 | 0.0237 | 0.0181 | 1.43 |
| O a | 0.5378 | 0.2437 | 0.3189 | 0.0090 | 0.0151 | 0.0167 | 0.0136 | 1.07 |
| O a | 0.1677 | 0.1319 | 0.0332 | 0.0092 | 0.0143 | 0.0159 | 0.0132 | 1.04 |
| O a | 0.3226 | 0.9717 | 0.8739 | 0.0092 | 0.0158 | 0.0190 | 0.0147 | 1.16 |
| O a | 0.4278 | 0.2252 | 0.9619 | 0.0109 | 0.0207 | 0.0218 | 0.0178 | 1.41 |
| Se a | 0.1985 | 0.9905 | 0.4827 | 0.0086 | 0.0096 | 0.0108 | 0.0097 | 0.76 |
| Se a | 0.1863 | 0.7739 | 0.1814 | 0.0090 | 0.0097 | 0.0119 | 0.0102 | 0.81 |
| Se a | 0.0365 | 0.6418 | 0.6516 | 0.0090 | 0.0100 | 0.0114 | 0.0101 | 0.80 |
| Se a | 0.0147 | 0.4279 | 0.3487 | 0.0085 | 0.0093 | 0.0115 | 0.0098 | 0.77 |
| Se a | 0.8640 | 0.3231 | 0.8167 | 0.0093 | 0.0096 | 0.0110 | 0.0100 | 0.79 |
| Se a | 0.8524 | 0.1077 | 0.5134 | 0.0087 | 0.0094 | 0.0110 | 0.0097 | 0.77 |
| Se a | 0.7073 | 0.9760 | 0.9847 | 0.0088 | 0.0102 | 0.0112 | 0.0101 | 0.79 |
| Se a | 0.6811 | 0.7611 | 0.6803 | 0.0087 | 0.0096 | 0.0121 | 0.0101 | 0.80 |
| Se a | 0.5346 | 0.6580 | 0.1515 | 0.0095 | 0.0103 | 0.0126 | 0.0108 | 0.85 |
| Se a | 0.5173 | 0.4408 | 0.8438 | 0.0090 | 0.0105 | 0.0124 | 0.0107 | 0.84 |
| Se a | 0.3707 | 0.3094 | 0.3179 | 0.0086 | 0.0096 | 0.0108 | 0.0097 | 0.76 |
| Se a | 0.3491 | 0.0947 | 0.0126 | 0.0089 | 0.0100 | 0.0119 | 0.0103 | 0.81 |
| Sr a | 0.6794 | 0.3913 | 0.5396 | 0.0088 | 0.0114 | 0.0118 | 0.0107 | 0.84 |
| Sr a | 0.2038 | 0.3264 | 0.6267 | 0.0091 | 0.0109 | 0.0120 | 0.0107 | 0.84 |
| Sr a | 0.0161 | 0.0595 | 0.2067 | 0.0089 | 0.0109 | 0.0119 | 0.0106 | 0.84 |
| Sr a | 0.5407 | 0.9944 | 0.2937 | 0.0091 | 0.0108 | 0.0118 | 0.0106 | 0.83 |
| Ba a | 0.0258 | 0.9969 | 0.7927 | 0.0098 | 0.0101 | 0.0108 | 0.0102 | 0.81 |
| Ba a | 0.8512 | 0.7341 | 0.3818 | 0.0095 | 0.0098 | 0.0105 | 0.0099 | 0.79 |
| Ba a | 0.3580 | 0.6613 | 0.4595 | 0.0097 | 0.0100 | 0.0109 | 0.0102 | 0.81 |
| Ba a | 0.1844 | 0.4007 | 0.0482 | 0.0094 | 0.0099 | 0.0109 | 0.0101 | 0.80 |
| Ba a | 0.6926 | 0.3287 | 0.1277 | 0.0097 | 0.0101 | 0.0108 | 0.0102 | 0.81 |
| Ba a | 0.5184 | 0.0678 | 0.7134 | 0.0092 | 0.0099 | 0.0105 | 0.0099 | 0.78 |
| Pb a | 0.3517 | 0.7237 | 0.8699 | 0.0116 | 0.0145 | 0.0162 | 0.0141 | 1.11 |
| Pb a | 0.8748 | 0.6657 | 0.9618 | 0.0119 | 0.0146 | 0.0170 | 0.0145 | 1.14 |

| T (K) | Mean U of O | Mean U of Se | Mean U of Sr | Mean U of Ba | Mean U of Pb |
| --- | --- | --- | --- | --- | --- |
| 0 | 0.0044 | 0.0017 | 0.0018 | 0.0015 | 0.0015 |
| 100 | 0.0069 | 0.0037 | 0.0039 | 0.0036 | 0.0049 |
| 200 | 0.0112 | 0.0069 | 0.0072 | 0.0068 | 0.0096 |
| 300 | 0.0160 | 0.0101 | 0.0106 | 0.0101 | 0.0143 |
| 400 | 0.0209 | 0.0134 | 0.0141 | 0.0134 | 0.0190 |
| 600 | 0.0309 | 0.0199 | 0.0210 | 0.0200 | 0.0285 |
| 900 | 0.0460 | 0.0298 | 0.0315 | 0.0300 | 0.0427 |

#### The strongest X-ray line, worked through

For 2 0 2, d = 3.2507 Å, so 2θ = 27.41° and sin θ/λ = 0.1538 per Å. Each element's sum is over its atoms in the calculated cell of 60, and holds their phases and thermal factors.

| Element | f (electrons) | Sum, real part | Imaginary part |
| --- | --- | --- | --- |
| O | 6.41 | −11.843 | −3.801 |
| Se | 29.00 | −4.938 | −1.596 |
| Sr | 31.99 | −2.826 | −0.984 |
| Ba | 47.59 | −4.782 | −1.597 |
| Pb | 73.32 | −1.363 | −0.522 |

Adding f times each sum gives |F| = 672.7 electrons. The line's strength is |F|² times the number of equivalent reflections, 2, times the Lorentz and polarisation factor (1 + cos²2θ)/(sin²θ·cos θ) = 32.8. Neutrons have the same form without the factor 1 + cos²2θ.

#### Lines

From 2θ = 3.1° to 70°, 173 distinct reflections reach 1% of the strongest for X-rays or for neutrons. These are the 150 strongest. Reflections that overlap are listed apart.

| h k l | d (Å) | 2θ (°) | Equivalents | X-ray F (electrons) | X-ray strength (strongest = 100) | Neutron F (fm) | Neutron strength (strongest = 100) |
| --- | --- | --- | --- | --- | --- | --- | --- |
| 0 0 1 | 10.5977 | 8.34 | 2 | 79.9 | 16.2 | 3.0 | 0.2 |
| 0 1 0 | 10.1903 | 8.67 | 2 | 83.8 | 16.4 | 3.6 | 0.3 |
| 0 1 −1 | 8.6039 | 10.27 | 2 | 16.3 | 0.4 | 28.8 | 12.2 |
| 0 1 1 | 6.5151 | 13.58 | 2 | 83.6 | 6.6 | 3.1 | 0.1 |
| 1 −1 1 | 6.2807 | 14.09 | 2 | 43.4 | 1.6 | 2.3 | 0.0 |
| 0 1 −2 | 5.3304 | 16.62 | 2 | 62.2 | 2.4 | 2.8 | 0.0 |
| 0 0 2 | 5.2989 | 16.72 | 2 | 68.0 | 2.9 | 2.8 | 0.0 |
| 0 2 −1 | 5.1727 | 17.13 | 2 | 70.9 | 3.0 | 4.0 | 0.1 |
| 0 2 0 | 5.0951 | 17.39 | 2 | 82.5 | 3.9 | 4.4 | 0.1 |
| 1 −2 1 | 4.6472 | 19.08 | 2 | 54.0 | 1.4 | 2.1 | 0.0 |
| 1 1 −2 | 4.6018 | 19.27 | 2 | 56.6 | 1.5 | 3.5 | 0.1 |
| 2 0 0 | 4.4066 | 20.13 | 2 | 81.8 | 2.8 | 4.4 | 0.1 |
| 1 0 2 | 4.3748 | 20.28 | 2 | 58.8 | 1.4 | 6.3 | 0.2 |
| 0 2 −2 | 4.3019 | 20.63 | 2 | 101.0 | 4.1 | 70.4 | 18.4 |
| 1 2 −1 | 4.2957 | 20.66 | 2 | 102.3 | 4.2 | 77.1 | 22.0 |
| 0 1 2 | 4.2526 | 20.87 | 2 | 173.0 | 11.7 | 65.0 | 15.4 |
| 2 −1 0 | 4.2523 | 20.87 | 2 | 178.4 | 12.5 | 65.2 | 15.4 |
| 2 0 −1 | 4.2018 | 21.13 | 2 | 23.2 | 0.2 | 23.0 | 1.9 |
| 2 −1 1 | 3.9859 | 22.29 | 2 | 66.9 | 1.5 | 3.7 | 0.0 |
| 2 0 1 | 3.9479 | 22.50 | 2 | 82.0 | 2.3 | 6.2 | 0.1 |
| 1 −2 2 | 3.9270 | 22.62 | 2 | 67.6 | 1.5 | 1.9 | 0.0 |
| −2 1 1 | 3.9081 | 22.74 | 2 | 81.4 | 2.2 | 3.9 | 0.0 |
| 2 1 0 | 3.8647 | 22.99 | 2 | 83.9 | 2.3 | 3.9 | 0.0 |
| 2 1 −1 | 3.8613 | 23.01 | 2 | 75.4 | 1.8 | 3.3 | 0.0 |
| 2 0 −2 | 3.5445 | 25.10 | 2 | 78.7 | 1.6 | 5.7 | 0.1 |
| 1 1 −3 | 3.4333 | 25.93 | 2 | 619.8 | 95.5 | 100.1 | 23.9 |
| 2 1 −2 | 3.4300 | 25.96 | 2 | 584.7 | 84.8 | 94.7 | 21.4 |
| 1 −3 1 | 3.3998 | 26.19 | 2 | 615.3 | 92.1 | 102.9 | 24.8 |
| 0 3 0 | 3.3968 | 26.21 | 2 | 593.4 | 85.5 | 100.2 | 23.5 |
| 2 0 2 | 3.2507 | 27.41 | 2 | 672.7 | 100.0 | 173.8 | 64.9 |
| 1 −2 3 | 3.1436 | 28.37 | 2 | 352.7 | 25.6 | 81.8 | 13.5 |
| 2 2 0 | 3.1362 | 28.44 | 2 | 377.6 | 29.1 | 82.1 | 13.5 |
| 1 1 3 | 2.8142 | 31.77 | 2 | 657.6 | 69.7 | 181.8 | 53.8 |
| 3 −1 1 | 2.8140 | 31.77 | 2 | 649.8 | 68.0 | 179.5 | 52.4 |
| −2 2 2 | 2.8109 | 31.81 | 2 | 771.8 | 95.8 | 94.2 | 14.4 |
| 0 1 −4 | 2.7525 | 32.50 | 2 | 440.0 | 29.7 | 89.2 | 12.4 |
| 3 1 −1 | 2.7475 | 32.56 | 2 | 454.4 | 31.6 | 93.1 | 13.5 |
| 2 −3 2 | 2.7351 | 32.72 | 2 | 432.2 | 28.3 | 75.7 | 8.8 |
| 1 3 1 | 2.7304 | 32.77 | 2 | 436.3 | 28.7 | 79.2 | 9.6 |
| −1 2 3 | 2.5801 | 34.74 | 2 | 110.4 | 1.6 | 130.3 | 23.4 |
| −3 2 1 | 2.5800 | 34.74 | 2 | 124.4 | 2.1 | 130.3 | 23.4 |
| 1 2 −4 | 2.5653 | 34.95 | 2 | 47.0 | 0.3 | 35.2 | 1.7 |
| 1 −4 2 | 2.5443 | 35.25 | 2 | 43.6 | 0.2 | 38.1 | 1.9 |
| 2 0 −4 | 2.3641 | 38.03 | 2 | 137.4 | 2.1 | 85.7 | 8.6 |
| 3 0 −3 | 2.3630 | 38.05 | 2 | 141.1 | 2.2 | 89.8 | 9.4 |
| 2 −4 0 | 2.3422 | 38.40 | 2 | 182.0 | 3.5 | 94.3 | 10.2 |
| −1 4 1 | 2.3413 | 38.42 | 2 | 168.0 | 3.0 | 94.5 | 10.2 |
| 1 4 −3 | 2.2775 | 39.54 | 2 | 895.9 | 80.2 | 303.1 | 100.0 |
| 2 −2 4 | 2.2607 | 39.84 | 2 | 194.3 | 3.7 | 30.7 | 1.0 |
| 3 2 1 | 2.2561 | 39.93 | 2 | 179.7 | 3.2 | 27.0 | 0.8 |
| 3 0 3 | 2.1672 | 41.64 | 2 | 168.8 | 2.5 | 58.2 | 3.4 |
| 0 4 −4 | 2.1510 | 41.97 | 2 | 79.5 | 0.6 | 38.6 | 1.5 |
| 0 2 4 | 2.1263 | 42.48 | 2 | 445.0 | 16.9 | 25.0 | 0.6 |
| 4 −2 0 | 2.1262 | 42.48 | 2 | 447.4 | 17.0 | 25.9 | 0.6 |
| 1 0 −5 | 2.1032 | 42.97 | 2 | 548.7 | 25.0 | 185.8 | 32.4 |
| 1 −1 5 | 2.1014 | 43.01 | 2 | 365.1 | 11.0 | 86.3 | 7.0 |
| 4 0 −2 | 2.1009 | 43.02 | 2 | 573.4 | 27.2 | 194.2 | 35.3 |
| 4 1 0 | 2.0976 | 43.09 | 2 | 334.0 | 9.2 | 78.9 | 5.8 |
| 3 −3 3 | 2.0936 | 43.18 | 2 | 387.0 | 12.3 | 99.6 | 9.2 |
| 2 3 2 | 2.0900 | 43.25 | 2 | 358.4 | 10.5 | 94.3 | 8.3 |
| 3 −4 1 | 2.0877 | 43.31 | 2 | 535.6 | 23.4 | 172.5 | 27.5 |
| 0 4 2 | 2.0856 | 43.35 | 2 | 558.5 | 25.4 | 177.1 | 29.0 |
| 2 1 4 | 2.0222 | 44.78 | 2 | 336.0 | 8.5 | 95.1 | 7.9 |
| 4 −1 2 | 2.0221 | 44.78 | 2 | 339.6 | 8.7 | 93.6 | 7.7 |
| 1 3 −5 | 2.0158 | 44.93 | 2 | 197.0 | 2.9 | 32.2 | 0.9 |
| 3 3 −3 | 2.0132 | 44.99 | 2 | 228.2 | 3.9 | 20.5 | 0.4 |
| 1 −5 3 | 2.0022 | 45.25 | 2 | 200.1 | 3.0 | 42.1 | 1.5 |
| 1 5 −1 | 1.9997 | 45.31 | 2 | 221.6 | 3.6 | 29.5 | 0.7 |
| 4 1 −3 | 1.9253 | 47.17 | 2 | 49.7 | 0.2 | 42.5 | 1.4 |
| 1 −4 5 | 1.8673 | 48.73 | 2 | 546.3 | 18.6 | 166.0 | 20.8 |
| 3 4 −1 | 1.8632 | 48.84 | 2 | 507.8 | 16.0 | 156.5 | 18.4 |
| 1 5 −4 | 1.8178 | 50.14 | 2 | 91.3 | 0.5 | 76.3 | 4.2 |
| −2 3 4 | 1.8007 | 50.65 | 2 | 187.3 | 2.0 | 27.5 | 0.5 |
| −4 3 2 | 1.8006 | 50.66 | 2 | 197.6 | 2.2 | 26.5 | 0.5 |
| 3 2 −5 | 1.7789 | 51.32 | 2 | 600.2 | 20.0 | 38.1 | 1.0 |
| 0 3 −6 | 1.7768 | 51.38 | 2 | 482.7 | 12.9 | 127.1 | 11.2 |
| 4 3 −2 | 1.7732 | 51.50 | 2 | 488.5 | 13.1 | 128.2 | 11.3 |
| 2 −5 4 | 1.7674 | 51.68 | 2 | 468.6 | 12.0 | 124.6 | 10.6 |
| 0 0 6 | 1.7663 | 51.71 | 2 | 262.8 | 3.8 | 115.0 | 9.1 |
| 5 0 −1 | 1.7640 | 51.78 | 2 | 226.8 | 2.8 | 105.7 | 7.6 |
| 2 5 0 | 1.7640 | 51.78 | 2 | 486.4 | 12.9 | 129.1 | 11.4 |
| 1 −6 1 | 1.7603 | 51.90 | 2 | 609.3 | 20.1 | 66.8 | 3.0 |
| 4 −4 2 | 1.7570 | 52.01 | 2 | 241.9 | 3.1 | 109.0 | 8.1 |
| 1 4 3 | 1.7550 | 52.07 | 2 | 239.9 | 3.1 | 110.8 | 8.3 |
| −2 2 5 | 1.7344 | 52.73 | 2 | 54.4 | 0.2 | 44.8 | 1.3 |
| −3 1 5 | 1.7244 | 53.06 | 2 | 464.9 | 11.1 | 74.9 | 3.7 |
| −4 1 4 | 1.7240 | 53.08 | 2 | 424.7 | 9.3 | 63.9 | 2.7 |
| 3 −2 5 | 1.7214 | 53.16 | 2 | 556.7 | 15.9 | 53.1 | 1.8 |
| 4 2 2 | 1.7186 | 53.26 | 2 | 570.0 | 16.6 | 62.2 | 2.5 |
| 2 2 −6 | 1.7166 | 53.32 | 2 | 10.7 | 0.0 | 80.5 | 4.2 |
| 1 2 5 | 1.7163 | 53.33 | 2 | 43.1 | 0.1 | 188.9 | 23.2 |
| 5 −2 1 | 1.7162 | 53.34 | 2 | 64.9 | 0.2 | 187.7 | 22.9 |
| 4 2 −4 | 1.7150 | 53.38 | 2 | 68.8 | 0.2 | 89.1 | 5.2 |
| −3 5 1 | 1.7117 | 53.49 | 2 | 429.6 | 9.3 | 46.8 | 1.4 |
| −2 5 2 | 1.7113 | 53.50 | 2 | 421.7 | 9.0 | 47.1 | 1.4 |
| 2 −6 2 | 1.6999 | 53.89 | 2 | 43.8 | 0.1 | 90.0 | 5.2 |
| 0 6 0 | 1.6984 | 53.94 | 2 | 75.9 | 0.3 | 102.8 | 6.8 |
| 3 5 −2 | 1.6343 | 56.24 | 2 | 24.0 | 0.0 | 48.7 | 1.4 |
| 4 0 4 | 1.6254 | 56.58 | 2 | 94.9 | 0.4 | 130.9 | 10.1 |
| −1 3 5 | 1.6235 | 56.65 | 2 | 525.2 | 12.2 | 198.4 | 23.3 |
| −5 3 1 | 1.6234 | 56.65 | 2 | 510.0 | 11.5 | 195.1 | 22.5 |
| −2 1 6 | 1.6149 | 56.98 | 2 | 358.1 | 5.6 | 95.9 | 5.4 |
| −5 1 3 | 1.6139 | 57.02 | 2 | 373.5 | 6.1 | 95.0 | 5.3 |
| 4 −5 0 | 1.6044 | 57.39 | 2 | 346.1 | 5.2 | 68.1 | 2.7 |
| −1 5 3 | 1.6035 | 57.42 | 2 | 338.9 | 4.9 | 68.7 | 2.7 |
| 2 −4 6 | 1.5718 | 58.69 | 2 | 188.2 | 1.4 | 74.3 | 3.1 |
| 4 4 0 | 1.5681 | 58.84 | 2 | 178.6 | 1.3 | 84.9 | 4.0 |
| 1 2 −7 | 1.5617 | 59.11 | 2 | 412.8 | 6.9 | 48.2 | 1.3 |
| 3 1 5 | 1.5614 | 59.12 | 2 | 569.5 | 13.1 | 122.2 | 8.3 |
| 5 −1 3 | 1.5614 | 59.12 | 2 | 563.5 | 12.8 | 118.9 | 7.8 |
| 0 1 −7 | 1.5603 | 59.17 | 2 | 69.6 | 0.2 | 51.0 | 1.4 |
| 5 2 −3 | 1.5593 | 59.21 | 2 | 370.7 | 5.5 | 37.4 | 0.8 |
| 4 −5 3 | 1.5508 | 59.57 | 2 | 92.1 | 0.3 | 60.5 | 2.0 |
| 3 −6 3 | 1.5491 | 59.64 | 2 | 403.4 | 6.4 | 37.8 | 0.8 |
| 1 6 1 | 1.5468 | 59.74 | 2 | 355.3 | 5.0 | 22.4 | 0.3 |
| 1 −3 7 | 1.5167 | 61.05 | 2 | 234.5 | 2.1 | 61.8 | 2.0 |
| 5 3 −1 | 1.5133 | 61.20 | 2 | 286.3 | 3.1 | 74.4 | 2.9 |
| 3 −5 5 | 1.5108 | 61.31 | 2 | 244.5 | 2.2 | 64.4 | 2.2 |
| 1 6 −5 | 1.5085 | 61.41 | 2 | 129.8 | 0.6 | 110.8 | 6.4 |
| 2 6 −4 | 1.5077 | 61.45 | 2 | 148.8 | 0.8 | 136.7 | 9.8 |
| 3 5 1 | 1.5076 | 61.45 | 2 | 285.7 | 3.0 | 76.0 | 3.0 |
| 1 0 7 | 1.4707 | 63.17 | 2 | 603.8 | 12.7 | 183.0 | 16.8 |
| 6 0 0 | 1.4689 | 63.26 | 2 | 621.2 | 13.4 | 195.9 | 19.2 |
| 5 −4 3 | 1.4653 | 63.43 | 2 | 590.1 | 12.0 | 169.0 | 14.2 |
| 2 4 4 | 1.4637 | 63.51 | 2 | 605.5 | 12.6 | 182.0 | 16.5 |
| 2 5 −6 | 1.4608 | 63.65 | 2 | 456.7 | 7.1 | 119.4 | 7.1 |
| 3 5 −5 | 1.4601 | 63.68 | 2 | 382.3 | 5.0 | 84.8 | 3.6 |
| 0 7 −4 | 1.4531 | 64.03 | 2 | 457.9 | 7.1 | 140.2 | 9.7 |
| 1 7 −3 | 1.4523 | 64.06 | 2 | 393.7 | 5.2 | 106.0 | 5.5 |
| −1 1 7 | 1.4465 | 64.35 | 2 | 255.2 | 2.2 | 42.0 | 0.9 |
| −6 1 2 | 1.4453 | 64.41 | 2 | 224.9 | 1.7 | 36.3 | 0.6 |
| 5 −5 1 | 1.4389 | 64.73 | 2 | 277.9 | 2.5 | 44.9 | 1.0 |
| 0 5 4 | 1.4378 | 64.79 | 2 | 255.3 | 2.1 | 39.4 | 0.8 |
| 0 6 −6 | 1.4340 | 64.98 | 2 | 292.9 | 2.8 | 44.1 | 0.9 |
| 3 6 −3 | 1.4319 | 65.09 | 2 | 349.4 | 4.0 | 61.0 | 1.8 |
| 2 5 3 | 1.4313 | 65.12 | 2 | 64.9 | 0.1 | 57.9 | 1.6 |
| 0 3 6 | 1.4175 | 65.83 | 2 | 255.9 | 2.1 | 79.1 | 3.0 |
| 6 −3 0 | 1.4174 | 65.84 | 2 | 269.5 | 2.3 | 80.7 | 3.1 |
| 3 −7 1 | 1.4059 | 66.45 | 2 | 213.0 | 1.4 | 13.3 | 0.1 |
| −4 4 4 | 1.4054 | 66.47 | 2 | 688.4 | 14.7 | 305.5 | 43.5 |
| −1 7 1 | 1.4050 | 66.49 | 2 | 227.5 | 1.6 | 27.7 | 0.4 |
| 1 5 −7 | 1.3929 | 67.15 | 2 | 346.3 | 3.7 | 147.9 | 10.1 |
| 4 5 −4 | 1.3909 | 67.26 | 2 | 353.3 | 3.8 | 139.7 | 9.0 |
| 1 −7 5 | 1.3861 | 67.52 | 2 | 334.4 | 3.4 | 137.0 | 8.6 |
| 2 7 −2 | 1.3842 | 67.62 | 2 | 339.9 | 3.5 | 134.3 | 8.2 |
| 0 2 −8 | 1.3763 | 68.07 | 2 | 42.4 | 0.1 | 143.6 | 9.3 |
| 5 2 3 | 1.3762 | 68.07 | 2 | 121.3 | 0.4 | 58.3 | 1.5 |
| 6 2 −2 | 1.3737 | 68.21 | 2 | 18.8 | 0.0 | 144.8 | 9.4 |
| 4 −6 4 | 1.3675 | 68.56 | 2 | 103.0 | 0.3 | 138.5 | 8.6 |
| 2 6 2 | 1.3652 | 68.70 | 2 | 85.5 | 0.2 | 136.7 | 8.3 |

### Limits

As a test, six supercells were drawn from the harmonic phonons' own distribution of displacements, with zero-point motion. This is the rms force that the harmonic constants miss in them, as a share of the whole, at the first of 100, 300 and 600 K where it passes 40%. A large share need not shift an element's mean frequency much.

| T (K) | All atoms of ordering F3-89 | O | Se | Sr | Pb | Ba |
| --- | --- | --- | --- | --- | --- | --- |
| 300 | 26% | 28% | 23% | 34% | 49% | 29% |
| 600 | 40% | 43% | 33% | 48% | 76% | 42% |

| T (K) | All atoms of ordering F3-376 | O | Se | Sr | Pb | Ba |
| --- | --- | --- | --- | --- | --- | --- |
| 300 | 29% | 30% | 26% | 38% | 44% | 29% |
| 600 | 44% | 47% | 33% | 56% | 82% | 39% |

| T (K) | All atoms of ordering F3-1 | O | Se | Sr | Ba | Pb |
| --- | --- | --- | --- | --- | --- | --- |
| 300 | 26% | 28% | 23% | 36% | 31% | 46% |

Texture, absorption, anomalous scattering and diffuse scattering are left out. Each ordering is periodic, so lines that come only from its order would be weaker, broader or absent in a disordered sample. With the force constants interpolated between the supercell's own wave vectors, ordering F3-89 has imaginary modes down to 0.22i THz, which are left out of any sum that meets them. At q = (−1/19, −2/19, −2/19) in the conventional cell's reciprocal axes, interpolation gives 0.22i THz, and a supercell that holds that wave vector gives 0.32 THz. So that mode is an artefact of the interpolation. With the force constants interpolated between the supercell's own wave vectors, ordering F3-376 has imaginary modes down to 0.15i THz, which are left out of any sum that meets them. At q = (1/2, 0, 1/2) in the conventional cell's reciprocal axes, interpolation gives 0.15i THz, and a supercell that holds that wave vector gives 0.53 THz. So that mode is an artefact of the interpolation. With the force constants interpolated between the supercell's own wave vectors, ordering F3-1 has imaginary modes down to 0.22i THz, which are left out of any sum that meets them. At q = (1/2, 0, 1/2) in the conventional cell's reciprocal axes, interpolation gives 0.22i THz, and a supercell that holds that wave vector gives 0.59 THz. So that mode is an artefact of the interpolation. In ordering F3-89 40% of the rms force at 600 K isn't harmonic, so its values at that temperature and above are rough. For Pb in ordering F3-89 49% of the rms force isn't harmonic at 300 K, so that element's motion is rough from there. In ordering F3-376 44% of the rms force at 600 K isn't harmonic, so its values at that temperature and above are rough. For Pb in ordering F3-376 44% of the rms force isn't harmonic at 300 K, so that element's motion is rough from there. For Pb in ordering F3-1 46% of the rms force isn't harmonic at 300 K, so that element's motion is rough from there. No separate long-range electric term is added to the phonons, so the splitting of longitudinal from transverse optical modes is missing at Γ and rough near it.



Further known sources of error: the form of the fit or interpolation.

## Local structure and the atoms' vibrations of polymorph F3

The phonons here are calculated in the learned interatomic potential that was used for the structure search.

Total scattering and X-ray absorption fine structure see distances between atoms, blurred by vibration. Neighbours tend to move together, so the blur is less than their separate motions would give. For two atoms joined by the unit vector d, the mean square relative displacement is σ² = d·U₁·d + d·U₂·d − 2⟨(d·u₁)(d·u₂)⟩, where U is an atom's own mean square displacement and the last term is summed over all the phonons with their phases.

Polymorph F3 is an ensemble of orderings. This covers ordering F3-89 (P1, 60 atoms), ordering F3-376 (P1, 60 atoms) and ordering F3-1 (P1, 60 atoms), which stand for 57%, 21% and 18% of its weight at 300 K, each for itself and for any uncalculated orderings that are assigned to it.

### Ordering F3-89

The phonons are the learned potential's, from a supercell of 420 atoms and a mesh of 8×6×6 wave vectors. Distances are those of its static structure, with no thermal expansion.

#### Near contacts

Each row is a set of contacts that symmetry makes equal, in the first shell of its two elements. Two elements are listed if their shortest distance is within 1.25 times the larger of their nearest-neighbour distances. A shell ends at the widest gap in their distances that begins within 1.35 times the shortest. σ² is in Å². The last column is the share of the two atoms' separate motion at 300 K that their moving together removes.

| Pair | Length (Å) | In the primitive cell | σ² at 20 K | σ² at 100 K | σ² at 200 K | σ² at 300 K | σ² at 450 K | σ² at 600 K | Correlation |
| --- | --- | --- | --- | --- | --- | --- | --- | --- | --- |
| Se–O | 1.676 | 1 | 0.0016 | 0.0016 | 0.0016 | 0.0017 | 0.0019 | 0.0022 | 92% |
| Se–O | 1.681 | 1 | 0.0016 | 0.0016 | 0.0016 | 0.0017 | 0.0019 | 0.0022 | 92% |
| Se–O | 1.681 | 1 | 0.0016 | 0.0016 | 0.0016 | 0.0017 | 0.0019 | 0.0022 | 92% |
| Se–O | 1.682 | 1 | 0.0016 | 0.0016 | 0.0016 | 0.0017 | 0.0020 | 0.0023 | 92% |
| Se–O | 1.682 | 1 | 0.0016 | 0.0016 | 0.0017 | 0.0018 | 0.0020 | 0.0023 | 92% |
| Se–O | 1.684 | 1 | 0.0016 | 0.0016 | 0.0016 | 0.0017 | 0.0020 | 0.0023 | 92% |
| Se–O | 1.685 | 1 | 0.0016 | 0.0016 | 0.0016 | 0.0017 | 0.0020 | 0.0023 | 93% |
| Se–O | 1.688 | 1 | 0.0016 | 0.0016 | 0.0017 | 0.0017 | 0.0020 | 0.0023 | 92% |
| Se–O | 1.688 | 1 | 0.0016 | 0.0016 | 0.0016 | 0.0017 | 0.0019 | 0.0022 | 92% |
| Se–O | 1.689 | 1 | 0.0016 | 0.0016 | 0.0017 | 0.0018 | 0.0020 | 0.0024 | 93% |
| Se–O | 1.690 | 1 | 0.0016 | 0.0016 | 0.0016 | 0.0017 | 0.0020 | 0.0023 | 91% |
| Se–O | 1.691 | 1 | 0.0016 | 0.0016 | 0.0017 | 0.0017 | 0.0020 | 0.0023 | 92% |
| Se–O | 1.692 | 1 | 0.0016 | 0.0017 | 0.0017 | 0.0018 | 0.0020 | 0.0024 | 93% |
| Se–O | 1.692 | 1 | 0.0016 | 0.0017 | 0.0017 | 0.0018 | 0.0020 | 0.0024 | 92% |
| Se–O | 1.693 | 1 | 0.0016 | 0.0017 | 0.0017 | 0.0018 | 0.0020 | 0.0023 | 93% |
| Se–O | 1.694 | 1 | 0.0016 | 0.0016 | 0.0017 | 0.0018 | 0.0020 | 0.0023 | 91% |
| Se–O | 1.694 | 1 | 0.0016 | 0.0016 | 0.0017 | 0.0018 | 0.0020 | 0.0023 | 92% |
| Se–O | 1.694 | 1 | 0.0017 | 0.0017 | 0.0017 | 0.0018 | 0.0020 | 0.0024 | 93% |
| Se–O | 1.695 | 1 | 0.0017 | 0.0017 | 0.0017 | 0.0018 | 0.0021 | 0.0024 | 92% |
| Se–O | 1.695 | 1 | 0.0016 | 0.0016 | 0.0017 | 0.0018 | 0.0020 | 0.0023 | 92% |
| Se–O | 1.696 | 1 | 0.0017 | 0.0017 | 0.0018 | 0.0019 | 0.0022 | 0.0026 | 91% |
| Se–O | 1.696 | 1 | 0.0016 | 0.0017 | 0.0017 | 0.0018 | 0.0020 | 0.0023 | 92% |
| Se–O | 1.698 | 1 | 0.0017 | 0.0017 | 0.0017 | 0.0018 | 0.0021 | 0.0025 | 92% |
| Se–O | 1.698 | 1 | 0.0017 | 0.0017 | 0.0017 | 0.0018 | 0.0020 | 0.0024 | 92% |
| Se–O | 1.698 | 1 | 0.0017 | 0.0017 | 0.0017 | 0.0018 | 0.0020 | 0.0024 | 92% |
| Se–O | 1.698 | 1 | 0.0017 | 0.0017 | 0.0017 | 0.0019 | 0.0021 | 0.0025 | 92% |
| Se–O | 1.699 | 1 | 0.0017 | 0.0017 | 0.0017 | 0.0018 | 0.0020 | 0.0024 | 92% |
| Se–O | 1.700 | 1 | 0.0017 | 0.0017 | 0.0018 | 0.0019 | 0.0022 | 0.0025 | 91% |
| Se–O | 1.700 | 1 | 0.0017 | 0.0017 | 0.0017 | 0.0018 | 0.0020 | 0.0024 | 92% |
| Se–O | 1.701 | 1 | 0.0017 | 0.0017 | 0.0017 | 0.0019 | 0.0021 | 0.0025 | 92% |
| Se–O | 1.701 | 1 | 0.0017 | 0.0017 | 0.0018 | 0.0019 | 0.0022 | 0.0025 | 92% |
| Se–O | 1.702 | 1 | 0.0017 | 0.0017 | 0.0018 | 0.0019 | 0.0022 | 0.0025 | 92% |
| Se–O | 1.703 | 1 | 0.0017 | 0.0017 | 0.0018 | 0.0019 | 0.0023 | 0.0027 | 91% |
| Se–O | 1.705 | 1 | 0.0017 | 0.0017 | 0.0017 | 0.0018 | 0.0021 | 0.0025 | 91% |
| Se–O | 1.706 | 1 | 0.0017 | 0.0017 | 0.0018 | 0.0019 | 0.0022 | 0.0026 | 92% |
| Se–O | 1.707 | 1 | 0.0017 | 0.0017 | 0.0018 | 0.0019 | 0.0022 | 0.0026 | 92% |
| Sr–O | 2.554 | 1 | 0.0042 | 0.0050 | 0.0070 | 0.0096 | 0.0136 | 0.0178 | 59% |
| Sr–O | 2.562 | 1 | 0.0046 | 0.0055 | 0.0080 | 0.0110 | 0.0157 | 0.0206 | 58% |
| Sr–O | 2.564 | 1 | 0.0043 | 0.0050 | 0.0071 | 0.0097 | 0.0138 | 0.0180 | 58% |
| Sr–O | 2.567 | 1 | 0.0044 | 0.0052 | 0.0076 | 0.0103 | 0.0147 | 0.0192 | 58% |
| Sr–O | 2.569 | 1 | 0.0046 | 0.0056 | 0.0082 | 0.0113 | 0.0163 | 0.0213 | 56% |
| Sr–O | 2.569 | 1 | 0.0043 | 0.0053 | 0.0077 | 0.0106 | 0.0152 | 0.0199 | 56% |
| Sr–O | 2.575 | 1 | 0.0043 | 0.0051 | 0.0072 | 0.0098 | 0.0139 | 0.0182 | 55% |
| Sr–O | 2.582 | 1 | 0.0047 | 0.0055 | 0.0079 | 0.0108 | 0.0154 | 0.0201 | 59% |
| Sr–O | 2.587 | 1 | 0.0046 | 0.0053 | 0.0075 | 0.0102 | 0.0145 | 0.0190 | 58% |
| Sr–O | 2.591 | 1 | 0.0048 | 0.0058 | 0.0085 | 0.0117 | 0.0168 | 0.0221 | 55% |
| Sr–O | 2.596 | 1 | 0.0050 | 0.0060 | 0.0088 | 0.0121 | 0.0174 | 0.0229 | 57% |
| Sr–O | 2.599 | 1 | 0.0048 | 0.0056 | 0.0080 | 0.0109 | 0.0156 | 0.0205 | 58% |
| Sr–O | 2.602 | 1 | 0.0048 | 0.0057 | 0.0084 | 0.0115 | 0.0165 | 0.0217 | 55% |
| Sr–O | 2.613 | 1 | 0.0052 | 0.0061 | 0.0088 | 0.0121 | 0.0174 | 0.0228 | 57% |
| Sr–O | 2.621 | 1 | 0.0053 | 0.0065 | 0.0097 | 0.0134 | 0.0193 | 0.0254 | 55% |
| Sr–O | 2.624 | 1 | 0.0053 | 0.0067 | 0.0101 | 0.0141 | 0.0204 | 0.0268 | 50% |
| Sr–O | 2.624 | 1 | 0.0055 | 0.0066 | 0.0097 | 0.0135 | 0.0195 | 0.0256 | 56% |
| Sr–O | 2.643 | 1 | 0.0051 | 0.0061 | 0.0090 | 0.0125 | 0.0179 | 0.0235 | 52% |
| Sr–O | 2.650 | 1 | 0.0055 | 0.0068 | 0.0101 | 0.0141 | 0.0204 | 0.0268 | 48% |
| Sr–O | 2.651 | 1 | 0.0053 | 0.0067 | 0.0101 | 0.0141 | 0.0204 | 0.0268 | 50% |
| Sr–O | 2.652 | 1 | 0.0052 | 0.0064 | 0.0095 | 0.0132 | 0.0190 | 0.0250 | 51% |
| Sr–O | 2.660 | 1 | 0.0051 | 0.0066 | 0.0103 | 0.0145 | 0.0209 | 0.0275 | 41% |
| Sr–O | 2.671 | 1 | 0.0060 | 0.0076 | 0.0117 | 0.0165 | 0.0239 | 0.0315 | 48% |
| Sr–O | 2.685 | 1 | 0.0060 | 0.0076 | 0.0117 | 0.0165 | 0.0239 | 0.0315 | 45% |
| Sr–O | 2.686 | 1 | 0.0063 | 0.0083 | 0.0130 | 0.0183 | 0.0267 | 0.0352 | 48% |
| Sr–O | 2.696 | 1 | 0.0062 | 0.0081 | 0.0126 | 0.0178 | 0.0259 | 0.0342 | 46% |
| Sr–O | 2.708 | 1 | 0.0064 | 0.0083 | 0.0131 | 0.0185 | 0.0269 | 0.0355 | 39% |
| Sr–O | 2.727 | 1 | 0.0067 | 0.0090 | 0.0145 | 0.0206 | 0.0301 | 0.0397 | 33% |
| Sr–O | 2.886 | 1 | 0.0090 | 0.0161 | 0.0284 | 0.0415 | 0.0615 | 0.0816 | 1% |
| Ba–O | 2.679 | 1 | 0.0040 | 0.0046 | 0.0065 | 0.0087 | 0.0124 | 0.0162 | 58% |
| Ba–O | 2.726 | 1 | 0.0043 | 0.0052 | 0.0077 | 0.0105 | 0.0150 | 0.0197 | 56% |
| Ba–O | 2.740 | 1 | 0.0043 | 0.0052 | 0.0076 | 0.0103 | 0.0148 | 0.0194 | 52% |
| Ba–O | 2.741 | 1 | 0.0045 | 0.0056 | 0.0083 | 0.0114 | 0.0163 | 0.0214 | 52% |
| Ba–O | 2.750 | 1 | 0.0046 | 0.0054 | 0.0078 | 0.0106 | 0.0152 | 0.0199 | 55% |
| Ba–O | 2.751 | 1 | 0.0045 | 0.0052 | 0.0074 | 0.0101 | 0.0144 | 0.0189 | 54% |
| Ba–O | 2.754 | 1 | 0.0045 | 0.0055 | 0.0081 | 0.0112 | 0.0161 | 0.0211 | 51% |
| Ba–O | 2.759 | 1 | 0.0050 | 0.0059 | 0.0086 | 0.0119 | 0.0170 | 0.0224 | 53% |
| Ba–O | 2.760 | 1 | 0.0048 | 0.0060 | 0.0090 | 0.0125 | 0.0180 | 0.0237 | 51% |
| Ba–O | 2.766 | 1 | 0.0051 | 0.0061 | 0.0089 | 0.0123 | 0.0177 | 0.0233 | 54% |
| Ba–O | 2.769 | 1 | 0.0050 | 0.0062 | 0.0094 | 0.0131 | 0.0189 | 0.0248 | 55% |
| Ba–O | 2.773 | 1 | 0.0051 | 0.0061 | 0.0089 | 0.0123 | 0.0178 | 0.0233 | 53% |
| Ba–O | 2.776 | 1 | 0.0054 | 0.0069 | 0.0106 | 0.0148 | 0.0215 | 0.0283 | 52% |
| Ba–O | 2.777 | 1 | 0.0049 | 0.0060 | 0.0090 | 0.0125 | 0.0181 | 0.0237 | 46% |
| Ba–O | 2.778 | 1 | 0.0048 | 0.0060 | 0.0091 | 0.0126 | 0.0181 | 0.0238 | 50% |
| Ba–O | 2.780 | 1 | 0.0052 | 0.0066 | 0.0101 | 0.0141 | 0.0204 | 0.0268 | 50% |
| Ba–O | 2.782 | 1 | 0.0052 | 0.0062 | 0.0091 | 0.0126 | 0.0182 | 0.0239 | 53% |
| Ba–O | 2.785 | 1 | 0.0052 | 0.0063 | 0.0093 | 0.0129 | 0.0186 | 0.0244 | 52% |
| Ba–O | 2.790 | 1 | 0.0049 | 0.0064 | 0.0099 | 0.0138 | 0.0200 | 0.0264 | 46% |
| Ba–O | 2.798 | 1 | 0.0053 | 0.0065 | 0.0097 | 0.0136 | 0.0196 | 0.0258 | 50% |
| Ba–O | 2.800 | 1 | 0.0053 | 0.0066 | 0.0100 | 0.0139 | 0.0202 | 0.0265 | 48% |
| Ba–O | 2.801 | 1 | 0.0048 | 0.0058 | 0.0085 | 0.0117 | 0.0169 | 0.0221 | 47% |
| Ba–O | 2.801 | 1 | 0.0054 | 0.0065 | 0.0096 | 0.0134 | 0.0193 | 0.0254 | 51% |
| Ba–O | 2.806 | 1 | 0.0051 | 0.0065 | 0.0098 | 0.0136 | 0.0197 | 0.0259 | 48% |
| Ba–O | 2.807 | 1 | 0.0054 | 0.0067 | 0.0101 | 0.0140 | 0.0203 | 0.0267 | 52% |
| Ba–O | 2.814 | 1 | 0.0056 | 0.0073 | 0.0114 | 0.0161 | 0.0233 | 0.0308 | 50% |
| Ba–O | 2.824 | 1 | 0.0051 | 0.0063 | 0.0094 | 0.0130 | 0.0187 | 0.0246 | 50% |
| Ba–O | 2.826 | 1 | 0.0055 | 0.0068 | 0.0102 | 0.0143 | 0.0206 | 0.0272 | 50% |
| Ba–O | 2.827 | 1 | 0.0052 | 0.0065 | 0.0098 | 0.0136 | 0.0197 | 0.0259 | 45% |
| Ba–O | 2.828 | 1 | 0.0055 | 0.0068 | 0.0103 | 0.0143 | 0.0208 | 0.0273 | 50% |
| Ba–O | 2.828 | 1 | 0.0054 | 0.0066 | 0.0100 | 0.0139 | 0.0202 | 0.0265 | 50% |
| Ba–O | 2.829 | 1 | 0.0054 | 0.0070 | 0.0107 | 0.0151 | 0.0218 | 0.0288 | 42% |
| Ba–O | 2.830 | 1 | 0.0056 | 0.0073 | 0.0114 | 0.0160 | 0.0233 | 0.0306 | 43% |
| Ba–O | 2.834 | 1 | 0.0051 | 0.0063 | 0.0094 | 0.0130 | 0.0187 | 0.0246 | 44% |
| Ba–O | 2.841 | 1 | 0.0052 | 0.0065 | 0.0099 | 0.0138 | 0.0200 | 0.0263 | 45% |
| Ba–O | 2.849 | 1 | 0.0054 | 0.0069 | 0.0106 | 0.0149 | 0.0215 | 0.0284 | 44% |
| Ba–O | 2.852 | 1 | 0.0059 | 0.0079 | 0.0125 | 0.0177 | 0.0258 | 0.0340 | 41% |
| Ba–O | 2.853 | 1 | 0.0055 | 0.0072 | 0.0112 | 0.0157 | 0.0228 | 0.0300 | 41% |
| Ba–O | 2.854 | 1 | 0.0057 | 0.0081 | 0.0131 | 0.0186 | 0.0271 | 0.0358 | 37% |
| Ba–O | 2.859 | 1 | 0.0059 | 0.0080 | 0.0126 | 0.0179 | 0.0261 | 0.0345 | 46% |
| Ba–O | 2.860 | 1 | 0.0055 | 0.0076 | 0.0122 | 0.0172 | 0.0251 | 0.0332 | 38% |
| Ba–O | 2.861 | 1 | 0.0064 | 0.0090 | 0.0147 | 0.0210 | 0.0308 | 0.0407 | 37% |
| Ba–O | 2.865 | 1 | 0.0058 | 0.0078 | 0.0123 | 0.0174 | 0.0253 | 0.0334 | 43% |
| Ba–O | 2.880 | 1 | 0.0057 | 0.0075 | 0.0118 | 0.0167 | 0.0243 | 0.0320 | 37% |
| Ba–O | 2.888 | 1 | 0.0057 | 0.0075 | 0.0118 | 0.0166 | 0.0242 | 0.0319 | 37% |
| Ba–O | 2.890 | 1 | 0.0060 | 0.0081 | 0.0129 | 0.0184 | 0.0268 | 0.0353 | 36% |
| Ba–O | 2.892 | 1 | 0.0064 | 0.0093 | 0.0153 | 0.0219 | 0.0321 | 0.0425 | 34% |
| Ba–O | 2.895 | 1 | 0.0060 | 0.0086 | 0.0139 | 0.0199 | 0.0290 | 0.0384 | 32% |
| Ba–O | 2.903 | 1 | 0.0059 | 0.0080 | 0.0128 | 0.0181 | 0.0264 | 0.0349 | 36% |
| Ba–O | 2.980 | 1 | 0.0069 | 0.0106 | 0.0178 | 0.0256 | 0.0376 | 0.0498 | 25% |
| Ba–O | 2.984 | 1 | 0.0068 | 0.0103 | 0.0173 | 0.0249 | 0.0365 | 0.0483 | 26% |
| Ba–O | 3.007 | 1 | 0.0082 | 0.0145 | 0.0255 | 0.0372 | 0.0550 | 0.0730 | 13% |
| Ba–O | 3.070 | 1 | 0.0082 | 0.0143 | 0.0252 | 0.0367 | 0.0543 | 0.0720 | 9% |
| Ba–O | 3.097 | 1 | 0.0074 | 0.0121 | 0.0207 | 0.0300 | 0.0443 | 0.0586 | 15% |
| Pb–O | 2.545 | 1 | 0.0053 | 0.0078 | 0.0127 | 0.0181 | 0.0264 | 0.0349 | 47% |
| Pb–O | 2.581 | 1 | 0.0054 | 0.0091 | 0.0155 | 0.0223 | 0.0327 | 0.0433 | 31% |
| Pb–O | 2.581 | 1 | 0.0055 | 0.0093 | 0.0159 | 0.0229 | 0.0337 | 0.0446 | 25% |
| Pb–O | 2.588 | 1 | 0.0066 | 0.0106 | 0.0179 | 0.0258 | 0.0380 | 0.0504 | 30% |
| Pb–O | 2.598 | 1 | 0.0055 | 0.0095 | 0.0162 | 0.0234 | 0.0344 | 0.0456 | 24% |
| Pb–O | 2.618 | 1 | 0.0074 | 0.0130 | 0.0226 | 0.0329 | 0.0486 | 0.0644 | 17% |
| Pb–O | 2.619 | 1 | 0.0056 | 0.0087 | 0.0144 | 0.0206 | 0.0302 | 0.0399 | 30% |
| Pb–O | 2.645 | 1 | 0.0069 | 0.0111 | 0.0190 | 0.0275 | 0.0405 | 0.0536 | 26% |
| Pb–O | 2.699 | 1 | 0.0075 | 0.0128 | 0.0223 | 0.0324 | 0.0479 | 0.0635 | 24% |
| Pb–O | 2.748 | 1 | 0.0069 | 0.0118 | 0.0204 | 0.0296 | 0.0437 | 0.0579 | 18% |
| Pb–O | 2.787 | 1 | 0.0071 | 0.0123 | 0.0215 | 0.0312 | 0.0460 | 0.0610 | 19% |
| Pb–O | 2.811 | 1 | 0.0086 | 0.0180 | 0.0329 | 0.0483 | 0.0717 | 0.0953 | −4% |
| Pb–O | 2.835 | 1 | 0.0075 | 0.0147 | 0.0264 | 0.0386 | 0.0572 | 0.0759 | 2% |
| Pb–O | 3.003 | 1 | 0.0109 | 0.0261 | 0.0489 | 0.0723 | 0.1077 | 0.1433 | −21% |
| Pb–O | 3.043 | 1 | 0.0108 | 0.0255 | 0.0476 | 0.0704 | 0.1049 | 0.1395 | −20% |
| Pb–O | 3.109 | 1 | 0.0113 | 0.0250 | 0.0465 | 0.0687 | 0.1023 | 0.1360 | −5% |
| Pb–O | 3.212 | 1 | 0.0121 | 0.0302 | 0.0569 | 0.0843 | 0.1258 | 0.1674 | −27% |
| Pb–O | 3.215 | 1 | 0.0087 | 0.0178 | 0.0324 | 0.0475 | 0.0706 | 0.0938 | −6% |

Where a shell is narrow, a measurement sees its thermal σ² and the static variance of its lengths added together. By kind, and split at any gap of over 0.2 Å, these are:

| Pair | Contacts in the primitive cell | Mean length (Å) | Static variance (Å²) | Thermal σ² at 20 K (Å²) | At 300 K | Range of lengths (Å) | Range of σ² at 300 K |
| --- | --- | --- | --- | --- | --- | --- | --- |
| Se–O | 36 | 1.694 | 0.0001 | 0.0017 | 0.0018 | 1.676 to 1.707 | 0.0017 to 0.0019 |
| Sr–O | 29 | 2.632 | 0.0046 | 0.0053 | 0.0142 | 2.554 to 2.886 | 0.0096 to 0.0415 |
| Ba–O | 54 | 2.831 | 0.0064 | 0.0055 | 0.0159 | 2.679 to 3.097 | 0.0087 to 0.0372 |
| Pb–O | 18 | 2.791 | 0.0493 | 0.0077 | 0.0398 | 2.545 to 3.215 | 0.0181 to 0.0843 |

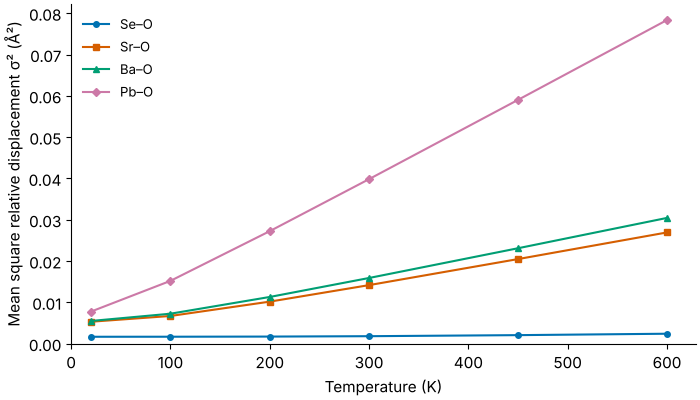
The mean σ² of each kind of near contact in ordering F3-89. A stiff bond has a small value that rises slowly.

#### Pair distribution

Every pair within 13.5 Å adds a Gaussian of variance σ² at its distance. With ρᵢⱼ(r) the pairs of two elements per Å and per atom, each counted from both of its atoms, ρ the atoms per Å³ and w an element's weight, G(r) = Σ wᵢ·wⱼ·ρᵢⱼ(r)/(⟨w⟩²·r) − 4πr·ρ. Here ρ = 1/16.303. For X-rays w is taken as the atomic number, and for neutrons it is the natural element's scattering length in pymatgen's table. At 300 K, in 1/Å²:

| r (Å) | X-rays | neutrons |
| --- | --- | --- |
| 1.20 | −0.92 | −0.92 |
| 1.30 | −1.00 | −1.00 |
| 1.40 | −1.08 | −1.08 |
| 1.50 | −1.16 | −1.16 |
| 1.60 | −0.89 | −0.50 |
| 1.70 | 2.18 | 6.09 |
| 1.80 | −1.23 | −1.05 |
| 1.90 | −1.46 | −1.46 |
| 2.00 | −1.54 | −1.54 |
| 2.10 | −1.62 | −1.62 |
| 2.20 | −1.68 | −1.67 |
| 2.30 | −1.68 | −1.66 |
| 2.40 | −1.49 | −1.37 |
| 2.50 | −0.91 | −0.13 |
| 2.60 | −0.03 | 2.07 |
| 2.70 | 0.41 | 1.70 |
| 2.80 | 0.34 | 0.72 |
| 2.90 | −0.34 | 0.23 |
| 3.00 | −1.19 | −0.31 |
| 3.10 | −1.69 | −0.65 |
| 3.20 | −1.72 | −0.67 |
| 3.30 | −1.03 | −0.34 |
| 3.40 | 0.60 | 0.32 |
| 3.50 | 2.80 | 0.91 |
| 3.60 | 3.80 | 0.92 |
| 3.70 | 3.45 | 0.56 |
| 3.80 | 2.43 | 0.07 |
| 3.90 | 0.44 | −0.57 |
| 4.00 | −1.21 | −0.84 |
| 4.10 | −1.60 | −0.54 |
| 4.20 | −0.86 | 0.03 |
| 4.30 | 0.92 | 0.68 |
| 4.40 | 2.64 | 1.09 |
| 4.50 | 2.85 | 0.89 |
| 4.60 | 1.81 | 0.42 |
| 4.70 | 0.71 | 0.09 |
| 4.80 | −0.16 | −0.15 |
| 4.90 | −0.92 | −0.36 |
| 5.00 | −1.48 | −0.36 |
| 5.10 | −1.80 | −0.18 |
| 5.20 | −2.05 | −0.24 |
| 5.30 | −2.09 | −0.52 |
| 5.40 | −1.45 | −0.41 |
| 5.50 | −0.14 | 0.31 |
| 5.60 | 0.85 | 0.98 |
| 5.70 | 0.59 | 0.85 |
| 5.80 | −0.46 | 0.12 |
| 5.90 | −1.43 | −0.60 |
| 6.00 | −1.97 | −1.00 |
| 6.10 | −1.94 | −1.02 |
| 6.20 | −1.58 | −0.87 |
| 6.30 | −1.19 | −0.78 |
| 6.40 | −0.57 | −0.57 |
| 6.50 | 0.69 | 0.00 |
| 6.60 | 2.16 | 0.69 |
| 6.70 | 2.87 | 1.08 |
| 6.80 | 2.34 | 0.97 |
| 6.90 | 1.06 | 0.50 |
| 7.00 | 0.29 | 0.18 |
| 7.10 | 0.68 | 0.38 |
| 7.20 | 1.23 | 0.79 |
| 7.30 | 0.84 | 0.85 |
| 7.40 | 0.12 | 0.47 |
| 7.50 | −0.15 | −0.10 |
| 7.60 | 0.17 | −0.49 |
| 7.70 | 0.86 | −0.48 |
| 7.80 | 1.28 | −0.25 |
| 7.90 | 0.84 | −0.13 |
| 8.00 | −0.24 | −0.25 |

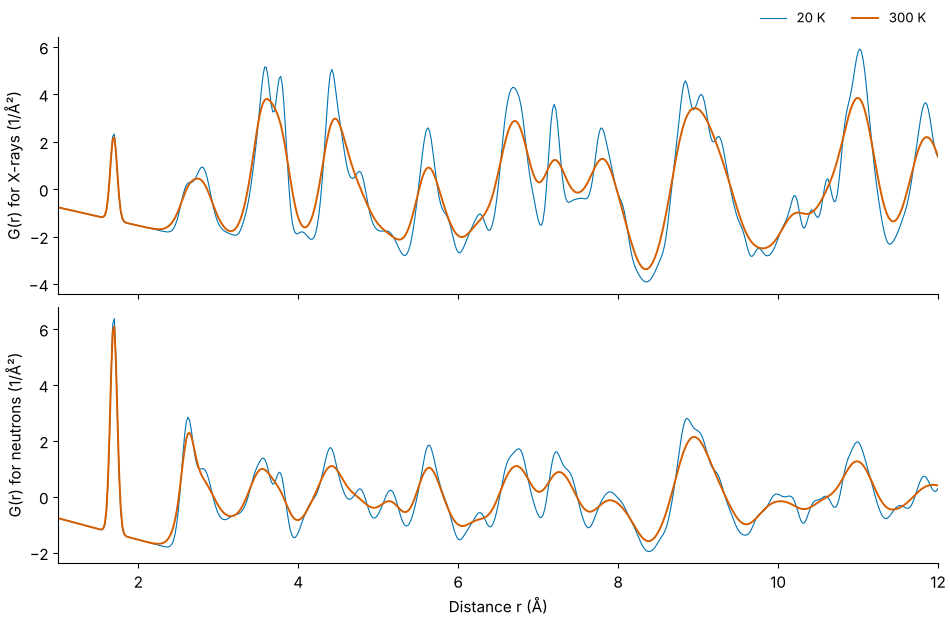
The reduced pair distribution function of ordering F3-89 at 20 and 300 K, weighted for X-rays and for neutrons. The peaks' widths come from harmonic vibration alone, with no instrument's blur.

#### Kinetic energies and isotopes

An atom's kinetic energy K is half of its share of every mode's energy, and its mean force constant is its mass times its mean square angular frequency. K exceeds the classical 3kT/2 by an amount that, when hot, goes as the force constant over the mass, so among one element's sites the stiffest draws the heavy isotopes most. Modes too soft to count elsewhere are given their classical energy here. For a nominal isotope one unit heavier than the element's mean mass m, whether or not it has one, ln β = (K/kT − 3/2)/(m + 1), to first order in the mass. For the first site below at 300 K that is (53.351/25.852 − 1.5)/(16.00 + 1) = 33.16×10⁻³. Between two phases at equilibrium the difference of their 1000 ln β is the vibrational part of the fractionation, per thousand. In the heaviest elements the nucleus's size matters more.

| Element | Atoms | Nearest neighbour (Å) | K at 20 K (meV) | K at 300 K | K at 600 K | Force constant (N/m) | 1000 ln β at 300 K | At 600 K |
| --- | --- | --- | --- | --- | --- | --- | --- | --- |
| O | 1 | 1.702 | 38.265 | 53.351 | 85.630 | 213 | 33.16 | 9.19 |
| O | 1 | 1.689 | 35.867 | 53.030 | 85.552 | 212 | 32.43 | 9.10 |
| O | 1 | 1.694 | 39.670 | 54.262 | 86.185 | 229 | 35.24 | 9.82 |
| O | 1 | 1.698 | 38.297 | 53.596 | 85.798 | 218 | 33.72 | 9.38 |
| O | 1 | 1.692 | 37.916 | 53.692 | 85.902 | 222 | 33.94 | 9.50 |
| O | 1 | 1.692 | 36.329 | 53.033 | 85.538 | 212 | 32.44 | 9.08 |
| O | 1 | 1.698 | 38.604 | 53.753 | 85.899 | 221 | 34.08 | 9.49 |
| O | 1 | 1.676 | 36.718 | 53.581 | 85.911 | 223 | 33.68 | 9.51 |
| O | 1 | 1.707 | 37.893 | 53.154 | 85.508 | 210 | 32.71 | 9.05 |
| O | 1 | 1.701 | 38.035 | 53.418 | 85.693 | 215 | 33.31 | 9.26 |
| O | 1 | 1.705 | 38.224 | 53.387 | 85.655 | 214 | 33.24 | 9.21 |
| O | 1 | 1.682 | 36.447 | 53.331 | 85.750 | 218 | 33.12 | 9.32 |
| O | 1 | 1.695 | 38.031 | 53.587 | 85.813 | 219 | 33.70 | 9.39 |
| O | 1 | 1.685 | 37.874 | 53.750 | 85.948 | 223 | 34.07 | 9.55 |
| O | 1 | 1.706 | 37.671 | 53.135 | 85.514 | 210 | 32.67 | 9.05 |
| O | 1 | 1.698 | 38.566 | 53.681 | 85.844 | 219 | 33.91 | 9.43 |
| O | 1 | 1.701 | 38.099 | 53.315 | 85.617 | 213 | 33.08 | 9.17 |
| O | 1 | 1.682 | 36.094 | 53.143 | 85.631 | 215 | 32.69 | 9.19 |
| O | 1 | 1.691 | 39.716 | 54.318 | 86.220 | 230 | 35.36 | 9.86 |
| O | 1 | 1.684 | 37.548 | 53.633 | 85.891 | 222 | 33.80 | 9.48 |
| O | 1 | 1.690 | 39.375 | 54.265 | 86.213 | 230 | 35.24 | 9.85 |
| O | 1 | 1.694 | 39.479 | 54.253 | 86.183 | 229 | 35.21 | 9.82 |
| O | 1 | 1.695 | 38.933 | 54.049 | 86.081 | 226 | 34.75 | 9.70 |
| O | 1 | 1.694 | 36.782 | 53.086 | 85.549 | 212 | 32.56 | 9.09 |
| O | 1 | 1.696 | 37.546 | 53.399 | 85.716 | 216 | 33.27 | 9.28 |
| O | 1 | 1.688 | 36.589 | 53.149 | 85.608 | 214 | 32.70 | 9.16 |
| O | 1 | 1.703 | 38.339 | 53.568 | 85.768 | 217 | 33.65 | 9.34 |
| O | 1 | 1.700 | 38.341 | 53.625 | 85.817 | 219 | 33.79 | 9.40 |
| O | 1 | 1.698 | 37.154 | 53.164 | 85.570 | 212 | 32.74 | 9.12 |
| O | 1 | 1.681 | 37.508 | 53.683 | 85.941 | 223 | 33.92 | 9.54 |
| O | 1 | 1.699 | 38.899 | 53.892 | 85.968 | 223 | 34.39 | 9.57 |
| O | 1 | 1.693 | 37.398 | 53.371 | 85.708 | 216 | 33.21 | 9.27 |
| O | 1 | 1.700 | 39.596 | 54.120 | 86.077 | 225 | 34.91 | 9.70 |
| O | 1 | 1.696 | 39.109 | 53.987 | 86.024 | 224 | 34.61 | 9.63 |
| O | 1 | 1.688 | 39.914 | 54.549 | 86.374 | 234 | 35.89 | 10.03 |
| O | 1 | 1.681 | 37.663 | 53.871 | 86.050 | 226 | 34.35 | 9.66 |
| Se | 1 | 1.685 | 24.225 | 47.074 | 82.180 | 605 | 4.01 | 1.12 |
| Se | 1 | 1.694 | 24.224 | 47.062 | 82.169 | 603 | 4.01 | 1.12 |
| Se | 1 | 1.689 | 24.057 | 46.964 | 82.109 | 595 | 3.96 | 1.10 |
| Se | 1 | 1.682 | 24.256 | 47.037 | 82.154 | 601 | 3.99 | 1.11 |
| Se | 1 | 1.676 | 24.402 | 47.136 | 82.217 | 610 | 4.04 | 1.13 |
| Se | 1 | 1.682 | 24.266 | 47.104 | 82.195 | 607 | 4.03 | 1.12 |
| Se | 1 | 1.690 | 24.365 | 47.216 | 82.269 | 617 | 4.08 | 1.14 |
| Se | 1 | 1.692 | 24.244 | 47.129 | 82.215 | 610 | 4.04 | 1.13 |
| Se | 1 | 1.684 | 24.215 | 47.046 | 82.162 | 602 | 4.00 | 1.11 |
| Se | 1 | 1.681 | 24.495 | 47.149 | 82.221 | 610 | 4.05 | 1.13 |
| Se | 1 | 1.688 | 24.417 | 47.152 | 82.224 | 611 | 4.05 | 1.13 |
| Se | 1 | 1.681 | 24.500 | 47.300 | 82.324 | 625 | 4.12 | 1.15 |
| Sr | 1 | 2.562 | 11.840 | 40.172 | 78.261 | 98 | 0.61 | 0.15 |
| Sr | 1 | 2.575 | 11.538 | 40.091 | 78.220 | 93 | 0.57 | 0.14 |
| Sr | 1 | 2.554 | 11.740 | 40.156 | 78.253 | 97 | 0.60 | 0.15 |
| Sr | 1 | 2.564 | 11.337 | 40.063 | 78.206 | 91 | 0.56 | 0.14 |
| Ba | 1 | 2.773 | 9.392 | 39.649 | 77.996 | 96 | 0.24 | 0.06 |
| Ba | 1 | 2.740 | 9.874 | 39.736 | 78.039 | 106 | 0.27 | 0.07 |
| Ba | 1 | 2.759 | 9.671 | 39.695 | 78.019 | 101 | 0.26 | 0.06 |
| Ba | 1 | 2.741 | 9.579 | 39.700 | 78.022 | 102 | 0.26 | 0.07 |
| Ba | 1 | 2.760 | 9.408 | 39.655 | 77.999 | 97 | 0.25 | 0.06 |
| Ba | 1 | 2.679 | 9.696 | 39.713 | 78.028 | 103 | 0.26 | 0.07 |
| Pb | 1 | 2.545 | 5.921 | 39.166 | 77.753 | 65 | 0.07 | 0.02 |
| Pb | 1 | 2.581 | 5.953 | 39.175 | 77.758 | 67 | 0.07 | 0.02 |

### Ordering F3-376

The phonons are the learned potential's, from a supercell of 420 atoms and a mesh of 8×6×6 wave vectors. Distances are those of its static structure, with no thermal expansion.

#### Near contacts

Each row is a set of contacts that symmetry makes equal, in the first shell of its two elements. Two elements are listed if their shortest distance is within 1.25 times the larger of their nearest-neighbour distances. A shell ends at the widest gap in their distances that begins within 1.35 times the shortest. σ² is in Å². The last column is the share of the two atoms' separate motion at 300 K that their moving together removes.

| Pair | Length (Å) | In the primitive cell | σ² at 20 K | σ² at 100 K | σ² at 200 K | σ² at 300 K | σ² at 450 K | σ² at 600 K | Correlation |
| --- | --- | --- | --- | --- | --- | --- | --- | --- | --- |
| Se–O | 1.677 | 1 | 0.0016 | 0.0016 | 0.0016 | 0.0017 | 0.0019 | 0.0022 | 92% |
| Se–O | 1.679 | 1 | 0.0016 | 0.0016 | 0.0016 | 0.0017 | 0.0020 | 0.0023 | 93% |
| Se–O | 1.683 | 1 | 0.0016 | 0.0016 | 0.0016 | 0.0017 | 0.0019 | 0.0023 | 93% |
| Se–O | 1.686 | 1 | 0.0016 | 0.0016 | 0.0016 | 0.0017 | 0.0020 | 0.0023 | 93% |
| Se–O | 1.686 | 1 | 0.0016 | 0.0016 | 0.0017 | 0.0017 | 0.0020 | 0.0023 | 93% |
| Se–O | 1.687 | 1 | 0.0016 | 0.0017 | 0.0017 | 0.0018 | 0.0020 | 0.0024 | 92% |
| Se–O | 1.689 | 1 | 0.0016 | 0.0016 | 0.0017 | 0.0017 | 0.0020 | 0.0023 | 92% |
| Se–O | 1.689 | 1 | 0.0016 | 0.0016 | 0.0017 | 0.0017 | 0.0020 | 0.0023 | 92% |
| Se–O | 1.690 | 1 | 0.0016 | 0.0016 | 0.0017 | 0.0018 | 0.0020 | 0.0023 | 92% |
| Se–O | 1.691 | 1 | 0.0016 | 0.0016 | 0.0017 | 0.0018 | 0.0020 | 0.0023 | 94% |
| Se–O | 1.692 | 1 | 0.0016 | 0.0016 | 0.0017 | 0.0017 | 0.0020 | 0.0023 | 91% |
| Se–O | 1.692 | 1 | 0.0016 | 0.0016 | 0.0017 | 0.0017 | 0.0020 | 0.0023 | 91% |
| Se–O | 1.693 | 1 | 0.0016 | 0.0016 | 0.0017 | 0.0018 | 0.0020 | 0.0023 | 92% |
| Se–O | 1.693 | 1 | 0.0016 | 0.0017 | 0.0017 | 0.0018 | 0.0020 | 0.0023 | 94% |
| Se–O | 1.693 | 1 | 0.0016 | 0.0016 | 0.0017 | 0.0017 | 0.0020 | 0.0023 | 91% |
| Se–O | 1.693 | 1 | 0.0016 | 0.0016 | 0.0017 | 0.0017 | 0.0020 | 0.0023 | 92% |
| Se–O | 1.694 | 1 | 0.0016 | 0.0017 | 0.0017 | 0.0018 | 0.0020 | 0.0023 | 92% |
| Se–O | 1.694 | 1 | 0.0016 | 0.0016 | 0.0017 | 0.0018 | 0.0020 | 0.0023 | 91% |
| Se–O | 1.694 | 1 | 0.0016 | 0.0017 | 0.0017 | 0.0018 | 0.0020 | 0.0024 | 92% |
| Se–O | 1.695 | 1 | 0.0016 | 0.0017 | 0.0017 | 0.0018 | 0.0020 | 0.0024 | 91% |
| Se–O | 1.695 | 1 | 0.0017 | 0.0017 | 0.0017 | 0.0018 | 0.0021 | 0.0025 | 91% |
| Se–O | 1.695 | 1 | 0.0016 | 0.0016 | 0.0017 | 0.0018 | 0.0020 | 0.0023 | 91% |
| Se–O | 1.696 | 1 | 0.0017 | 0.0017 | 0.0017 | 0.0018 | 0.0020 | 0.0024 | 92% |
| Se–O | 1.696 | 1 | 0.0017 | 0.0017 | 0.0017 | 0.0018 | 0.0021 | 0.0025 | 92% |
| Se–O | 1.696 | 1 | 0.0017 | 0.0017 | 0.0017 | 0.0018 | 0.0021 | 0.0025 | 92% |
| Se–O | 1.697 | 1 | 0.0017 | 0.0017 | 0.0017 | 0.0018 | 0.0021 | 0.0025 | 91% |
| Se–O | 1.697 | 1 | 0.0017 | 0.0017 | 0.0017 | 0.0018 | 0.0021 | 0.0025 | 91% |
| Se–O | 1.698 | 1 | 0.0017 | 0.0017 | 0.0017 | 0.0018 | 0.0020 | 0.0024 | 92% |
| Se–O | 1.698 | 1 | 0.0017 | 0.0017 | 0.0017 | 0.0018 | 0.0020 | 0.0024 | 91% |
| Se–O | 1.699 | 1 | 0.0017 | 0.0017 | 0.0017 | 0.0018 | 0.0021 | 0.0025 | 91% |
| Se–O | 1.700 | 1 | 0.0017 | 0.0017 | 0.0017 | 0.0018 | 0.0021 | 0.0025 | 91% |
| Se–O | 1.700 | 1 | 0.0017 | 0.0017 | 0.0017 | 0.0018 | 0.0020 | 0.0024 | 92% |
| Se–O | 1.701 | 1 | 0.0017 | 0.0017 | 0.0017 | 0.0019 | 0.0021 | 0.0025 | 92% |
| Se–O | 1.702 | 1 | 0.0017 | 0.0017 | 0.0018 | 0.0019 | 0.0022 | 0.0026 | 91% |
| Se–O | 1.704 | 1 | 0.0017 | 0.0017 | 0.0018 | 0.0019 | 0.0022 | 0.0025 | 91% |
| Se–O | 1.709 | 1 | 0.0017 | 0.0018 | 0.0018 | 0.0019 | 0.0022 | 0.0026 | 91% |
| Sr–O | 2.565 | 1 | 0.0046 | 0.0055 | 0.0079 | 0.0109 | 0.0155 | 0.0204 | 60% |
| Sr–O | 2.575 | 1 | 0.0043 | 0.0051 | 0.0072 | 0.0098 | 0.0140 | 0.0183 | 56% |
| Sr–O | 2.579 | 1 | 0.0044 | 0.0053 | 0.0077 | 0.0105 | 0.0150 | 0.0197 | 58% |
| Sr–O | 2.584 | 1 | 0.0045 | 0.0054 | 0.0078 | 0.0107 | 0.0153 | 0.0200 | 55% |
| Sr–O | 2.585 | 1 | 0.0045 | 0.0054 | 0.0077 | 0.0106 | 0.0151 | 0.0198 | 57% |
| Sr–O | 2.595 | 1 | 0.0046 | 0.0056 | 0.0082 | 0.0113 | 0.0163 | 0.0213 | 55% |
| Sr–O | 2.599 | 1 | 0.0049 | 0.0062 | 0.0094 | 0.0130 | 0.0188 | 0.0247 | 50% |
| Sr–O | 2.600 | 1 | 0.0048 | 0.0056 | 0.0081 | 0.0111 | 0.0158 | 0.0208 | 57% |
| Sr–O | 2.602 | 1 | 0.0050 | 0.0059 | 0.0087 | 0.0119 | 0.0172 | 0.0225 | 55% |
| Sr–O | 2.609 | 1 | 0.0046 | 0.0058 | 0.0086 | 0.0119 | 0.0172 | 0.0225 | 50% |
| Sr–O | 2.625 | 1 | 0.0054 | 0.0063 | 0.0093 | 0.0128 | 0.0184 | 0.0241 | 55% |
| Sr–O | 2.637 | 1 | 0.0052 | 0.0063 | 0.0094 | 0.0130 | 0.0188 | 0.0247 | 53% |
| Sr–O | 2.638 | 1 | 0.0053 | 0.0064 | 0.0094 | 0.0130 | 0.0187 | 0.0245 | 54% |
| Sr–O | 2.644 | 1 | 0.0053 | 0.0064 | 0.0094 | 0.0130 | 0.0188 | 0.0247 | 49% |
| Sr–O | 2.646 | 1 | 0.0057 | 0.0069 | 0.0103 | 0.0144 | 0.0207 | 0.0273 | 51% |
| Sr–O | 2.647 | 1 | 0.0058 | 0.0073 | 0.0111 | 0.0155 | 0.0225 | 0.0296 | 48% |
| Sr–O | 2.659 | 1 | 0.0057 | 0.0069 | 0.0104 | 0.0145 | 0.0209 | 0.0275 | 47% |
| Sr–O | 2.667 | 1 | 0.0056 | 0.0072 | 0.0110 | 0.0155 | 0.0225 | 0.0296 | 44% |
| Sr–O | 2.672 | 1 | 0.0061 | 0.0079 | 0.0124 | 0.0175 | 0.0254 | 0.0335 | 44% |
| Sr–O | 2.677 | 1 | 0.0057 | 0.0075 | 0.0117 | 0.0164 | 0.0238 | 0.0314 | 42% |
| Sr–O | 2.678 | 1 | 0.0061 | 0.0076 | 0.0117 | 0.0164 | 0.0238 | 0.0314 | 41% |
| Sr–O | 2.688 | 1 | 0.0056 | 0.0071 | 0.0109 | 0.0153 | 0.0221 | 0.0291 | 45% |
| Sr–O | 2.691 | 1 | 0.0058 | 0.0074 | 0.0115 | 0.0161 | 0.0233 | 0.0307 | 40% |
| Sr–O | 2.692 | 1 | 0.0059 | 0.0078 | 0.0123 | 0.0173 | 0.0252 | 0.0332 | 39% |
| Sr–O | 2.702 | 1 | 0.0060 | 0.0084 | 0.0135 | 0.0192 | 0.0280 | 0.0370 | 33% |
| Sr–O | 2.711 | 1 | 0.0059 | 0.0079 | 0.0124 | 0.0175 | 0.0255 | 0.0337 | 38% |
| Sr–O | 2.722 | 1 | 0.0065 | 0.0086 | 0.0136 | 0.0193 | 0.0282 | 0.0372 | 36% |
| Sr–O | 2.791 | 1 | 0.0076 | 0.0109 | 0.0181 | 0.0259 | 0.0381 | 0.0504 | 20% |
| Sr–O | 2.810 | 1 | 0.0085 | 0.0146 | 0.0255 | 0.0371 | 0.0548 | 0.0727 | 14% |
| Sr–O | 2.868 | 1 | 0.0085 | 0.0145 | 0.0253 | 0.0367 | 0.0543 | 0.0721 | 5% |
| Sr–O | 2.961 | 1 | 0.0121 | 0.0261 | 0.0484 | 0.0715 | 0.1064 | 0.1415 | −21% |
| Ba–O | 2.703 | 1 | 0.0042 | 0.0049 | 0.0069 | 0.0094 | 0.0134 | 0.0175 | 57% |
| Ba–O | 2.729 | 1 | 0.0044 | 0.0051 | 0.0072 | 0.0097 | 0.0139 | 0.0182 | 59% |
| Ba–O | 2.733 | 1 | 0.0044 | 0.0053 | 0.0077 | 0.0106 | 0.0151 | 0.0198 | 54% |
| Ba–O | 2.739 | 1 | 0.0045 | 0.0054 | 0.0078 | 0.0107 | 0.0154 | 0.0201 | 52% |
| Ba–O | 2.740 | 1 | 0.0049 | 0.0059 | 0.0087 | 0.0121 | 0.0174 | 0.0228 | 56% |
| Ba–O | 2.744 | 1 | 0.0045 | 0.0055 | 0.0080 | 0.0110 | 0.0158 | 0.0208 | 53% |
| Ba–O | 2.745 | 1 | 0.0046 | 0.0058 | 0.0087 | 0.0121 | 0.0174 | 0.0228 | 51% |
| Ba–O | 2.748 | 1 | 0.0046 | 0.0056 | 0.0084 | 0.0116 | 0.0167 | 0.0219 | 54% |
| Ba–O | 2.752 | 1 | 0.0050 | 0.0062 | 0.0093 | 0.0130 | 0.0187 | 0.0246 | 52% |
| Ba–O | 2.753 | 1 | 0.0050 | 0.0058 | 0.0085 | 0.0117 | 0.0168 | 0.0220 | 54% |
| Ba–O | 2.759 | 1 | 0.0048 | 0.0058 | 0.0084 | 0.0116 | 0.0167 | 0.0219 | 56% |
| Ba–O | 2.759 | 1 | 0.0048 | 0.0060 | 0.0090 | 0.0126 | 0.0181 | 0.0238 | 50% |
| Ba–O | 2.764 | 1 | 0.0048 | 0.0060 | 0.0090 | 0.0125 | 0.0180 | 0.0237 | 51% |
| Ba–O | 2.766 | 1 | 0.0047 | 0.0056 | 0.0082 | 0.0112 | 0.0161 | 0.0212 | 54% |
| Ba–O | 2.770 | 1 | 0.0048 | 0.0062 | 0.0094 | 0.0131 | 0.0189 | 0.0249 | 51% |
| Ba–O | 2.773 | 1 | 0.0052 | 0.0063 | 0.0093 | 0.0129 | 0.0187 | 0.0245 | 51% |
| Ba–O | 2.775 | 1 | 0.0051 | 0.0061 | 0.0090 | 0.0125 | 0.0180 | 0.0236 | 51% |
| Ba–O | 2.776 | 1 | 0.0049 | 0.0062 | 0.0094 | 0.0131 | 0.0189 | 0.0249 | 47% |
| Ba–O | 2.779 | 1 | 0.0047 | 0.0058 | 0.0087 | 0.0121 | 0.0174 | 0.0228 | 51% |
| Ba–O | 2.784 | 1 | 0.0052 | 0.0062 | 0.0092 | 0.0127 | 0.0184 | 0.0241 | 49% |
| Ba–O | 2.787 | 1 | 0.0052 | 0.0062 | 0.0092 | 0.0127 | 0.0184 | 0.0241 | 49% |
| Ba–O | 2.798 | 1 | 0.0048 | 0.0058 | 0.0086 | 0.0118 | 0.0170 | 0.0223 | 51% |
| Ba–O | 2.800 | 1 | 0.0050 | 0.0062 | 0.0092 | 0.0128 | 0.0185 | 0.0243 | 51% |
| Ba–O | 2.805 | 1 | 0.0049 | 0.0060 | 0.0089 | 0.0124 | 0.0178 | 0.0234 | 48% |
| Ba–O | 2.805 | 1 | 0.0054 | 0.0069 | 0.0106 | 0.0148 | 0.0215 | 0.0283 | 50% |
| Ba–O | 2.807 | 1 | 0.0050 | 0.0060 | 0.0089 | 0.0123 | 0.0177 | 0.0232 | 52% |
| Ba–O | 2.810 | 1 | 0.0055 | 0.0067 | 0.0102 | 0.0142 | 0.0206 | 0.0271 | 46% |
| Ba–O | 2.812 | 1 | 0.0056 | 0.0072 | 0.0113 | 0.0158 | 0.0230 | 0.0304 | 47% |
| Ba–O | 2.815 | 1 | 0.0056 | 0.0074 | 0.0115 | 0.0163 | 0.0236 | 0.0312 | 42% |
| Ba–O | 2.818 | 1 | 0.0056 | 0.0069 | 0.0105 | 0.0148 | 0.0214 | 0.0282 | 46% |
| Ba–O | 2.818 | 1 | 0.0050 | 0.0063 | 0.0094 | 0.0130 | 0.0188 | 0.0247 | 46% |
| Ba–O | 2.820 | 1 | 0.0055 | 0.0069 | 0.0106 | 0.0148 | 0.0214 | 0.0282 | 46% |
| Ba–O | 2.820 | 1 | 0.0051 | 0.0062 | 0.0093 | 0.0129 | 0.0186 | 0.0244 | 47% |
| Ba–O | 2.824 | 1 | 0.0051 | 0.0065 | 0.0098 | 0.0136 | 0.0197 | 0.0259 | 47% |
| Ba–O | 2.824 | 1 | 0.0056 | 0.0075 | 0.0119 | 0.0167 | 0.0244 | 0.0321 | 41% |
| Ba–O | 2.830 | 1 | 0.0056 | 0.0069 | 0.0104 | 0.0146 | 0.0211 | 0.0278 | 42% |
| Ba–O | 2.844 | 1 | 0.0057 | 0.0071 | 0.0109 | 0.0153 | 0.0222 | 0.0293 | 43% |
| Ba–O | 2.846 | 1 | 0.0055 | 0.0077 | 0.0124 | 0.0176 | 0.0256 | 0.0338 | 40% |
| Ba–O | 2.848 | 1 | 0.0055 | 0.0070 | 0.0108 | 0.0151 | 0.0219 | 0.0289 | 43% |
| Ba–O | 2.854 | 1 | 0.0060 | 0.0079 | 0.0125 | 0.0177 | 0.0258 | 0.0341 | 40% |
| Ba–O | 2.856 | 1 | 0.0059 | 0.0080 | 0.0127 | 0.0180 | 0.0263 | 0.0347 | 40% |
| Ba–O | 2.877 | 1 | 0.0060 | 0.0081 | 0.0130 | 0.0184 | 0.0268 | 0.0354 | 34% |
| Ba–O | 2.879 | 1 | 0.0061 | 0.0080 | 0.0126 | 0.0178 | 0.0260 | 0.0343 | 36% |
| Ba–O | 2.906 | 1 | 0.0062 | 0.0087 | 0.0141 | 0.0201 | 0.0294 | 0.0388 | 33% |
| Ba–O | 2.929 | 1 | 0.0062 | 0.0086 | 0.0139 | 0.0197 | 0.0288 | 0.0381 | 31% |
| Ba–O | 2.941 | 1 | 0.0072 | 0.0111 | 0.0188 | 0.0272 | 0.0400 | 0.0530 | 29% |
| Ba–O | 2.943 | 1 | 0.0064 | 0.0091 | 0.0149 | 0.0212 | 0.0311 | 0.0411 | 27% |
| Ba–O | 2.949 | 1 | 0.0066 | 0.0099 | 0.0164 | 0.0236 | 0.0346 | 0.0458 | 25% |
| Ba–O | 2.950 | 1 | 0.0067 | 0.0101 | 0.0168 | 0.0241 | 0.0353 | 0.0468 | 25% |
| Ba–O | 2.958 | 1 | 0.0069 | 0.0106 | 0.0179 | 0.0257 | 0.0378 | 0.0501 | 23% |
| Ba–O | 2.976 | 1 | 0.0073 | 0.0114 | 0.0194 | 0.0280 | 0.0413 | 0.0547 | 17% |
| Ba–O | 3.028 | 1 | 0.0071 | 0.0114 | 0.0194 | 0.0281 | 0.0413 | 0.0548 | 18% |
| Ba–O | 3.083 | 1 | 0.0093 | 0.0177 | 0.0319 | 0.0468 | 0.0694 | 0.0922 | 0% |
| Ba–O | 3.270 | 1 | 0.0083 | 0.0142 | 0.0248 | 0.0362 | 0.0535 | 0.0710 | 0% |
| Pb–O | 2.527 | 1 | 0.0052 | 0.0075 | 0.0119 | 0.0169 | 0.0247 | 0.0326 | 50% |
| Pb–O | 2.571 | 1 | 0.0050 | 0.0077 | 0.0127 | 0.0181 | 0.0265 | 0.0350 | 37% |
| Pb–O | 2.588 | 1 | 0.0061 | 0.0090 | 0.0147 | 0.0210 | 0.0308 | 0.0408 | 35% |
| Pb–O | 2.608 | 1 | 0.0064 | 0.0097 | 0.0162 | 0.0232 | 0.0341 | 0.0451 | 33% |
| Pb–O | 2.639 | 1 | 0.0057 | 0.0098 | 0.0169 | 0.0244 | 0.0359 | 0.0476 | 26% |
| Pb–O | 2.647 | 1 | 0.0072 | 0.0121 | 0.0208 | 0.0302 | 0.0446 | 0.0591 | 17% |
| Pb–O | 2.653 | 1 | 0.0072 | 0.0119 | 0.0204 | 0.0296 | 0.0437 | 0.0579 | 18% |
| Pb–O | 2.656 | 1 | 0.0060 | 0.0103 | 0.0176 | 0.0254 | 0.0373 | 0.0495 | 22% |
| Pb–O | 2.658 | 1 | 0.0061 | 0.0108 | 0.0187 | 0.0271 | 0.0399 | 0.0528 | 21% |
| Pb–O | 2.659 | 1 | 0.0061 | 0.0110 | 0.0192 | 0.0279 | 0.0411 | 0.0545 | 17% |
| Pb–O | 2.718 | 1 | 0.0063 | 0.0100 | 0.0168 | 0.0242 | 0.0356 | 0.0472 | 29% |
| Pb–O | 2.766 | 1 | 0.0082 | 0.0160 | 0.0288 | 0.0422 | 0.0626 | 0.0831 | −1% |
| Pb–O | 2.781 | 1 | 0.0084 | 0.0158 | 0.0283 | 0.0415 | 0.0615 | 0.0817 | 10% |
| Pb–O | 2.911 | 1 | 0.0081 | 0.0161 | 0.0291 | 0.0426 | 0.0632 | 0.0839 | −1% |
| Pb–O | 3.070 | 1 | 0.0118 | 0.0286 | 0.0538 | 0.0797 | 0.1188 | 0.1581 | −27% |
| Pb–O | 3.128 | 1 | 0.0123 | 0.0306 | 0.0577 | 0.0855 | 0.1275 | 0.1697 | −31% |
| Pb–O | 3.233 | 1 | 0.0088 | 0.0181 | 0.0329 | 0.0483 | 0.0717 | 0.0952 | −5% |

Where a shell is narrow, a measurement sees its thermal σ² and the static variance of its lengths added together. By kind, and split at any gap of over 0.2 Å, these are:

| Pair | Contacts in the primitive cell | Mean length (Å) | Static variance (Å²) | Thermal σ² at 20 K (Å²) | At 300 K | Range of lengths (Å) | Range of σ² at 300 K |
| --- | --- | --- | --- | --- | --- | --- | --- |
| Se–O | 36 | 1.694 | 0.0000 | 0.0016 | 0.0018 | 1.677 to 1.709 | 0.0017 to 0.0019 |
| Sr–O | 31 | 2.668 | 0.0077 | 0.0058 | 0.0177 | 2.565 to 2.961 | 0.0098 to 0.0715 |
| Ba–O | 54 | 2.834 | 0.0100 | 0.0055 | 0.0163 | 2.703 to 3.270 | 0.0094 to 0.0468 |
| Pb–O | 17 | 2.754 | 0.0407 | 0.0073 | 0.0358 | 2.527 to 3.233 | 0.0169 to 0.0855 |

#### Pair distribution

Every pair within 13.5 Å adds a Gaussian of variance σ² at its distance. With ρᵢⱼ(r) the pairs of two elements per Å and per atom, each counted from both of its atoms, ρ the atoms per Å³ and w an element's weight, G(r) = Σ wᵢ·wⱼ·ρᵢⱼ(r)/(⟨w⟩²·r) − 4πr·ρ. Here ρ = 1/16.298. For X-rays w is taken as the atomic number, and for neutrons it is the natural element's scattering length in pymatgen's table. At 300 K, in 1/Å²:

| r (Å) | X-rays | neutrons |
| --- | --- | --- |
| 1.20 | −0.93 | −0.93 |
| 1.30 | −1.00 | −1.00 |
| 1.40 | −1.08 | −1.08 |
| 1.50 | −1.16 | −1.16 |
| 1.60 | −0.89 | −0.51 |
| 1.70 | 2.20 | 6.13 |
| 1.80 | −1.24 | −1.06 |
| 1.90 | −1.46 | −1.46 |
| 2.00 | −1.54 | −1.54 |
| 2.10 | −1.62 | −1.62 |
| 2.20 | −1.68 | −1.68 |
| 2.30 | −1.69 | −1.67 |
| 2.40 | −1.52 | −1.42 |
| 2.50 | −0.96 | −0.23 |
| 2.60 | 0.00 | 2.08 |
| 2.70 | 0.55 | 1.89 |
| 2.80 | 0.38 | 0.83 |
| 2.90 | −0.42 | 0.21 |
| 3.00 | −1.24 | −0.31 |
| 3.10 | −1.69 | −0.64 |
| 3.20 | −1.68 | −0.72 |
| 3.30 | −0.94 | −0.40 |
| 3.40 | 0.61 | 0.30 |
| 3.50 | 2.74 | 0.92 |
| 3.60 | 3.88 | 0.94 |
| 3.70 | 3.52 | 0.57 |
| 3.80 | 2.39 | 0.08 |
| 3.90 | 0.42 | −0.53 |
| 4.00 | −1.21 | −0.83 |
| 4.10 | −1.69 | −0.57 |
| 4.20 | −1.10 | 0.04 |
| 4.30 | 0.54 | 0.69 |
| 4.40 | 2.54 | 1.07 |
| 4.50 | 3.18 | 0.91 |
| 4.60 | 2.06 | 0.41 |
| 4.70 | 0.80 | 0.03 |
| 4.80 | −0.02 | −0.18 |
| 4.90 | −0.81 | −0.34 |
| 5.00 | −1.49 | −0.37 |
| 5.10 | −1.92 | −0.26 |
| 5.20 | −2.18 | −0.35 |
| 5.30 | −2.17 | −0.58 |
| 5.40 | −1.51 | −0.37 |
| 5.50 | −0.17 | 0.44 |
| 5.60 | 0.99 | 1.19 |
| 5.70 | 0.90 | 1.07 |
| 5.80 | −0.26 | 0.19 |
| 5.90 | −1.52 | −0.70 |
| 6.00 | −2.13 | −1.11 |
| 6.10 | −2.00 | −1.05 |
| 6.20 | −1.57 | −0.88 |
| 6.30 | −1.16 | −0.82 |
| 6.40 | −0.45 | −0.65 |
| 6.50 | 0.94 | −0.11 |
| 6.60 | 2.39 | 0.63 |
| 6.70 | 2.90 | 1.09 |
| 6.80 | 2.30 | 1.08 |
| 6.90 | 1.03 | 0.69 |
| 7.00 | 0.08 | 0.31 |
| 7.10 | 0.26 | 0.33 |
| 7.20 | 0.82 | 0.64 |
| 7.30 | 0.58 | 0.67 |
| 7.40 | −0.06 | 0.30 |
| 7.50 | −0.26 | −0.21 |
| 7.60 | 0.19 | −0.51 |
| 7.70 | 1.06 | −0.39 |
| 7.80 | 1.60 | −0.05 |
| 7.90 | 1.07 | 0.08 |
| 8.00 | −0.22 | −0.13 |

#### Kinetic energies and isotopes

An atom's kinetic energy K is half of its share of every mode's energy, and its mean force constant is its mass times its mean square angular frequency. K exceeds the classical 3kT/2 by an amount that, when hot, goes as the force constant over the mass, so among one element's sites the stiffest draws the heavy isotopes most. Modes too soft to count elsewhere are given their classical energy here. For a nominal isotope one unit heavier than the element's mean mass m, whether or not it has one, ln β = (K/kT − 3/2)/(m + 1), to first order in the mass. For the first site below at 300 K that is (53.157/25.852 − 1.5)/(16.00 + 1) = 32.72×10⁻³. Between two phases at equilibrium the difference of their 1000 ln β is the vibrational part of the fractionation, per thousand. In the heaviest elements the nucleus's size matters more.

| Element | Atoms | Nearest neighbour (Å) | K at 20 K (meV) | K at 300 K | K at 600 K | Force constant (N/m) | 1000 ln β at 300 K | At 600 K |
| --- | --- | --- | --- | --- | --- | --- | --- | --- |
| O | 1 | 1.701 | 37.452 | 53.157 | 85.550 | 212 | 32.72 | 9.10 |
| O | 1 | 1.686 | 37.628 | 53.718 | 85.934 | 223 | 34.00 | 9.53 |
| O | 1 | 1.694 | 39.078 | 54.002 | 86.037 | 225 | 34.64 | 9.65 |
| O | 1 | 1.697 | 38.430 | 53.569 | 85.779 | 218 | 33.66 | 9.36 |
| O | 1 | 1.692 | 38.920 | 54.023 | 86.069 | 226 | 34.69 | 9.69 |
| O | 1 | 1.696 | 36.480 | 52.876 | 85.419 | 208 | 32.08 | 8.95 |
| O | 1 | 1.693 | 38.440 | 53.769 | 85.921 | 222 | 34.11 | 9.52 |
| O | 1 | 1.689 | 36.987 | 53.244 | 85.656 | 215 | 32.92 | 9.22 |
| O | 1 | 1.704 | 37.963 | 53.190 | 85.537 | 211 | 32.80 | 9.08 |
| O | 1 | 1.694 | 39.428 | 54.216 | 86.168 | 228 | 35.13 | 9.80 |
| O | 1 | 1.699 | 38.798 | 53.796 | 85.903 | 221 | 34.17 | 9.50 |
| O | 1 | 1.691 | 36.823 | 53.299 | 85.694 | 216 | 33.04 | 9.26 |
| O | 1 | 1.700 | 38.300 | 53.535 | 85.752 | 217 | 33.58 | 9.33 |
| O | 1 | 1.687 | 35.107 | 52.673 | 85.357 | 207 | 31.62 | 8.88 |
| O | 1 | 1.697 | 37.180 | 53.136 | 85.557 | 212 | 32.67 | 9.10 |
| O | 1 | 1.698 | 38.982 | 53.916 | 85.976 | 223 | 34.45 | 9.58 |
| O | 1 | 1.709 | 37.497 | 52.913 | 85.369 | 206 | 32.17 | 8.89 |
| O | 1 | 1.679 | 35.314 | 53.049 | 85.608 | 215 | 32.47 | 9.16 |
| O | 1 | 1.696 | 38.210 | 53.655 | 85.848 | 220 | 33.85 | 9.43 |
| O | 1 | 1.693 | 37.042 | 53.214 | 85.620 | 214 | 32.85 | 9.17 |
| O | 1 | 1.696 | 38.511 | 53.833 | 85.949 | 222 | 34.26 | 9.55 |
| O | 1 | 1.693 | 39.174 | 54.050 | 86.068 | 226 | 34.75 | 9.68 |
| O | 1 | 1.695 | 39.633 | 54.206 | 86.145 | 227 | 35.11 | 9.77 |
| O | 1 | 1.686 | 37.677 | 53.637 | 85.884 | 221 | 33.81 | 9.47 |
| O | 1 | 1.693 | 39.343 | 54.149 | 86.124 | 227 | 34.98 | 9.75 |
| O | 1 | 1.690 | 36.357 | 53.021 | 85.535 | 212 | 32.41 | 9.08 |
| O | 1 | 1.692 | 38.923 | 54.046 | 86.088 | 226 | 34.74 | 9.71 |
| O | 1 | 1.695 | 37.492 | 53.417 | 85.737 | 217 | 33.31 | 9.31 |
| O | 1 | 1.702 | 38.050 | 53.395 | 85.671 | 215 | 33.26 | 9.23 |
| O | 1 | 1.683 | 37.689 | 53.784 | 85.985 | 224 | 34.15 | 9.59 |
| O | 1 | 1.698 | 39.565 | 54.202 | 86.141 | 227 | 35.10 | 9.77 |
| O | 1 | 1.677 | 37.457 | 53.970 | 86.138 | 229 | 34.57 | 9.76 |
| O | 1 | 1.700 | 38.721 | 53.833 | 85.934 | 222 | 34.26 | 9.53 |
| O | 1 | 1.694 | 38.130 | 53.748 | 85.914 | 222 | 34.06 | 9.51 |
| O | 1 | 1.695 | 39.316 | 54.149 | 86.123 | 227 | 34.98 | 9.75 |
| O | 1 | 1.689 | 36.978 | 53.327 | 85.707 | 216 | 33.11 | 9.27 |
| Se | 1 | 1.687 | 24.193 | 47.093 | 82.188 | 606 | 4.02 | 1.12 |
| Se | 1 | 1.686 | 24.388 | 47.148 | 82.223 | 611 | 4.05 | 1.13 |
| Se | 1 | 1.686 | 24.133 | 47.075 | 82.181 | 605 | 4.01 | 1.12 |
| Se | 1 | 1.691 | 24.386 | 47.114 | 82.201 | 608 | 4.03 | 1.12 |
| Se | 1 | 1.689 | 24.616 | 47.191 | 82.242 | 613 | 4.07 | 1.13 |
| Se | 1 | 1.679 | 23.915 | 46.969 | 82.119 | 597 | 3.96 | 1.10 |
| Se | 1 | 1.677 | 24.409 | 47.201 | 82.262 | 616 | 4.07 | 1.14 |
| Se | 1 | 1.692 | 24.438 | 47.201 | 82.254 | 615 | 4.07 | 1.14 |
| Se | 1 | 1.692 | 24.195 | 47.153 | 82.232 | 612 | 4.05 | 1.13 |
| Se | 1 | 1.683 | 24.253 | 47.082 | 82.185 | 605 | 4.02 | 1.12 |
| Se | 1 | 1.690 | 24.196 | 47.050 | 82.164 | 602 | 4.00 | 1.11 |
| Se | 1 | 1.689 | 24.334 | 47.184 | 82.249 | 614 | 4.07 | 1.13 |
| Sr | 1 | 2.584 | 11.066 | 39.991 | 78.170 | 86 | 0.53 | 0.13 |
| Sr | 1 | 2.599 | 10.921 | 39.939 | 78.143 | 82 | 0.51 | 0.13 |
| Sr | 1 | 2.565 | 11.506 | 40.088 | 78.219 | 93 | 0.57 | 0.14 |
| Sr | 1 | 2.579 | 11.669 | 40.140 | 78.246 | 96 | 0.59 | 0.15 |
| Ba | 1 | 2.740 | 9.416 | 39.669 | 78.006 | 98 | 0.25 | 0.06 |
| Ba | 1 | 2.739 | 9.588 | 39.686 | 78.014 | 100 | 0.25 | 0.06 |
| Ba | 1 | 2.703 | 9.539 | 39.679 | 78.011 | 99 | 0.25 | 0.06 |
| Ba | 1 | 2.729 | 9.514 | 39.690 | 78.017 | 101 | 0.26 | 0.06 |
| Ba | 1 | 2.733 | 9.729 | 39.711 | 78.027 | 103 | 0.26 | 0.07 |
| Ba | 1 | 2.744 | 9.676 | 39.702 | 78.022 | 102 | 0.26 | 0.07 |
| Pb | 1 | 2.571 | 6.160 | 39.192 | 77.766 | 70 | 0.08 | 0.02 |
| Pb | 1 | 2.527 | 6.091 | 39.190 | 77.765 | 69 | 0.08 | 0.02 |

### Ordering F3-1

The phonons are the learned potential's, from a supercell of 420 atoms and a mesh of 8×6×6 wave vectors. Distances are those of its static structure, with no thermal expansion.

#### Near contacts

Each row is a set of contacts that symmetry makes equal, in the first shell of its two elements. Two elements are listed if their shortest distance is within 1.25 times the larger of their nearest-neighbour distances. A shell ends at the widest gap in their distances that begins within 1.35 times the shortest. σ² is in Å². The last column is the share of the two atoms' separate motion at 300 K that their moving together removes.

| Pair | Length (Å) | In the primitive cell | σ² at 20 K | σ² at 100 K | σ² at 200 K | σ² at 300 K | σ² at 450 K | σ² at 600 K | Correlation |
| --- | --- | --- | --- | --- | --- | --- | --- | --- | --- |
| Se–O | 1.679 | 1 | 0.0016 | 0.0016 | 0.0016 | 0.0017 | 0.0019 | 0.0022 | 92% |
| Se–O | 1.680 | 1 | 0.0016 | 0.0016 | 0.0016 | 0.0017 | 0.0020 | 0.0023 | 92% |
| Se–O | 1.681 | 1 | 0.0016 | 0.0016 | 0.0016 | 0.0017 | 0.0019 | 0.0022 | 92% |
| Se–O | 1.682 | 1 | 0.0016 | 0.0016 | 0.0016 | 0.0017 | 0.0020 | 0.0023 | 92% |
| Se–O | 1.684 | 1 | 0.0016 | 0.0016 | 0.0016 | 0.0017 | 0.0019 | 0.0022 | 92% |
| Se–O | 1.685 | 1 | 0.0016 | 0.0016 | 0.0017 | 0.0018 | 0.0020 | 0.0024 | 92% |
| Se–O | 1.689 | 1 | 0.0016 | 0.0016 | 0.0016 | 0.0017 | 0.0020 | 0.0023 | 91% |
| Se–O | 1.690 | 1 | 0.0016 | 0.0016 | 0.0017 | 0.0017 | 0.0020 | 0.0023 | 91% |
| Se–O | 1.691 | 1 | 0.0016 | 0.0016 | 0.0017 | 0.0017 | 0.0020 | 0.0023 | 92% |
| Se–O | 1.691 | 1 | 0.0016 | 0.0016 | 0.0017 | 0.0017 | 0.0020 | 0.0023 | 91% |
| Se–O | 1.691 | 1 | 0.0016 | 0.0016 | 0.0017 | 0.0017 | 0.0020 | 0.0023 | 91% |
| Se–O | 1.691 | 1 | 0.0016 | 0.0017 | 0.0017 | 0.0018 | 0.0020 | 0.0024 | 92% |
| Se–O | 1.691 | 1 | 0.0017 | 0.0017 | 0.0017 | 0.0018 | 0.0020 | 0.0024 | 91% |
| Se–O | 1.693 | 1 | 0.0016 | 0.0016 | 0.0017 | 0.0018 | 0.0020 | 0.0023 | 92% |
| Se–O | 1.694 | 1 | 0.0017 | 0.0017 | 0.0017 | 0.0018 | 0.0020 | 0.0024 | 92% |
| Se–O | 1.694 | 1 | 0.0017 | 0.0017 | 0.0017 | 0.0018 | 0.0021 | 0.0025 | 91% |
| Se–O | 1.694 | 1 | 0.0016 | 0.0016 | 0.0017 | 0.0017 | 0.0020 | 0.0023 | 92% |
| Se–O | 1.694 | 1 | 0.0016 | 0.0016 | 0.0017 | 0.0018 | 0.0020 | 0.0023 | 91% |
| Se–O | 1.694 | 1 | 0.0016 | 0.0016 | 0.0017 | 0.0017 | 0.0020 | 0.0023 | 91% |
| Se–O | 1.695 | 1 | 0.0017 | 0.0017 | 0.0017 | 0.0018 | 0.0021 | 0.0024 | 92% |
| Se–O | 1.695 | 1 | 0.0016 | 0.0017 | 0.0017 | 0.0018 | 0.0020 | 0.0023 | 91% |
| Se–O | 1.695 | 1 | 0.0016 | 0.0016 | 0.0017 | 0.0018 | 0.0020 | 0.0023 | 91% |
| Se–O | 1.697 | 1 | 0.0017 | 0.0017 | 0.0017 | 0.0018 | 0.0020 | 0.0024 | 92% |
| Se–O | 1.697 | 1 | 0.0017 | 0.0017 | 0.0017 | 0.0018 | 0.0020 | 0.0024 | 92% |
| Se–O | 1.697 | 1 | 0.0017 | 0.0017 | 0.0017 | 0.0018 | 0.0020 | 0.0024 | 91% |
| Se–O | 1.698 | 1 | 0.0017 | 0.0017 | 0.0017 | 0.0018 | 0.0020 | 0.0024 | 93% |
| Se–O | 1.698 | 1 | 0.0017 | 0.0017 | 0.0017 | 0.0018 | 0.0020 | 0.0024 | 92% |
| Se–O | 1.698 | 1 | 0.0017 | 0.0017 | 0.0017 | 0.0018 | 0.0021 | 0.0025 | 92% |
| Se–O | 1.698 | 1 | 0.0017 | 0.0017 | 0.0017 | 0.0018 | 0.0021 | 0.0024 | 91% |
| Se–O | 1.699 | 1 | 0.0017 | 0.0017 | 0.0017 | 0.0018 | 0.0020 | 0.0024 | 91% |
| Se–O | 1.700 | 1 | 0.0017 | 0.0017 | 0.0018 | 0.0019 | 0.0021 | 0.0025 | 91% |
| Se–O | 1.700 | 1 | 0.0017 | 0.0017 | 0.0017 | 0.0018 | 0.0021 | 0.0024 | 93% |
| Se–O | 1.702 | 1 | 0.0017 | 0.0017 | 0.0017 | 0.0019 | 0.0021 | 0.0025 | 91% |
| Se–O | 1.702 | 1 | 0.0017 | 0.0017 | 0.0017 | 0.0018 | 0.0021 | 0.0024 | 91% |
| Se–O | 1.703 | 1 | 0.0017 | 0.0017 | 0.0018 | 0.0019 | 0.0022 | 0.0025 | 91% |
| Se–O | 1.706 | 1 | 0.0017 | 0.0018 | 0.0018 | 0.0019 | 0.0022 | 0.0026 | 91% |
| Sr–O | 2.569 | 1 | 0.0043 | 0.0050 | 0.0072 | 0.0097 | 0.0138 | 0.0181 | 53% |
| Sr–O | 2.576 | 1 | 0.0043 | 0.0051 | 0.0073 | 0.0099 | 0.0141 | 0.0184 | 53% |
| Sr–O | 2.576 | 1 | 0.0044 | 0.0051 | 0.0073 | 0.0099 | 0.0142 | 0.0185 | 53% |
| Sr–O | 2.580 | 1 | 0.0045 | 0.0053 | 0.0077 | 0.0104 | 0.0149 | 0.0195 | 51% |
| Sr–O | 2.594 | 1 | 0.0046 | 0.0055 | 0.0081 | 0.0111 | 0.0159 | 0.0208 | 52% |
| Sr–O | 2.597 | 1 | 0.0046 | 0.0055 | 0.0081 | 0.0111 | 0.0158 | 0.0207 | 52% |
| Sr–O | 2.609 | 1 | 0.0048 | 0.0057 | 0.0082 | 0.0113 | 0.0161 | 0.0212 | 54% |
| Sr–O | 2.619 | 1 | 0.0047 | 0.0057 | 0.0085 | 0.0116 | 0.0167 | 0.0219 | 50% |
| Sr–O | 2.622 | 1 | 0.0048 | 0.0058 | 0.0085 | 0.0118 | 0.0169 | 0.0221 | 49% |
| Sr–O | 2.624 | 1 | 0.0050 | 0.0058 | 0.0084 | 0.0115 | 0.0165 | 0.0216 | 50% |
| Sr–O | 2.624 | 1 | 0.0050 | 0.0059 | 0.0086 | 0.0118 | 0.0169 | 0.0221 | 54% |
| Sr–O | 2.631 | 1 | 0.0051 | 0.0061 | 0.0089 | 0.0123 | 0.0177 | 0.0232 | 47% |
| Sr–O | 2.631 | 1 | 0.0050 | 0.0061 | 0.0090 | 0.0124 | 0.0178 | 0.0234 | 50% |
| Sr–O | 2.631 | 1 | 0.0051 | 0.0060 | 0.0086 | 0.0119 | 0.0170 | 0.0223 | 48% |
| Sr–O | 2.635 | 1 | 0.0055 | 0.0066 | 0.0098 | 0.0136 | 0.0196 | 0.0257 | 50% |
| Sr–O | 2.640 | 1 | 0.0052 | 0.0061 | 0.0090 | 0.0124 | 0.0178 | 0.0233 | 48% |
| Sr–O | 2.641 | 1 | 0.0053 | 0.0065 | 0.0097 | 0.0135 | 0.0195 | 0.0256 | 48% |
| Sr–O | 2.653 | 1 | 0.0052 | 0.0064 | 0.0095 | 0.0132 | 0.0191 | 0.0251 | 47% |
| Sr–O | 2.653 | 1 | 0.0056 | 0.0071 | 0.0109 | 0.0153 | 0.0221 | 0.0292 | 45% |
| Sr–O | 2.662 | 1 | 0.0056 | 0.0071 | 0.0108 | 0.0152 | 0.0219 | 0.0289 | 48% |
| Sr–O | 2.669 | 1 | 0.0057 | 0.0072 | 0.0111 | 0.0156 | 0.0226 | 0.0297 | 45% |
| Sr–O | 2.670 | 1 | 0.0058 | 0.0071 | 0.0108 | 0.0150 | 0.0217 | 0.0286 | 47% |
| Sr–O | 2.674 | 1 | 0.0058 | 0.0071 | 0.0108 | 0.0151 | 0.0219 | 0.0288 | 46% |
| Sr–O | 2.677 | 1 | 0.0060 | 0.0073 | 0.0112 | 0.0156 | 0.0226 | 0.0298 | 43% |
| Sr–O | 2.699 | 1 | 0.0061 | 0.0077 | 0.0119 | 0.0168 | 0.0244 | 0.0321 | 39% |
| Sr–O | 2.712 | 1 | 0.0065 | 0.0085 | 0.0135 | 0.0191 | 0.0278 | 0.0367 | 36% |
| Sr–O | 2.727 | 1 | 0.0065 | 0.0085 | 0.0133 | 0.0189 | 0.0275 | 0.0363 | 35% |
| Sr–O | 2.747 | 1 | 0.0068 | 0.0090 | 0.0144 | 0.0205 | 0.0300 | 0.0396 | 31% |
| Sr–O | 2.783 | 1 | 0.0078 | 0.0119 | 0.0202 | 0.0291 | 0.0428 | 0.0568 | 17% |
| Sr–O | 2.796 | 1 | 0.0071 | 0.0104 | 0.0173 | 0.0247 | 0.0363 | 0.0480 | 17% |
| Sr–O | 2.803 | 1 | 0.0073 | 0.0109 | 0.0182 | 0.0261 | 0.0384 | 0.0508 | 19% |
| Sr–O | 2.818 | 1 | 0.0075 | 0.0112 | 0.0188 | 0.0271 | 0.0398 | 0.0527 | 18% |
| Ba–O | 2.704 | 1 | 0.0042 | 0.0050 | 0.0072 | 0.0099 | 0.0141 | 0.0185 | 56% |
| Ba–O | 2.708 | 1 | 0.0043 | 0.0051 | 0.0074 | 0.0101 | 0.0144 | 0.0188 | 57% |
| Ba–O | 2.718 | 1 | 0.0043 | 0.0052 | 0.0076 | 0.0105 | 0.0150 | 0.0197 | 54% |
| Ba–O | 2.718 | 1 | 0.0042 | 0.0050 | 0.0072 | 0.0099 | 0.0141 | 0.0184 | 56% |
| Ba–O | 2.723 | 1 | 0.0043 | 0.0051 | 0.0073 | 0.0100 | 0.0142 | 0.0186 | 56% |
| Ba–O | 2.727 | 1 | 0.0045 | 0.0054 | 0.0079 | 0.0108 | 0.0155 | 0.0203 | 56% |
| Ba–O | 2.747 | 1 | 0.0049 | 0.0058 | 0.0084 | 0.0115 | 0.0166 | 0.0217 | 55% |
| Ba–O | 2.750 | 1 | 0.0050 | 0.0059 | 0.0086 | 0.0118 | 0.0170 | 0.0223 | 53% |
| Ba–O | 2.765 | 1 | 0.0050 | 0.0059 | 0.0086 | 0.0119 | 0.0171 | 0.0224 | 53% |
| Ba–O | 2.766 | 1 | 0.0050 | 0.0060 | 0.0088 | 0.0121 | 0.0174 | 0.0229 | 53% |
| Ba–O | 2.770 | 1 | 0.0047 | 0.0057 | 0.0083 | 0.0114 | 0.0163 | 0.0214 | 50% |
| Ba–O | 2.775 | 1 | 0.0048 | 0.0057 | 0.0083 | 0.0114 | 0.0163 | 0.0214 | 52% |
| Ba–O | 2.778 | 1 | 0.0050 | 0.0064 | 0.0099 | 0.0138 | 0.0200 | 0.0263 | 47% |
| Ba–O | 2.780 | 1 | 0.0051 | 0.0061 | 0.0089 | 0.0123 | 0.0177 | 0.0233 | 50% |
| Ba–O | 2.782 | 1 | 0.0054 | 0.0066 | 0.0098 | 0.0137 | 0.0198 | 0.0260 | 49% |
| Ba–O | 2.790 | 1 | 0.0048 | 0.0059 | 0.0087 | 0.0120 | 0.0172 | 0.0226 | 50% |
| Ba–O | 2.791 | 1 | 0.0053 | 0.0063 | 0.0093 | 0.0129 | 0.0187 | 0.0245 | 48% |
| Ba–O | 2.793 | 1 | 0.0048 | 0.0058 | 0.0085 | 0.0117 | 0.0168 | 0.0221 | 49% |
| Ba–O | 2.793 | 1 | 0.0049 | 0.0059 | 0.0088 | 0.0121 | 0.0174 | 0.0229 | 49% |
| Ba–O | 2.794 | 1 | 0.0054 | 0.0067 | 0.0101 | 0.0141 | 0.0204 | 0.0268 | 49% |
| Ba–O | 2.795 | 1 | 0.0050 | 0.0062 | 0.0093 | 0.0128 | 0.0185 | 0.0244 | 49% |
| Ba–O | 2.802 | 1 | 0.0050 | 0.0065 | 0.0100 | 0.0140 | 0.0203 | 0.0267 | 44% |
| Ba–O | 2.808 | 1 | 0.0053 | 0.0066 | 0.0101 | 0.0141 | 0.0204 | 0.0269 | 46% |
| Ba–O | 2.811 | 1 | 0.0055 | 0.0068 | 0.0104 | 0.0146 | 0.0211 | 0.0278 | 47% |
| Ba–O | 2.811 | 1 | 0.0053 | 0.0067 | 0.0102 | 0.0143 | 0.0206 | 0.0272 | 45% |
| Ba–O | 2.813 | 1 | 0.0052 | 0.0064 | 0.0097 | 0.0135 | 0.0195 | 0.0257 | 48% |
| Ba–O | 2.814 | 1 | 0.0055 | 0.0069 | 0.0106 | 0.0148 | 0.0215 | 0.0283 | 47% |
| Ba–O | 2.814 | 1 | 0.0056 | 0.0070 | 0.0107 | 0.0150 | 0.0218 | 0.0287 | 45% |
| Ba–O | 2.817 | 1 | 0.0053 | 0.0067 | 0.0103 | 0.0144 | 0.0208 | 0.0274 | 45% |
| Ba–O | 2.819 | 1 | 0.0051 | 0.0064 | 0.0096 | 0.0133 | 0.0192 | 0.0252 | 47% |
| Ba–O | 2.825 | 1 | 0.0055 | 0.0068 | 0.0103 | 0.0144 | 0.0208 | 0.0274 | 44% |
| Ba–O | 2.829 | 1 | 0.0053 | 0.0070 | 0.0109 | 0.0154 | 0.0223 | 0.0294 | 42% |
| Ba–O | 2.838 | 1 | 0.0052 | 0.0064 | 0.0097 | 0.0135 | 0.0195 | 0.0256 | 47% |
| Ba–O | 2.839 | 1 | 0.0058 | 0.0072 | 0.0111 | 0.0155 | 0.0225 | 0.0297 | 41% |
| Ba–O | 2.848 | 1 | 0.0054 | 0.0072 | 0.0112 | 0.0158 | 0.0230 | 0.0304 | 38% |
| Ba–O | 2.852 | 1 | 0.0056 | 0.0074 | 0.0117 | 0.0164 | 0.0239 | 0.0316 | 38% |
| Ba–O | 2.853 | 1 | 0.0054 | 0.0072 | 0.0113 | 0.0159 | 0.0230 | 0.0304 | 38% |
| Ba–O | 2.855 | 1 | 0.0053 | 0.0067 | 0.0101 | 0.0142 | 0.0205 | 0.0270 | 44% |
| Ba–O | 2.864 | 1 | 0.0059 | 0.0075 | 0.0117 | 0.0164 | 0.0239 | 0.0315 | 38% |
| Ba–O | 2.869 | 1 | 0.0054 | 0.0068 | 0.0103 | 0.0145 | 0.0209 | 0.0276 | 43% |
| Ba–O | 2.876 | 1 | 0.0059 | 0.0077 | 0.0120 | 0.0169 | 0.0246 | 0.0325 | 36% |
| Ba–O | 2.883 | 1 | 0.0057 | 0.0074 | 0.0115 | 0.0162 | 0.0235 | 0.0310 | 40% |
| Ba–O | 2.951 | 1 | 0.0065 | 0.0092 | 0.0150 | 0.0214 | 0.0314 | 0.0415 | 27% |
| Ba–O | 2.973 | 1 | 0.0069 | 0.0102 | 0.0169 | 0.0243 | 0.0357 | 0.0473 | 23% |
| Ba–O | 2.974 | 1 | 0.0066 | 0.0095 | 0.0156 | 0.0223 | 0.0327 | 0.0433 | 23% |
| Ba–O | 2.981 | 1 | 0.0070 | 0.0104 | 0.0173 | 0.0249 | 0.0366 | 0.0485 | 22% |
| Ba–O | 3.002 | 1 | 0.0070 | 0.0105 | 0.0176 | 0.0253 | 0.0371 | 0.0491 | 19% |
| Ba–O | 3.009 | 1 | 0.0071 | 0.0105 | 0.0177 | 0.0254 | 0.0374 | 0.0495 | 17% |
| Ba–O | 3.028 | 1 | 0.0072 | 0.0109 | 0.0184 | 0.0265 | 0.0391 | 0.0517 | 15% |
| Ba–O | 3.030 | 1 | 0.0070 | 0.0103 | 0.0172 | 0.0248 | 0.0364 | 0.0481 | 16% |
| Ba–O | 3.030 | 1 | 0.0073 | 0.0112 | 0.0190 | 0.0274 | 0.0404 | 0.0535 | 13% |
| Ba–O | 3.056 | 1 | 0.0072 | 0.0109 | 0.0184 | 0.0265 | 0.0390 | 0.0517 | 13% |
| Ba–O | 3.080 | 1 | 0.0077 | 0.0124 | 0.0213 | 0.0308 | 0.0454 | 0.0602 | 8% |
| Ba–O | 3.081 | 1 | 0.0077 | 0.0124 | 0.0214 | 0.0310 | 0.0457 | 0.0606 | 8% |
| Pb–O | 2.535 | 1 | 0.0049 | 0.0077 | 0.0127 | 0.0181 | 0.0264 | 0.0349 | 37% |
| Pb–O | 2.566 | 1 | 0.0063 | 0.0094 | 0.0157 | 0.0225 | 0.0330 | 0.0436 | 34% |
| Pb–O | 2.571 | 1 | 0.0049 | 0.0069 | 0.0111 | 0.0156 | 0.0227 | 0.0300 | 38% |
| Pb–O | 2.604 | 1 | 0.0063 | 0.0094 | 0.0156 | 0.0224 | 0.0329 | 0.0436 | 32% |
| Pb–O | 2.609 | 1 | 0.0054 | 0.0087 | 0.0145 | 0.0208 | 0.0305 | 0.0403 | 30% |
| Pb–O | 2.634 | 1 | 0.0058 | 0.0084 | 0.0137 | 0.0195 | 0.0286 | 0.0377 | 31% |
| Pb–O | 2.647 | 1 | 0.0073 | 0.0126 | 0.0220 | 0.0320 | 0.0472 | 0.0626 | 14% |
| Pb–O | 2.689 | 1 | 0.0054 | 0.0083 | 0.0139 | 0.0198 | 0.0290 | 0.0384 | 23% |
| Pb–O | 2.703 | 1 | 0.0061 | 0.0101 | 0.0172 | 0.0249 | 0.0366 | 0.0485 | 23% |
| Pb–O | 2.706 | 1 | 0.0061 | 0.0089 | 0.0146 | 0.0209 | 0.0307 | 0.0405 | 29% |
| Pb–O | 2.707 | 1 | 0.0075 | 0.0127 | 0.0220 | 0.0320 | 0.0472 | 0.0626 | 14% |
| Pb–O | 2.767 | 1 | 0.0076 | 0.0137 | 0.0242 | 0.0353 | 0.0523 | 0.0693 | 8% |
| Pb–O | 2.773 | 1 | 0.0064 | 0.0108 | 0.0186 | 0.0269 | 0.0397 | 0.0526 | 20% |
| Pb–O | 2.827 | 1 | 0.0084 | 0.0149 | 0.0265 | 0.0387 | 0.0573 | 0.0760 | 6% |
| Pb–O | 2.836 | 1 | 0.0080 | 0.0151 | 0.0269 | 0.0393 | 0.0582 | 0.0773 | 0% |
| Pb–O | 2.902 | 1 | 0.0092 | 0.0184 | 0.0335 | 0.0492 | 0.0731 | 0.0971 | 0% |

Where a shell is narrow, a measurement sees its thermal σ² and the static variance of its lengths added together. By kind, and split at any gap of over 0.2 Å, these are:

| Pair | Contacts in the primitive cell | Mean length (Å) | Static variance (Å²) | Thermal σ² at 20 K (Å²) | At 300 K | Range of lengths (Å) | Range of σ² at 300 K |
| --- | --- | --- | --- | --- | --- | --- | --- |
| Se–O | 36 | 1.694 | 0.0000 | 0.0016 | 0.0018 | 1.679 to 1.706 | 0.0017 to 0.0019 |
| Sr–O | 32 | 2.661 | 0.0045 | 0.0055 | 0.0151 | 2.569 to 2.818 | 0.0097 to 0.0291 |
| Ba–O | 54 | 2.846 | 0.0103 | 0.0056 | 0.0161 | 2.704 to 3.081 | 0.0099 to 0.0310 |
| Pb–O | 16 | 2.692 | 0.0107 | 0.0066 | 0.0274 | 2.535 to 2.902 | 0.0156 to 0.0492 |

#### Pair distribution

Every pair within 13.5 Å adds a Gaussian of variance σ² at its distance. With ρᵢⱼ(r) the pairs of two elements per Å and per atom, each counted from both of its atoms, ρ the atoms per Å³ and w an element's weight, G(r) = Σ wᵢ·wⱼ·ρᵢⱼ(r)/(⟨w⟩²·r) − 4πr·ρ. Here ρ = 1/16.265. For X-rays w is taken as the atomic number, and for neutrons it is the natural element's scattering length in pymatgen's table. At 300 K, in 1/Å²:

| r (Å) | X-rays | neutrons |
| --- | --- | --- |
| 1.20 | −0.93 | −0.93 |
| 1.30 | −1.00 | −1.00 |
| 1.40 | −1.08 | −1.08 |
| 1.50 | −1.16 | −1.16 |
| 1.60 | −0.90 | −0.52 |
| 1.70 | 2.20 | 6.13 |
| 1.80 | −1.24 | −1.07 |
| 1.90 | −1.47 | −1.47 |
| 2.00 | −1.54 | −1.54 |
| 2.10 | −1.62 | −1.62 |
| 2.20 | −1.69 | −1.68 |
| 2.30 | −1.70 | −1.69 |
| 2.40 | −1.54 | −1.44 |
| 2.50 | −0.95 | −0.21 |
| 2.60 | 0.04 | 2.15 |
| 2.70 | 0.55 | 1.92 |
| 2.80 | 0.35 | 0.83 |
| 2.90 | −0.39 | 0.26 |
| 3.00 | −1.20 | −0.26 |
| 3.10 | −1.70 | −0.70 |
| 3.20 | −1.78 | −0.86 |
| 3.30 | −1.01 | −0.47 |
| 3.40 | 0.84 | 0.40 |
| 3.50 | 2.64 | 0.92 |
| 3.60 | 3.49 | 0.81 |
| 3.70 | 3.66 | 0.66 |
| 3.80 | 2.72 | 0.29 |
| 3.90 | 0.58 | −0.42 |
| 4.00 | −1.25 | −0.82 |
| 4.10 | −1.78 | −0.61 |
| 4.20 | −1.10 | −0.04 |
| 4.30 | 0.68 | 0.65 |
| 4.40 | 2.62 | 1.08 |
| 4.50 | 3.05 | 0.85 |
| 4.60 | 1.98 | 0.34 |
| 4.70 | 0.94 | 0.05 |
| 4.80 | 0.14 | −0.12 |
| 4.90 | −0.74 | −0.33 |
| 5.00 | −1.52 | −0.46 |
| 5.10 | −2.02 | −0.44 |
| 5.20 | −2.29 | −0.44 |
| 5.30 | −2.27 | −0.53 |
| 5.40 | −1.51 | −0.24 |
| 5.50 | 0.10 | 0.59 |
| 5.60 | 1.27 | 1.23 |
| 5.70 | 0.79 | 0.96 |
| 5.80 | −0.57 | 0.17 |
| 5.90 | −1.66 | −0.56 |
| 6.00 | −2.21 | −1.10 |
| 6.10 | −2.11 | −1.24 |
| 6.20 | −1.51 | −0.96 |
| 6.30 | −0.94 | −0.66 |
| 6.40 | −0.35 | −0.52 |
| 6.50 | 0.78 | −0.15 |
| 6.60 | 2.16 | 0.51 |
| 6.70 | 3.02 | 1.09 |
| 6.80 | 2.71 | 1.21 |
| 6.90 | 1.31 | 0.78 |
| 7.00 | 0.08 | 0.18 |
| 7.10 | −0.09 | 0.02 |
| 7.20 | 0.36 | 0.42 |
| 7.30 | 0.50 | 0.71 |
| 7.40 | 0.19 | 0.45 |
| 7.50 | 0.01 | −0.10 |
| 7.60 | 0.34 | −0.43 |
| 7.70 | 1.08 | −0.33 |
| 7.80 | 1.48 | −0.06 |
| 7.90 | 0.87 | 0.00 |
| 8.00 | −0.41 | −0.22 |

#### Kinetic energies and isotopes

An atom's kinetic energy K is half of its share of every mode's energy, and its mean force constant is its mass times its mean square angular frequency. K exceeds the classical 3kT/2 by an amount that, when hot, goes as the force constant over the mass, so among one element's sites the stiffest draws the heavy isotopes most. Modes too soft to count elsewhere are given their classical energy here. For a nominal isotope one unit heavier than the element's mean mass m, whether or not it has one, ln β = (K/kT − 3/2)/(m + 1), to first order in the mass. For the first site below at 300 K that is (54.187/25.852 − 1.5)/(16.00 + 1) = 35.06×10⁻³. Between two phases at equilibrium the difference of their 1000 ln β is the vibrational part of the fractionation, per thousand. In the heaviest elements the nucleus's size matters more.

| Element | Atoms | Nearest neighbour (Å) | K at 20 K (meV) | K at 300 K | K at 600 K | Force constant (N/m) | 1000 ln β at 300 K | At 600 K |
| --- | --- | --- | --- | --- | --- | --- | --- | --- |
| O | 1 | 1.699 | 39.635 | 54.187 | 86.123 | 227 | 35.06 | 9.75 |
| O | 1 | 1.694 | 36.688 | 53.055 | 85.534 | 212 | 32.49 | 9.08 |
| O | 1 | 1.691 | 38.228 | 53.709 | 85.901 | 221 | 33.98 | 9.49 |
| O | 1 | 1.695 | 38.528 | 53.910 | 86.000 | 224 | 34.43 | 9.61 |
| O | 1 | 1.690 | 38.950 | 54.073 | 86.107 | 227 | 34.80 | 9.73 |
| O | 1 | 1.698 | 36.836 | 53.015 | 85.493 | 210 | 32.40 | 9.03 |
| O | 1 | 1.694 | 37.606 | 53.406 | 85.708 | 216 | 33.29 | 9.27 |
| O | 1 | 1.682 | 36.783 | 53.419 | 85.792 | 219 | 33.32 | 9.37 |
| O | 1 | 1.700 | 38.002 | 53.449 | 85.717 | 216 | 33.38 | 9.28 |
| O | 1 | 1.695 | 39.399 | 54.097 | 86.086 | 226 | 34.86 | 9.71 |
| O | 1 | 1.691 | 38.964 | 54.072 | 86.105 | 227 | 34.80 | 9.73 |
| O | 1 | 1.698 | 36.855 | 53.014 | 85.490 | 210 | 32.39 | 9.03 |
| O | 1 | 1.691 | 39.287 | 54.260 | 86.208 | 230 | 35.23 | 9.84 |
| O | 1 | 1.681 | 37.758 | 53.891 | 86.063 | 226 | 34.39 | 9.68 |
| O | 1 | 1.693 | 38.244 | 53.669 | 85.868 | 220 | 33.89 | 9.46 |
| O | 1 | 1.694 | 39.577 | 54.370 | 86.261 | 231 | 35.48 | 9.90 |
| O | 1 | 1.695 | 38.819 | 53.910 | 85.994 | 224 | 34.43 | 9.60 |
| O | 1 | 1.684 | 37.459 | 53.638 | 85.902 | 222 | 33.81 | 9.50 |
| O | 1 | 1.689 | 39.284 | 54.306 | 86.243 | 231 | 35.33 | 9.88 |
| O | 1 | 1.680 | 36.192 | 53.265 | 85.715 | 217 | 32.97 | 9.28 |
| O | 1 | 1.702 | 38.489 | 53.540 | 85.741 | 216 | 33.59 | 9.31 |
| O | 1 | 1.703 | 38.755 | 53.547 | 85.730 | 216 | 33.61 | 9.30 |
| O | 1 | 1.706 | 36.584 | 52.566 | 85.191 | 202 | 31.38 | 8.69 |
| O | 1 | 1.679 | 37.442 | 53.697 | 85.953 | 224 | 33.95 | 9.55 |
| O | 1 | 1.702 | 39.287 | 53.976 | 85.991 | 223 | 34.58 | 9.60 |
| O | 1 | 1.697 | 36.717 | 53.006 | 85.497 | 211 | 32.38 | 9.04 |
| O | 1 | 1.691 | 37.612 | 53.366 | 85.698 | 216 | 33.20 | 9.26 |
| O | 1 | 1.698 | 38.424 | 53.743 | 85.893 | 221 | 34.05 | 9.49 |
| O | 1 | 1.694 | 39.033 | 54.035 | 86.064 | 226 | 34.72 | 9.68 |
| O | 1 | 1.685 | 35.757 | 52.983 | 85.536 | 212 | 32.32 | 9.08 |
| O | 1 | 1.698 | 38.466 | 53.616 | 85.803 | 218 | 33.76 | 9.38 |
| O | 1 | 1.697 | 36.513 | 52.919 | 85.448 | 209 | 32.18 | 8.98 |
| O | 1 | 1.694 | 39.128 | 54.137 | 86.131 | 227 | 34.95 | 9.76 |
| O | 1 | 1.697 | 39.133 | 53.926 | 85.980 | 223 | 34.47 | 9.58 |
| O | 1 | 1.691 | 38.124 | 53.580 | 85.810 | 219 | 33.68 | 9.39 |
| O | 1 | 1.700 | 36.569 | 52.874 | 85.407 | 208 | 32.08 | 8.93 |
| Se | 1 | 1.681 | 24.566 | 47.286 | 82.312 | 623 | 4.12 | 1.15 |
| Se | 1 | 1.679 | 24.208 | 47.065 | 82.174 | 604 | 4.01 | 1.12 |
| Se | 1 | 1.694 | 24.160 | 46.992 | 82.124 | 597 | 3.97 | 1.10 |
| Se | 1 | 1.691 | 24.375 | 47.145 | 82.221 | 610 | 4.05 | 1.13 |
| Se | 1 | 1.682 | 24.380 | 47.177 | 82.244 | 614 | 4.06 | 1.13 |
| Se | 1 | 1.684 | 24.538 | 47.263 | 82.298 | 621 | 4.10 | 1.15 |
| Se | 1 | 1.689 | 24.213 | 47.044 | 82.159 | 602 | 4.00 | 1.11 |
| Se | 1 | 1.690 | 24.235 | 47.034 | 82.150 | 600 | 3.99 | 1.11 |
| Se | 1 | 1.680 | 24.192 | 47.155 | 82.232 | 612 | 4.05 | 1.13 |
| Se | 1 | 1.685 | 24.210 | 47.072 | 82.180 | 605 | 4.01 | 1.12 |
| Se | 1 | 1.691 | 24.454 | 47.181 | 82.243 | 613 | 4.06 | 1.13 |
| Se | 1 | 1.691 | 24.097 | 47.046 | 82.161 | 602 | 4.00 | 1.11 |
| Sr | 1 | 2.576 | 11.591 | 40.091 | 78.220 | 93 | 0.57 | 0.14 |
| Sr | 1 | 2.580 | 11.648 | 40.102 | 78.226 | 93 | 0.58 | 0.15 |
| Sr | 1 | 2.569 | 11.702 | 40.117 | 78.234 | 95 | 0.58 | 0.15 |
| Sr | 1 | 2.576 | 11.617 | 40.090 | 78.220 | 93 | 0.57 | 0.14 |
| Ba | 1 | 2.723 | 9.338 | 39.646 | 77.994 | 96 | 0.24 | 0.06 |
| Ba | 1 | 2.718 | 9.427 | 39.655 | 77.999 | 97 | 0.25 | 0.06 |
| Ba | 1 | 2.708 | 9.303 | 39.638 | 77.990 | 95 | 0.24 | 0.06 |
| Ba | 1 | 2.704 | 9.344 | 39.643 | 77.993 | 95 | 0.24 | 0.06 |
| Ba | 1 | 2.727 | 9.353 | 39.650 | 77.996 | 96 | 0.24 | 0.06 |
| Ba | 1 | 2.718 | 9.456 | 39.664 | 78.003 | 98 | 0.25 | 0.06 |
| Pb | 1 | 2.604 | 6.309 | 39.203 | 77.772 | 71 | 0.08 | 0.02 |
| Pb | 1 | 2.535 | 6.296 | 39.205 | 77.773 | 72 | 0.08 | 0.02 |

### Limits

As a test, six supercells were drawn from the harmonic phonons' own distribution of displacements, with zero-point motion. This is the rms force that the harmonic constants miss in them, as a share of the whole, at the first of 100, 300 and 600 K where it passes 40%. A large share need not shift an element's mean frequency much.

| T (K) | All atoms of ordering F3-89 | O | Se | Sr | Pb | Ba |
| --- | --- | --- | --- | --- | --- | --- |
| 300 | 26% | 28% | 23% | 34% | 49% | 29% |
| 600 | 40% | 43% | 33% | 48% | 76% | 42% |

| T (K) | All atoms of ordering F3-376 | O | Se | Sr | Pb | Ba |
| --- | --- | --- | --- | --- | --- | --- |
| 300 | 29% | 30% | 26% | 38% | 44% | 29% |
| 600 | 44% | 47% | 33% | 56% | 82% | 39% |

| T (K) | All atoms of ordering F3-1 | O | Se | Sr | Ba | Pb |
| --- | --- | --- | --- | --- | --- | --- |
| 300 | 26% | 28% | 23% | 36% | 31% | 46% |

The motion is harmonic, so the peaks are symmetric. These values have no error bar of their own. With the force constants interpolated between the supercell's own wave vectors, ordering F3-89 has imaginary modes down to 0.22i THz, which are left out of any sum that meets them. At q = (−1/19, −2/19, −2/19) in the conventional cell's reciprocal axes, interpolation gives 0.22i THz, and a supercell that holds that wave vector gives 0.32 THz. So that mode is an artefact of the interpolation. With the force constants interpolated between the supercell's own wave vectors, ordering F3-376 has imaginary modes down to 0.15i THz, which are left out of any sum that meets them. At q = (1/2, 0, 1/2) in the conventional cell's reciprocal axes, interpolation gives 0.15i THz, and a supercell that holds that wave vector gives 0.53 THz. So that mode is an artefact of the interpolation. With the force constants interpolated between the supercell's own wave vectors, ordering F3-1 has imaginary modes down to 0.22i THz, which are left out of any sum that meets them. At q = (1/2, 0, 1/2) in the conventional cell's reciprocal axes, interpolation gives 0.22i THz, and a supercell that holds that wave vector gives 0.59 THz. So that mode is an artefact of the interpolation. In ordering F3-89 40% of the rms force at 600 K isn't harmonic, so its values at that temperature and above are rough. For Pb in ordering F3-89 49% of the rms force isn't harmonic at 300 K, so that element's motion is rough from there. In ordering F3-376 44% of the rms force at 600 K isn't harmonic, so its values at that temperature and above are rough. For Pb in ordering F3-376 44% of the rms force isn't harmonic at 300 K, so that element's motion is rough from there. For Pb in ordering F3-1 46% of the rms force isn't harmonic at 300 K, so that element's motion is rough from there. No separate long-range electric term is added to the phonons, so the splitting of longitudinal from transverse optical modes is missing at Γ and rough near it.

## Optical properties of Ba3Sr2PbSe6O18 in polymorph F3

Values are weighted means over 3 orderings of this polymorph, ordering F3-89 (P1) (57%), ordering F3-376 (P1) (21%) and ordering F3-1 (P1) (18%), which together stand for 96% of its weight at 300 K. Each one's share includes the orderings that it stands for, which have no DFT of their own.

### Ordering F3-89 (P1)

#### Set-up

The cell has 60 atoms, and these vectors in Å, which fix the axes x, y and z and all fractional coordinates: a₁ = (8.8455, 0.0713, -0.0275); a₂ = (-1.2003, 10.5715, 0.1129); a₃ = (-0.5627, -2.8771, 10.4723). The ground state is that of r²SCAN+rVV10 in VASP, at 600 eV on a 2×2×2 mesh, with 420 valence electrons.

```
       N       E                     dE             d eps       ncg     rms          rms(c)
DAV:   1    -0.847570410734E+03   -0.84757E+03   -0.10769E+01  6176   0.162E+01    0.163E+01
DAV:   2    -0.847591842366E+03   -0.21432E-01   -0.96992E-01  7208   0.387E+00    0.965E+00
DAV:   3    -0.847596307983E+03   -0.44656E-02   -0.44784E-01  7480   0.270E+00    0.191E+00
DAV:   4    -0.847573115861E+03    0.23192E-01   -0.95904E-02  7392   0.133E+00    0.632E-01
DAV:   5    -0.847572434579E+03    0.68128E-03   -0.43716E-02  7992   0.763E-01    0.267E-01
DAV:   6    -0.847572192642E+03    0.24194E-03   -0.27772E-03  7448   0.306E-01    0.161E-01
DAV:   7    -0.847572337961E+03   -0.14532E-03   -0.15755E-03  7648   0.148E-01    0.836E-02
DAV:   8    -0.847572275825E+03    0.62135E-04   -0.19208E-04  5816   0.990E-02    0.259E-02
DAV:   9    -0.847572287992E+03   -0.12167E-04   -0.14491E-04  5696   0.387E-02
   1 F= -.84757229E+03 E0= -.84757229E+03  d E =-.161821E-54
```

Its density was then held while many empty bands were found on other meshes. ε₂ is the sum of the squared dipoles of all the vertical transitions at each energy, integrated by tetrahedra, and ε₁ follows from it by the Kramers–Kronig relation. This treats electrons and holes as independent, so it has no excitons, no local fields and no transitions that need a phonon. These are the optical run's main settings.

```
ENCUT = 600
NBANDS = 486
ISMEAR = -5
SIGMA = 0.03
METAGGA = R2SCAN
LUSE_VDW = True
BPARAM = 11.95
CPARAM = 0.0093
ICHARG = 11
LOPTICS = True
OMEGAMAX = 120
NEDOS = 12001
CSHIFT = 1e-06
```

#### Convergence

On the 2×2×2 mesh VASP's real part begins with the static tensor:

```
  frequency dependent      REAL DIELECTRIC FUNCTION (independent particle, no local field effects) density-density
     E(ev)        X           Y           Z          XY          YZ          ZX
    0.000000    3.609823    3.734397    3.629534   -0.024769    0.003659   -0.138463
```

On the 3×2×2 mesh VASP's real part begins with the static tensor:

```
  frequency dependent      REAL DIELECTRIC FUNCTION (independent particle, no local field effects) density-density
     E(ev)        X           Y           Z          XY          YZ          ZX
    0.000000    3.616643    3.740616    3.636275   -0.025410    0.003317   -0.138800
```

| Mesh | Distinct points | Bands | Complete to (eV) | Least direct gap (eV) | ε₁(0) along x | Along y | Along z | Mean |
| --- | --- | --- | --- | --- | --- | --- | --- | --- |
| 2×2×2 | 8 | 496 | 21.88 | 3.984 | 3.610 | 3.734 | 3.630 | 3.658 |
| 3×2×2 | 8 | 496 | 21.92 | 3.984 | 3.617 | 3.741 | 3.636 | 3.665 |

A run is complete up to its top band's lowest level, measured from the valence top. VASP rounds the number of bands up to suit its processors, so two meshes can have unlike numbers. The finer mesh is the one used from here on. As a check, the static limit was also summed directly from the dipoles at the mesh's points, as ε = 1 + (8π e²/V) Σ w r²/ΔE, where r² is the squared dipole as a mean over x, y and z, with e² = 14.400 eV Å, V = 982.78 Å³ and w each point's weight with its spins. That gives 3.658, against 3.665 from VASP. Up to 19 eV, where both runs are complete, this sum is 3.412 on the coarser mesh and 3.412 on the finer. The table shows how this sum and the oscillator strengths build up with the transitions' energy.

| Up to (eV) | ε₁(0) so far | Electrons' worth of strength |
| --- | --- | --- |
| 4 | 1.000 | 0.00 |
| 5 | 1.102 | 1.60 |
| 6 | 1.455 | 9.29 |
| 7 | 1.777 | 18.98 |
| 8 | 2.023 | 28.75 |
| 9 | 2.240 | 40.03 |
| 10 | 2.542 | 59.42 |
| 11 | 2.754 | 76.02 |
| 12 | 2.905 | 90.13 |
| 14 | 3.099 | 113.13 |
| 16 | 3.222 | 132.92 |
| 18 | 3.347 | 158.69 |
| 20 | 3.480 | 192.93 |
| 22 | 3.557 | 216.97 |
| 24 | 3.606 | 235.39 |
| 26 | 3.635 | 248.23 |
| 28 | 3.644 | 252.61 |
| 30 | 3.648 | 255.45 |
| all | 3.658 | 263.19 |

A complete set of bands would give about the cell's 420 electrons, so 157 are missing, all in transitions above 21.92 eV. One electron's strength at the energy ΔE adds (4π e² ħ²/mV)/ΔE² = 1.40 eV²/ΔE² to the static permittivity. So the permittivity here is too low, by at most 157 × 1.40/21.92² = 0.46, and by less as far as those transitions lie higher.

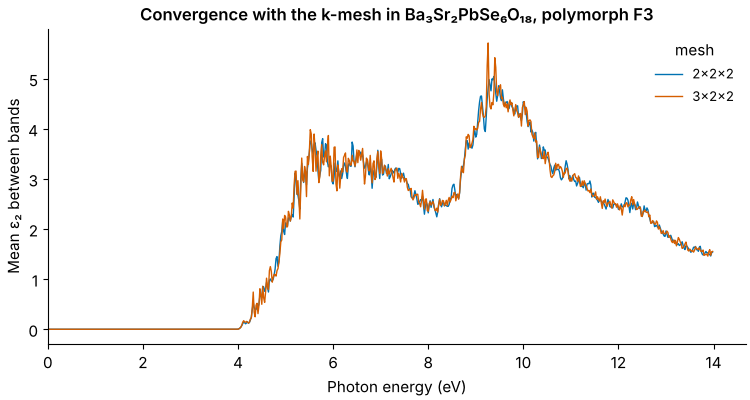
Ordering F3-89 (P1). The mean ε₂ of transitions between bands on each k-mesh, as calculated, with no shift and no further smoothing.

#### The gap

The band edges were sought on the finer mesh and in a further run at the held density, at Γ and at the band edges' own points. These are VASP's levels in eV round the gap, where the edges and the least direct gap lie.

```
 k-point     2 :       0.0000    0.0000    0.0000
  band No.  band energies     occupation
    209       2.4855      2.00000
    210       2.5747      2.00000
    211       6.6327      0.00000
    212       6.8944      0.00000
 k-point     1 :       0.0000    0.0000    0.5000
  band No.  band energies     occupation
    209       2.4948      2.00000
    210       2.5650      2.00000
    211       6.5488      0.00000
    212       6.8110      0.00000
```

So r²SCAN+rVV10 has the valence top at Γ and the conduction bottom at (0, 0, 0.5), and its gap is 6.5488 − 2.5747 = 3.974 eV. The least direct gap is 3.984 eV, at (0, 0, 0.5).

A semilocal functional tends to make gaps too narrow, so the levels were calculated again in the hybrid HSE06. A gap needs fewer k-points than a spectrum does. It was run at 500 eV on a 2×2×2 mesh, with the band edges' own points added at no weight where the mesh lacks them. r²SCAN was run first with the same settings and no rVV10, to give the starting orbitals and a gap to compare with.

```
 k-point     1 :       0.0000    0.0000    0.0000
  band No.  band energies     occupation
    209       2.5009      2.00000
    210       2.5912      2.00000
    211       6.6800      0.00000
    212       6.9427      0.00000
 k-point     5 :       0.0000    0.0000    0.5000
  band No.  band energies     occupation
    209       2.5101      2.00000
    210       2.5817      2.00000
    211       6.5978      0.00000
    212       6.8586      0.00000
```

Its gap is 6.5978 − 2.5912 = 4.007 eV, and its least direct gap among these few points 4.016 eV. The hybrid then took these settings and cycles.

```
ENCUT = 500
NBANDS = 240
GGA = PE
LHFCALC = True
HFSCREEN = 0.20787
PRECFOCK = Fast
```

```
       N       E                     dE             d eps       ncg     rms          rms(c)
DAV:   1    -0.471438084262E+03   -0.47144E+03   -0.13418E+01  5504   0.173E+01    0.555E+00
DAV:   2    -0.471502289302E+03   -0.64205E-01   -0.87511E-01  6680   0.464E+00    0.761E+00
DAV:   3    -0.471464626952E+03    0.37662E-01   -0.14268E-01  6864   0.204E+00    0.723E+00
DAV:   4    -0.471445833063E+03    0.18794E-01   -0.33063E-02  5144   0.111E+00    0.581E+00
DAV:   5    -0.471438364144E+03    0.74689E-02   -0.12604E-02  4256   0.612E-01    0.453E+00
DAV:   6    -0.471435677921E+03    0.26862E-02   -0.61284E-03  3768   0.386E-01    0.354E+00
DAV:   7    -0.471434651601E+03    0.10263E-02   -0.22384E-03  2808   0.263E-01    0.270E+00
DAV:   8    -0.471434246203E+03    0.40540E-03   -0.12692E-03  2584   0.224E-01
   1 F= -.47143425E+03 E0= -.47143425E+03  d E =-.667566-140
```

These are its levels at every point that was run.

```
 k-point     1 :       0.0000    0.0000    0.0000
  band No.  band energies     occupation
    209       1.9195      2.00000
    210       2.0203      2.00000
    211       7.0007      0.00000
    212       7.2633      0.00000
 k-point     2 :       0.5000    0.0000    0.0000
  band No.  band energies     occupation
    209       1.9357      2.00000
    210       2.0117      2.00000
    211       7.0796      0.00000
    212       7.2253      0.00000
 k-point     3 :       0.0000    0.5000    0.0000
  band No.  band energies     occupation
    209       1.9194      2.00000
    210       2.0111      2.00000
    211       7.0784      0.00000
    212       7.2584      0.00000
 k-point     4 :       0.5000    0.5000    0.0000
  band No.  band energies     occupation
    209       1.9219      2.00000
    210       1.9914      2.00000
    211       7.2422      0.00000
    212       7.3137      0.00000
 k-point     5 :       0.0000    0.0000    0.5000
  band No.  band energies     occupation
    209       1.9317      2.00000
    210       2.0086      2.00000
    211       6.9123      0.00000
    212       7.1903      0.00000
 k-point     6 :       0.5000    0.0000    0.5000
  band No.  band energies     occupation
    209       1.9256      2.00000
    210       2.0024      2.00000
    211       7.0221      0.00000
    212       7.3332      0.00000
 k-point     7 :       0.0000    0.5000    0.5000
  band No.  band energies     occupation
    209       1.9108      2.00000
    210       2.0115      2.00000
    211       7.0417      0.00000
    212       7.2719      0.00000
 k-point     8 :       0.5000    0.5000    0.5000
  band No.  band energies     occupation
    209       1.9093      2.00000
    210       1.9734      2.00000
    211       7.0698      0.00000
    212       7.2238      0.00000
```

The valence top lies at Γ and the conduction bottom at (0, 0, 0.5), so the gap is 6.9123 − 2.0203 = 4.892 eV. Among these points the least direct gap is 4.904 eV, at (0, 0, 0.5). At the same settings the hybrid thus changes the gap by +0.885 eV. Those settings, with no rVV10, a lower cutoff and fewer points, take the gap from r²SCAN+rVV10's 3.974 to 4.007 eV, which no error bar here covers. Against the gap of the spectrum's own bands, HSE06's lies 4.8920 − 3.9741 = 0.9179 eV higher. Moving all their empty levels up by that puts their least direct gap at 3.984 + 0.918 = 4.90 eV.

For an error bar both were run again on a 1×1×1 mesh. First r²SCAN, then HSE06:

```
 k-point     1 :       0.0000    0.0000    0.0000
  band No.  band energies     occupation
    209       2.5029      2.00000
    210       2.5916      2.00000
    211       6.6805      0.00000
    212       6.9420      0.00000
 k-point     2 :       0.0000    0.0000    0.5000
  band No.  band energies     occupation
    209       2.5118      2.00000
    210       2.5825      2.00000
    211       6.5980      0.00000
    212       6.8591      0.00000
```

```
 k-point     1 :       0.0000    0.0000    0.0000
  band No.  band energies     occupation
    209       1.9103      2.00000
    210       2.0116      2.00000
    211       7.0096      0.00000
    212       7.2720      0.00000
 k-point     2 :       0.0000    0.0000    0.5000
  band No.  band energies     occupation
    209       1.9167      2.00000
    210       1.9947      2.00000
    211       6.9185      0.00000
    212       7.1966      0.00000
```

Here the gaps are 6.5980 − 2.5916 = 4.006 eV and 6.9185 − 2.0116 = 4.907 eV, so the hybrid's change is +0.901 eV. HSE06's gaps on the two meshes differ by |4.8920 − 4.9069| = 0.0149 eV.

Heavy atoms' orbitals make up part of the band edges, so r²SCAN was also run with spinors and spin–orbit coupling, self-consistently on a 2×1×1 mesh with the band edges' own points added. These are the edges without the coupling, and then with it, where each level holds one electron.

```
 k-point     1 :       0.0000    0.0000    0.0000
  band No.  band energies     occupation
    209       2.5003      2.00000
    210       2.5917      2.00000
    211       6.6797      0.00000
    212       6.9419      0.00000
 k-point     3 :       0.0000    0.0000    0.5000
  band No.  band energies     occupation
    209       2.5092      2.00000
    210       2.5822      2.00000
    211       6.5972      0.00000
    212       6.8586      0.00000
```

```
 k-point     1 :       0.0000    0.0000    0.0000
  band No.  band energies     occupation
    417       2.5035      1.00000
    418       2.5035      1.00000
    419       2.5925      1.00000
    420       2.5925      1.00000
    421       6.6026      0.00000
    422       6.6026      0.00000
    423       6.7096      0.00000
    424       6.7096      0.00000
 k-point     3 :       0.0000    0.0000    0.5000
  band No.  band energies     occupation
    417       2.5120      1.00000
    418       2.5120      1.00000
    419       2.5830      1.00000
    420       2.5830      1.00000
    421       6.4808      0.00000
    422       6.4808      0.00000
    423       6.8183      0.00000
    424       6.8183      0.00000
```

The gap goes from 6.5972 − 2.5917 = 4.005 eV to 6.4808 − 2.5925 = 3.888 eV, a change of -0.117 eV. Added to HSE06's gap, that gives 4.77 eV. The spectrum below leaves the coupling out.

#### Which transitions are allowed

A transition's oscillator strength along an axis is f = ΔE |r|² / (ħ²/2m), with r the dipole between its two states, read from VASP's file WAVEDER. It is added up over degenerate levels, for one spin. ħ²/2m is 3.810 eV Å². Here and below, physical constants are CODATA's. V1 is the highest filled band and C1 the lowest empty one. Here a transition counts as allowed if f reaches 0.05 along some axis, as forbidden if it stays under 0.001, and as weak in between. These are the lowest at the points of the further run, among those from at most the 11 highest filled bands to at most the 7 lowest empty ones, with r²SCAN+rVV10's own energies.

At (0, 0, 0.5):

| ΔE (eV) | From | To | r² along x, y, z (Å²) | f along x | f along y | f along z | Kind |
| --- | --- | --- | --- | --- | --- | --- | --- |
| 3.984 | V1 (O p 71% and Se p 12%) | C1 (O p 38%, Se p 27% and Se d 14%) | 0.0044, 0.0010, 0.0003 | 0.0046 | 0.0010 | 0.0003 | weak |
| 4.054 | V2 (O p 73% and Pb s 13%) | C1 (O p 38%, Se p 27% and Se d 14%) | 0.0008, 0.0014, 0.0027 | 0.0008 | 0.0015 | 0.0028 | weak |
| 4.143 | V3 (O p 76% and Se p 14%) | C1 (O p 38%, Se p 27% and Se d 14%) | 0.0524, 0.0001, 0.0037 | 0.0569 | 0.0002 | 0.0040 | allowed |
| 4.197 | V4 (O p 75% and Se p 14%) | C1 (O p 38%, Se p 27% and Se d 14%) | 0.0004, 0.0027, 0.0220 | 0.0004 | 0.0030 | 0.0242 | weak |
| 4.246 | V1 (O p 71% and Se p 12%) | C2 (O p 41%, Se p 29% and Se d 16%) | 0.0263, 0.0128, 0.0783 | 0.0293 | 0.0142 | 0.0873 | allowed |
| 4.251 | V5 (O p 75% and Se p 14%) | C1 (O p 38%, Se p 27% and Se d 14%) | 0.0267, 0.0169, 0.0932 | 0.0298 | 0.0189 | 0.1039 | allowed |
| 4.316 | V2 (O p 73% and Pb s 13%) | C2 (O p 41%, Se p 29% and Se d 16%) | 0.0302, 0.0074, 0.0126 | 0.0342 | 0.0084 | 0.0143 | weak |
| 4.327 | V6 (O p 76% and Se p 14%) | C1 (O p 38%, Se p 27% and Se d 14%) | 0.0508, 0.0144, 0.0247 | 0.0577 | 0.0164 | 0.0280 | allowed |
| 4.343 | V7 (O p 76% and Se p 14%) | C1 (O p 38%, Se p 27% and Se d 14%) | 0.0336, 0.0146, 0.0076 | 0.0382 | 0.0166 | 0.0086 | weak |
| 4.389 | V8 (O p 77% and Se p 13%) | C1 (O p 38%, Se p 27% and Se d 14%) | 0.0011, 0.0000, 0.0096 | 0.0013 | 0.0000 | 0.0110 | weak |
| 4.405 | V3 (O p 76% and Se p 14%) | C2 (O p 41%, Se p 29% and Se d 16%) | 0.0138, 0.0048, 0.0019 | 0.0159 | 0.0056 | 0.0022 | weak |
| 4.433 | V9 (O p 80%) | C1 (O p 38%, Se p 27% and Se d 14%) | 0.0185, 0.0000, 0.0000 | 0.0215 | 0.0000 | 0.0000 | weak |

At Γ:

| ΔE (eV) | From | To | r² along x, y, z (Å²) | f along x | f along y | f along z | Kind |
| --- | --- | --- | --- | --- | --- | --- | --- |
| 4.058 | V1 (O p 71% and Se p 12%) | C1 (O p 44%, Se p 26% and Se d 16%) | 0.0190, 0.0054, 0.0404 | 0.0202 | 0.0058 | 0.0430 | weak |
| 4.147 | V2 (O p 73% and Pb s 13%) | C1 (O p 44%, Se p 26% and Se d 16%) | 0.0036, 0.0104, 0.0132 | 0.0039 | 0.0114 | 0.0143 | weak |
| 4.204 | V3 (O p 76% and Se p 14%) | C1 (O p 44%, Se p 26% and Se d 16%) | 0.0004, 0.0002, 0.0023 | 0.0004 | 0.0002 | 0.0026 | weak |
| 4.279 | V4 (O p 76% and Se p 14%) | C1 (O p 44%, Se p 26% and Se d 16%) | 0.0126, 0.0414, 0.0054 | 0.0142 | 0.0465 | 0.0061 | weak |
| 4.320 | V1 (O p 71% and Se p 12%) | C2 (O p 34%, Se p 27%, Pb p 13% and Se d 11%) | 0.0050, 0.0110, 0.0005 | 0.0057 | 0.0124 | 0.0006 | weak |
| 4.363 | V5 (O p 76% and Se p 12%) | C1 (O p 44%, Se p 26% and Se d 16%) | 0.0011, 0.0009, 0.0000 | 0.0012 | 0.0010 | 0.0000 | weak |
| 4.387 | V6 (O p 75% and Se p 14%) | C1 (O p 44%, Se p 26% and Se d 16%) | 0.0042, 0.0002, 0.0043 | 0.0049 | 0.0002 | 0.0050 | weak |
| 4.409 | V2 (O p 73% and Pb s 13%) | C2 (O p 34%, Se p 27%, Pb p 13% and Se d 11%) | 0.0000, 0.0001, 0.0000 | 0.0000 | 0.0001 | 0.0000 | forbidden |
| 4.442 | V7 (O p 75% and Se p 15%) | C1 (O p 44%, Se p 26% and Se d 16%) | 0.0453, 0.0101, 0.0271 | 0.0528 | 0.0118 | 0.0316 | allowed |
| 4.455 | V1 (O p 71% and Se p 12%) | C3 (O p 39%, Se p 28% and Se d 13%) | 0.0019, 0.0075, 0.0061 | 0.0022 | 0.0088 | 0.0072 | weak |
| 4.466 | V3 (O p 76% and Se p 14%) | C2 (O p 34%, Se p 27%, Pb p 13% and Se d 11%) | 0.0997, 0.0007, 0.0000 | 0.1168 | 0.0008 | 0.0000 | allowed |
| 4.499 | V8 (O p 79% and Se p 11%) | C1 (O p 44%, Se p 26% and Se d 16%) | 0.0040, 0.0002, 0.0037 | 0.0047 | 0.0003 | 0.0043 | weak |

The lowest transition, at (0, 0, 0.5), goes from O p 71% and Se p 12% to O p 38%, Se p 27% and Se d 14%. It is weak, with f = 0.005 along x. The lowest allowed one at the points listed lies 0.159 eV higher, at (0, 0, 0.5).

#### The spectrum

These are rows of VASP's imaginary part, every 0.1 eV and then every 0.5, on the 3×2×2 mesh, from just under the gap, before any shift.

```
  frequency dependent IMAGINARY DIELECTRIC FUNCTION (independent particle, no local field effects) density-density
     E(ev)      X         Y         Z        XY        YZ        ZX
    3.700000    0.000000    0.000000    0.000000    0.000000    0.000000    0.000000
    3.800000    0.000000    0.000000    0.000000    0.000000    0.000000    0.000000
    3.900000    0.000000    0.000000    0.000000    0.000000    0.000000    0.000000
    4.000000    0.002170    0.000689    0.002487   -0.000908    0.000819   -0.001908
    4.100000    0.174997    0.062270    0.197176   -0.075779    0.070453   -0.145649
    4.200000    0.156173    0.105187    0.152620   -0.056316    0.061949   -0.076023
    4.300000    0.351945    0.362899    0.505727   -0.271844    0.243340   -0.222014
    4.400000    0.623486    0.303600    0.740607   -0.337361    0.383218   -0.496214
    4.500000    0.600030    0.306695    0.546849   -0.280387    0.281911   -0.329259
    4.600000    1.131957    0.836049    1.186724   -0.306221    0.282471   -0.384264
    4.700000    1.367835    1.141318    1.116750   -0.102670    0.078261   -0.268108
    4.800000    1.051609    1.109373    0.983474   -0.051438   -0.056365   -0.107688
    4.900000    1.772618    1.858266    1.671080    0.171236    0.040950   -0.590157
    5.000000    1.735750    2.757808    2.138036   -0.256778   -0.279111   -0.002325
    5.100000    1.933188    2.662744    1.949175    0.092919   -0.316935    0.023658
    5.200000    2.627708    3.474264    2.757415    0.391484   -0.431194   -0.270453
    5.300000    2.078595    2.585602    1.764507    0.275250   -0.169369    0.131326
    5.400000    3.251650    3.454336    3.075850    0.523624   -0.445248    0.280860
    5.500000    2.934324    3.910602    3.326754    0.812787   -0.417509    0.704090
    5.600000    3.860024    4.281738    4.159809    0.215898   -0.491827    0.874444
    5.700000    2.275796    3.218099    2.962374    0.198815   -0.593458    0.097650
    5.800000    2.598239    4.334367    3.083118    0.546344   -0.685348   -0.090471
    5.900000    3.239619    6.532147    3.076382    0.831508   -1.215222   -0.212898
    6.000000    2.753073    3.218195    2.701708    0.054854   -0.174562   -0.096049
    6.100000    2.865985    3.892272    3.181307    0.542426   -0.234025   -0.206642
    6.200000    3.072302    3.143140    3.058139    0.229425   -0.004702   -0.621562
    6.300000    3.130072    4.017917    2.625132    0.324378   -0.325515   -0.052290
    6.400000    3.205018    4.032592    3.526765    0.476508    0.114409   -0.364296
    6.500000    3.442568    4.038106    3.265595   -0.323445    0.364680   -0.551437
    6.600000    3.659146    3.322249    3.450703   -0.111780    0.300967   -0.379623
    6.700000    3.036268    4.036267    3.155748   -0.250597   -0.076593   -0.535810
    6.800000    2.999217    3.106852    3.220375   -0.339212    0.320315   -0.764761
    6.900000    2.924064    2.846139    3.281231   -0.366992    0.371901   -1.229085
    7.000000    3.576033    3.637225    3.682403   -0.174525    0.289456   -0.856368
    7.100000    2.969429    3.323553    3.179140   -0.216040    0.020549   -1.080151
    7.200000    2.871305    3.337874    3.307934   -0.152720   -0.170775   -0.517476
    7.300000    2.991489    3.377403    3.231608   -0.068157    0.019037   -0.585035
    7.400000    2.980368    3.089596    3.151239   -0.004243   -0.072166   -0.341287
    7.500000    2.666241    3.187995    2.948190   -0.153285    0.078173   -0.573611
    7.600000    2.502856    3.045174    2.710725   -0.031354   -0.050865   -0.545787
    7.700000    2.412478    2.953634    2.571185    0.127262   -0.192478   -0.364242
    7.800000    2.348861    2.838005    2.336057   -0.111364    0.097577   -0.438271
    7.900000    2.583325    2.551886    2.499175    0.059276   -0.019124   -0.343029
    8.000000    2.168179    2.469650    2.340268   -0.163850    0.209924   -0.517233
    8.100000    2.538571    2.768034    2.327339   -0.233449    0.052909   -0.221915
    8.200000    2.206306    2.322684    2.350811   -0.168767    0.087714   -0.480029
    8.300000    2.481433    2.770258    2.504052   -0.347783    0.148789   -0.525154
    8.400000    2.367276    2.483578    2.516290   -0.442327    0.279799   -0.486265
    8.500000    2.550241    2.865915    2.696287   -0.368686    0.247533   -0.488069
    8.600000    2.458747    2.926227    2.342822   -0.201959    0.374786   -0.423584
    8.700000    3.262191    3.149397    3.147900   -0.262699    0.356006   -0.865766
    8.800000    4.316642    3.585182    4.226901   -0.728275    0.790195   -0.923794
    8.900000    3.785478    3.271628    3.705150   -0.395589    0.539779   -0.536773
    9.000000    4.347628    3.587581    4.176829   -0.676821    0.503670   -0.665550
    9.100000    4.707298    3.676353    4.508630   -0.352250    0.576949   -0.610638
    9.200000    4.481047    3.943069    4.518151   -0.463623    0.498546   -0.289767
    9.300000    4.876338    4.051651    4.347032   -0.231008    0.030518   -0.002352
    9.400000    5.780102    5.514359    5.600202   -0.060481    0.013448    0.308629
    9.500000    4.977447    4.247940    5.062144   -0.101644    0.281123    0.669869
    9.600000    4.474100    4.294807    4.549856   -0.014627   -0.067894    0.511703
    9.700000    4.383590    4.540190    4.788507    0.070192   -0.117058    0.175470
    9.800000    4.193529    3.983999    4.357624   -0.138329    0.245096    0.295532
    9.900000    4.236620    3.910832    4.352667   -0.035783   -0.112124   -0.046903
   10.000000    4.770298    4.026492    4.566638   -0.172526    0.080579    0.206984
   10.100000    4.221286    3.941645    3.910616   -0.062447    0.211583   -0.048975
   10.200000    4.035900    3.791421    3.924264    0.111613   -0.085724    0.141919
   10.300000    3.254126    3.240073    3.570168    0.022261   -0.224430   -0.035314
   10.400000    3.557745    3.403791    3.168391   -0.052984    0.030724   -0.043164
   10.500000    3.445558    3.599437    3.565885    0.076236   -0.048925   -0.466800
   10.600000    3.110625    2.958386    3.016387   -0.202249    0.165799   -0.274234
   10.700000    3.235904    3.032059    3.364353   -0.091144    0.160242   -0.265939
   10.800000    3.008665    3.485573    3.189229   -0.117482    0.158416   -0.203917
   10.900000    2.945807    3.474097    3.214865    0.042011   -0.046108   -0.269995
   11.000000    2.891837    3.323594    2.863483   -0.023197    0.075545   -0.100272
   11.100000    2.926385    3.205661    2.816795    0.026527   -0.029259   -0.173329
   11.200000    2.846257    2.815833    2.796505   -0.023925    0.025375   -0.028985
   11.300000    3.012705    2.920089    2.795835   -0.122315   -0.182044    0.101532
   11.400000    2.783613    2.830497    2.517712    0.083918   -0.066476   -0.001667
   11.500000    2.712354    2.660483    2.593186    0.168834   -0.194581    0.135267
   11.600000    2.451372    2.677258    2.496792    0.076351   -0.267394    0.231278
   11.700000    2.419046    2.437149    2.572823    0.037430   -0.256615    0.408230
   11.800000    2.488878    2.442645    2.522488    0.174167   -0.182040    0.302205
   11.900000    2.780180    2.292398    2.584386    0.016799   -0.140681    0.302417
   12.000000    2.513976    2.297498    2.469935    0.059379   -0.080294    0.345278
   12.100000    2.649518    2.250067    2.365882    0.008035   -0.009710    0.357832
   12.200000    2.435084    2.269493    2.492270   -0.025333   -0.117217    0.245045
   12.300000    2.562282    2.197796    2.701460   -0.168232    0.048967    0.178395
   12.400000    2.543727    2.229534    2.471578   -0.050022   -0.024624    0.220887
   12.500000    2.214592    2.152402    2.439157   -0.129144    0.114547    0.078756
   12.600000    2.406761    2.218069    2.362103   -0.095338    0.047144   -0.007302
   12.700000    2.037889    2.135904    2.176625   -0.080356    0.120251   -0.032729
   12.800000    2.170298    2.227653    2.165260   -0.171242   -0.063852   -0.002199
   12.900000    1.775652    1.995522    1.837145    0.050144    0.004723   -0.039727
   13.000000    1.884912    1.974448    1.868820   -0.003978    0.101029   -0.034833
   13.100000    1.797188    1.921503    1.682524    0.206151   -0.051969    0.007939
   13.200000    1.673939    2.020517    1.748626    0.213367   -0.130114   -0.092928
   13.300000    1.678899    1.900102    1.645409    0.144486   -0.065595    0.011724
   13.400000    1.660343    1.770449    1.645462    0.075021   -0.053623    0.015337
   13.500000    1.550870    1.556006    1.619737    0.171115   -0.044261    0.063950
   13.600000    1.582878    1.558909    1.602438    0.121231   -0.107692    0.130004
   13.700000    1.597905    1.616081    1.672449    0.132373   -0.163788    0.083111
   13.800000    1.474733    1.528186    1.387746    0.138292   -0.072410    0.021934
   13.900000    1.559186    1.616521    1.468419    0.051792   -0.004905    0.041050
   14.000000    1.510082    1.594240    1.481067    0.021326   -0.000821   -0.010457
   14.500000    1.473631    1.505392    1.292576   -0.034275    0.055335   -0.094634
   15.000000    1.470115    1.360119    1.448237    0.007016   -0.038093    0.070694
   15.500000    1.451270    1.404767    1.427429   -0.013457    0.005099   -0.014860
   16.000000    1.478673    1.655899    1.491328    0.050259   -0.105721   -0.057546
   16.500000    1.495787    1.676906    1.495481    0.092234    0.056695   -0.047711
   17.000000    1.549443    1.841481    1.649581    0.057703   -0.080817    0.091413
   17.500000    1.592133    1.655269    1.718401    0.096534   -0.248300    0.166900
   18.000000    1.683105    1.822699    1.687485   -0.015794    0.007158    0.073466
   18.500000    1.951139    1.728183    1.833522   -0.094241    0.129582   -0.090297
   19.000000    2.210290    2.107066    2.285453   -0.246631    0.260367   -0.178728
   19.500000    2.248690    2.329948    2.068390   -0.185588    0.058236    0.015216
   20.000000    1.755734    1.817764    1.710402    0.143350   -0.046376    0.101512
   20.500000    1.532839    1.572299    1.413238    0.067485   -0.119449    0.192453
   21.000000    1.312550    1.251807    1.269046    0.047927   -0.059841    0.031351
   21.500000    0.964727    1.079968    1.020530    0.023865   -0.037416   -0.063566
```

Every transition under 30 eV was moved up by the 0.918 eV that brings the gap to HSE06's, with its dipole kept, and ε₁ was found again. That takes the mean static permittivity from 3.66 to 3.41, with principal values from 3.26 to 3.51.

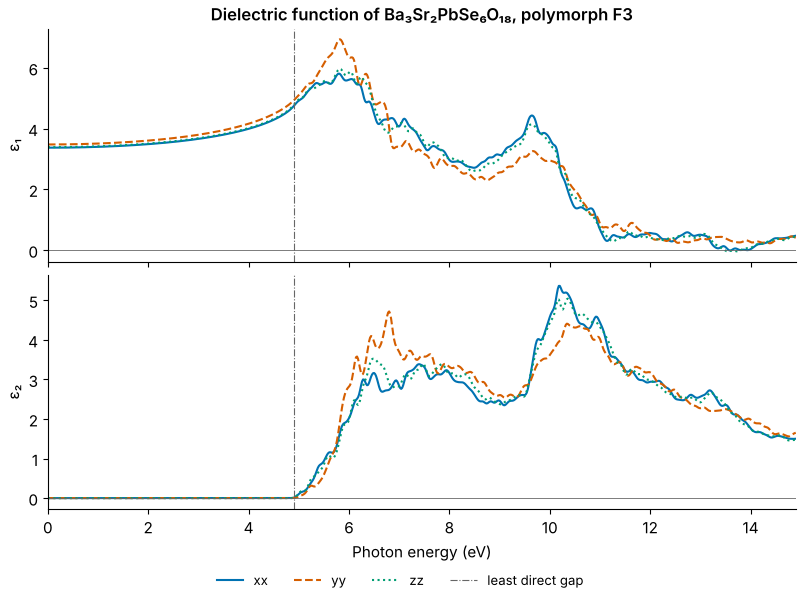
Ordering F3-89 (P1). The real (top) and imaginary (bottom) diagonal parts of the dielectric tensor from independent transitions in r²SCAN+rVV10, moved up by 0.92 eV to HSE06's gap, smoothed by 0.05 eV.

The table gives the tensor that results, in the axes above, each value as a mean over 0.02 eV. The complex index is n + ik = √ε, the absorption coefficient is α = 4πk/λ, and the reflectance face on is |(√ε − 1)/(√ε + 1)|². In the table n, k and α are those of the mean of the tensor's diagonal, and R is the mean over its three principal polarisations.

| Energy (eV) | ε₁ xx | ε₁ yy | ε₁ zz | ε₁ xy | ε₁ xz | ε₁ yz | ε₂ xx | ε₂ yy | ε₂ zz | ε₂ xy | ε₂ xz | ε₂ yz | n | k | α (1/µm) | R (%) |
| --- | --- | --- | --- | --- | --- | --- | --- | --- | --- | --- | --- | --- | --- | --- | --- | --- |
| 0.0 | 3.37 | 3.48 | 3.39 | -0.02 | -0.12 | 0.00 | 0.00 | 0.00 | 0.00 | 0.00 | 0.00 | 0.00 | 1.848 | 0.000 | 0.00 | 8.9 |
| 0.5 | 3.38 | 3.49 | 3.40 | -0.02 | -0.12 | 0.00 | 0.00 | 0.00 | 0.00 | 0.00 | 0.00 | 0.00 | 1.850 | 0.000 | 0.00 | 8.9 |
| 1.0 | 3.40 | 3.51 | 3.42 | -0.02 | -0.12 | 0.00 | 0.00 | 0.00 | 0.00 | 0.00 | 0.00 | 0.00 | 1.856 | 0.000 | 0.00 | 9.0 |
| 1.5 | 3.44 | 3.55 | 3.45 | -0.02 | -0.13 | 0.00 | 0.00 | 0.00 | 0.00 | 0.00 | 0.00 | 0.00 | 1.865 | 0.000 | 0.00 | 9.1 |
| 2.0 | 3.49 | 3.61 | 3.51 | -0.02 | -0.13 | 0.00 | 0.00 | 0.00 | 0.00 | 0.00 | 0.00 | 0.00 | 1.880 | 0.000 | 0.00 | 9.3 |
| 2.5 | 3.56 | 3.69 | 3.58 | -0.03 | -0.14 | 0.00 | 0.00 | 0.00 | 0.00 | 0.00 | 0.00 | 0.00 | 1.900 | 0.000 | 0.00 | 9.6 |
| 3.0 | 3.66 | 3.80 | 3.68 | -0.03 | -0.15 | 0.00 | 0.00 | 0.00 | 0.00 | 0.00 | 0.00 | 0.00 | 1.928 | 0.000 | 0.00 | 10.0 |
| 3.5 | 3.80 | 3.95 | 3.82 | -0.03 | -0.16 | 0.00 | 0.00 | 0.00 | 0.00 | 0.00 | 0.00 | 0.00 | 1.964 | 0.000 | 0.00 | 10.6 |
| 4.0 | 3.99 | 4.16 | 4.02 | -0.03 | -0.18 | 0.00 | 0.00 | 0.00 | 0.00 | 0.00 | 0.00 | 0.00 | 2.014 | 0.000 | 0.00 | 11.3 |
| 4.1 | 4.04 | 4.21 | 4.07 | -0.04 | -0.19 | 0.00 | 0.00 | 0.00 | 0.00 | 0.00 | 0.00 | 0.00 | 2.027 | 0.000 | 0.00 | 11.5 |
| 4.2 | 4.10 | 4.27 | 4.12 | -0.04 | -0.19 | 0.00 | 0.00 | 0.00 | 0.00 | 0.00 | 0.00 | 0.00 | 2.040 | 0.000 | 0.00 | 11.7 |
| 4.3 | 4.15 | 4.34 | 4.18 | -0.04 | -0.20 | 0.00 | 0.00 | 0.00 | 0.00 | 0.00 | 0.00 | 0.00 | 2.055 | 0.000 | 0.00 | 11.9 |
| 4.4 | 4.22 | 4.41 | 4.24 | -0.04 | -0.21 | 0.00 | 0.00 | 0.00 | 0.00 | 0.00 | 0.00 | 0.00 | 2.071 | 0.000 | 0.00 | 12.2 |
| 4.5 | 4.29 | 4.48 | 4.32 | -0.05 | -0.22 | 0.01 | 0.00 | 0.00 | 0.00 | 0.00 | 0.00 | 0.00 | 2.089 | 0.000 | 0.00 | 12.4 |
| 4.6 | 4.37 | 4.57 | 4.40 | -0.05 | -0.23 | 0.01 | 0.00 | 0.00 | 0.00 | 0.00 | 0.00 | 0.00 | 2.109 | 0.000 | 0.00 | 12.7 |
| 4.7 | 4.47 | 4.67 | 4.50 | -0.06 | -0.25 | 0.01 | 0.00 | 0.00 | 0.00 | 0.00 | 0.00 | 0.00 | 2.132 | 0.000 | 0.00 | 13.0 |
| 4.8 | 4.58 | 4.78 | 4.61 | -0.07 | -0.27 | 0.02 | 0.00 | 0.00 | 0.00 | 0.00 | 0.00 | 0.00 | 2.158 | 0.000 | 0.00 | 13.4 |
| 4.9 | 4.73 | 4.92 | 4.77 | -0.10 | -0.32 | 0.04 | 0.00 | 0.00 | 0.00 | 0.00 | 0.00 | 0.00 | 2.193 | 0.000 | 0.00 | 13.9 |
| 5.0 | 4.97 | 5.11 | 5.01 | -0.15 | -0.40 | 0.09 | 0.11 | 0.04 | 0.12 | -0.05 | -0.09 | 0.04 | 2.243 | 0.020 | 1.02 | 14.7 |
| 5.1 | 5.03 | 5.29 | 5.01 | -0.14 | -0.30 | 0.05 | 0.16 | 0.09 | 0.21 | -0.06 | -0.11 | 0.08 | 2.260 | 0.034 | 1.77 | 14.9 |
| 5.2 | 5.33 | 5.59 | 5.50 | -0.28 | -0.47 | 0.21 | 0.24 | 0.23 | 0.28 | -0.16 | -0.12 | 0.13 | 2.340 | 0.053 | 2.80 | 16.1 |
| 5.3 | 5.49 | 5.56 | 5.41 | -0.11 | -0.45 | 0.05 | 0.56 | 0.29 | 0.59 | -0.31 | -0.40 | 0.32 | 2.345 | 0.103 | 5.54 | 16.3 |
| 5.4 | 5.26 | 5.80 | 5.36 | 0.09 | -0.21 | -0.15 | 0.92 | 0.44 | 0.66 | -0.43 | -0.36 | 0.36 | 2.344 | 0.144 | 7.86 | 16.4 |
| 5.5 | 5.64 | 6.25 | 5.76 | 0.14 | -0.24 | -0.24 | 0.91 | 0.61 | 0.80 | -0.26 | -0.32 | 0.21 | 2.431 | 0.159 | 8.85 | 17.6 |
| 5.6 | 5.45 | 6.41 | 5.35 | 0.41 | 0.14 | -0.55 | 1.30 | 1.07 | 1.35 | -0.25 | -0.47 | 0.31 | 2.408 | 0.258 | 14.62 | 17.7 |
| 5.7 | 5.56 | 6.46 | 5.65 | 0.29 | -0.06 | -0.33 | 1.06 | 1.19 | 1.00 | -0.04 | -0.16 | -0.06 | 2.436 | 0.223 | 12.85 | 17.8 |
| 5.8 | 5.95 | 7.01 | 6.11 | 0.21 | -0.16 | -0.41 | 1.50 | 1.79 | 1.32 | 0.21 | -0.43 | 0.06 | 2.540 | 0.303 | 17.79 | 19.5 |
| 5.9 | 5.50 | 6.75 | 5.83 | 0.14 | 0.38 | -0.60 | 2.01 | 2.74 | 2.06 | -0.52 | -0.43 | 0.15 | 2.496 | 0.454 | 27.17 | 19.8 |
| 6.0 | 5.51 | 6.06 | 5.88 | 0.59 | 0.10 | -0.33 | 2.04 | 3.01 | 1.76 | 0.17 | -0.04 | -0.50 | 2.456 | 0.462 | 28.10 | 19.2 |
| 6.1 | 5.85 | 6.73 | 5.71 | 0.74 | 0.02 | -0.40 | 2.43 | 3.26 | 3.03 | 0.23 | -0.21 | -0.43 | 2.535 | 0.574 | 35.46 | 20.8 |
| 6.2 | 5.43 | 4.72 | 5.50 | 0.03 | 0.36 | -0.09 | 2.24 | 3.46 | 2.03 | 0.52 | 0.14 | -0.36 | 2.349 | 0.548 | 34.44 | 18.6 |
| 6.3 | 4.87 | 6.04 | 5.43 | 0.68 | -0.38 | -0.17 | 3.06 | 2.93 | 2.94 | 0.02 | 0.36 | -0.50 | 2.413 | 0.616 | 39.36 | 19.9 |
| 6.4 | 5.16 | 5.56 | 5.49 | 0.35 | 0.14 | 0.07 | 2.78 | 3.67 | 3.49 | 0.56 | 0.63 | -0.65 | 2.423 | 0.684 | 44.40 | 20.5 |
| 6.5 | 4.72 | 4.78 | 4.98 | -0.39 | -0.27 | 0.14 | 2.90 | 3.48 | 3.30 | 0.22 | 0.48 | -0.36 | 2.306 | 0.700 | 46.12 | 19.4 |
| 6.6 | 3.91 | 4.63 | 4.20 | -0.13 | -0.66 | 0.16 | 2.77 | 4.18 | 3.51 | 0.44 | 0.14 | -0.69 | 2.207 | 0.791 | 52.89 | 19.2 |
| 6.7 | 4.25 | 4.78 | 3.67 | 0.00 | -0.81 | 0.21 | 2.66 | 3.98 | 3.34 | 0.31 | 0.17 | -0.63 | 2.193 | 0.759 | 51.51 | 18.8 |
| 6.8 | 4.41 | 4.41 | 3.83 | -0.14 | -0.64 | 0.39 | 2.70 | 5.22 | 3.07 | 0.32 | -0.33 | -0.73 | 2.214 | 0.827 | 56.99 | 19.6 |
| 6.9 | 4.35 | 3.21 | 4.11 | -0.61 | -0.61 | 0.62 | 2.66 | 3.50 | 2.72 | 0.19 | 0.01 | -0.21 | 2.095 | 0.705 | 49.34 | 17.4 |
| 7.0 | 4.00 | 3.55 | 4.33 | 0.03 | -0.58 | 0.46 | 2.58 | 3.38 | 2.49 | 0.15 | -0.20 | -0.14 | 2.100 | 0.670 | 47.57 | 16.7 |
| 7.1 | 4.56 | 3.53 | 4.15 | -0.34 | -0.73 | 0.48 | 3.01 | 3.35 | 3.24 | 0.25 | -0.56 | -0.23 | 2.151 | 0.743 | 53.48 | 18.0 |
| 7.2 | 3.95 | 3.48 | 3.61 | -0.48 | -0.14 | 0.42 | 2.96 | 3.64 | 2.86 | 0.26 | -0.34 | -0.23 | 2.065 | 0.764 | 55.73 | 17.5 |
| 7.3 | 3.90 | 3.35 | 4.11 | -0.49 | -0.50 | 0.81 | 3.14 | 3.41 | 3.35 | 0.18 | -0.29 | -0.02 | 2.099 | 0.786 | 58.17 | 18.1 |
| 7.4 | 3.64 | 3.62 | 3.88 | -0.77 | -0.76 | 0.65 | 3.31 | 3.59 | 3.22 | -0.11 | -0.33 | 0.19 | 2.090 | 0.808 | 60.58 | 18.2 |
| 7.5 | 3.58 | 3.15 | 3.42 | -0.34 | -0.45 | 0.41 | 3.28 | 3.31 | 3.57 | -0.21 | -0.56 | 0.30 | 2.021 | 0.838 | 63.69 | 17.6 |
| 7.6 | 3.45 | 3.38 | 3.66 | -0.71 | -0.79 | 0.23 | 2.89 | 3.42 | 2.97 | -0.11 | -0.47 | -0.06 | 2.021 | 0.766 | 58.99 | 16.8 |
| 7.7 | 3.43 | 2.54 | 3.55 | -0.30 | -0.58 | 0.46 | 3.28 | 3.62 | 3.41 | -0.38 | -0.91 | 0.37 | 1.981 | 0.867 | 67.68 | 17.7 |
| 7.8 | 3.13 | 2.94 | 3.37 | -0.35 | -0.37 | 0.18 | 2.93 | 2.88 | 3.17 | -0.33 | -1.16 | 0.38 | 1.935 | 0.773 | 61.13 | 15.7 |
| 7.9 | 3.40 | 3.01 | 3.15 | 0.02 | 0.11 | 0.01 | 3.06 | 3.14 | 3.27 | -0.29 | -1.01 | 0.31 | 1.959 | 0.806 | 64.55 | 16.8 |
| 8.0 | 2.87 | 2.81 | 3.17 | 0.03 | 0.06 | -0.02 | 3.16 | 3.37 | 3.27 | -0.29 | -0.94 | 0.05 | 1.918 | 0.852 | 69.08 | 17.0 |
| 8.1 | 2.88 | 2.82 | 2.98 | 0.09 | 0.27 | -0.03 | 2.82 | 3.22 | 3.27 | -0.24 | -0.52 | -0.08 | 1.889 | 0.821 | 67.43 | 16.4 |
| 8.2 | 2.93 | 2.64 | 3.17 | -0.08 | 0.04 | 0.21 | 2.82 | 3.22 | 2.85 | -0.09 | -0.49 | 0.03 | 1.880 | 0.788 | 65.47 | 15.7 |
| 8.3 | 2.82 | 2.47 | 2.89 | 0.02 | 0.10 | 0.20 | 2.98 | 3.15 | 3.19 | -0.06 | -0.40 | -0.11 | 1.852 | 0.839 | 70.55 | 16.2 |
| 8.4 | 2.74 | 2.53 | 2.56 | -0.12 | 0.05 | 0.12 | 2.73 | 3.23 | 3.10 | -0.11 | -0.60 | 0.15 | 1.817 | 0.830 | 70.69 | 15.8 |
| 8.5 | 2.69 | 2.34 | 2.63 | -0.04 | 0.13 | 0.09 | 2.52 | 3.12 | 2.67 | -0.16 | -0.55 | 0.04 | 1.777 | 0.779 | 67.15 | 14.7 |
| 8.6 | 2.84 | 2.49 | 2.56 | -0.07 | 0.20 | 0.07 | 2.29 | 2.80 | 2.66 | 0.14 | -0.42 | -0.15 | 1.778 | 0.727 | 63.41 | 13.9 |
| 8.7 | 2.83 | 2.28 | 2.69 | -0.10 | 0.28 | 0.25 | 2.56 | 3.03 | 2.44 | -0.09 | -0.51 | 0.06 | 1.779 | 0.752 | 66.33 | 14.4 |
| 8.8 | 3.16 | 2.31 | 2.75 | -0.22 | 0.08 | 0.29 | 2.78 | 2.73 | 2.75 | 0.13 | -0.39 | -0.10 | 1.820 | 0.756 | 67.43 | 14.8 |
| 8.9 | 3.03 | 2.33 | 2.84 | -0.45 | 0.07 | 0.27 | 2.20 | 2.53 | 2.37 | -0.02 | -0.48 | 0.20 | 1.782 | 0.664 | 59.91 | 13.1 |
| 9.0 | 3.10 | 2.66 | 3.01 | -0.18 | 0.22 | 0.26 | 2.52 | 2.69 | 2.35 | -0.29 | -0.30 | 0.05 | 1.842 | 0.684 | 62.41 | 13.9 |
| 9.1 | 3.28 | 2.63 | 3.20 | -0.33 | 0.13 | 0.31 | 2.26 | 2.50 | 2.46 | -0.12 | -0.52 | 0.07 | 1.860 | 0.648 | 59.73 | 13.7 |
| 9.2 | 3.38 | 2.84 | 3.29 | -0.29 | 0.23 | 0.36 | 2.49 | 2.62 | 2.43 | -0.33 | -0.56 | 0.15 | 1.900 | 0.661 | 61.66 | 14.3 |
| 9.3 | 3.54 | 2.80 | 3.38 | -0.24 | 0.16 | 0.33 | 2.47 | 2.61 | 2.61 | -0.34 | -0.46 | 0.29 | 1.920 | 0.667 | 62.90 | 14.5 |
| 9.4 | 3.63 | 3.18 | 3.46 | -0.13 | 0.08 | 0.34 | 2.57 | 2.57 | 2.65 | -0.36 | -0.38 | 0.16 | 1.965 | 0.661 | 62.94 | 14.9 |
| 9.5 | 3.73 | 3.10 | 3.69 | -0.07 | 0.26 | 0.26 | 2.52 | 2.84 | 2.36 | -0.20 | -0.46 | 0.33 | 1.982 | 0.649 | 62.50 | 15.0 |
| 9.6 | 4.62 | 3.39 | 4.15 | -0.11 | 0.05 | 0.24 | 3.10 | 2.83 | 3.27 | -0.27 | -0.86 | 0.33 | 2.137 | 0.718 | 69.83 | 17.5 |
| 9.7 | 4.58 | 3.33 | 4.24 | -0.39 | 0.60 | 0.42 | 3.67 | 3.19 | 3.67 | -0.40 | -0.86 | 0.53 | 2.169 | 0.810 | 79.60 | 19.1 |
| 9.8 | 3.67 | 2.94 | 3.73 | -0.07 | 0.52 | 0.25 | 3.72 | 3.47 | 3.69 | -0.30 | -0.46 | 0.39 | 2.056 | 0.882 | 87.61 | 18.9 |
| 9.9 | 3.91 | 2.85 | 3.62 | 0.11 | 0.82 | -0.12 | 4.16 | 3.57 | 4.23 | -0.68 | -0.63 | 0.60 | 2.090 | 0.953 | 95.63 | 20.4 |
| 10.0 | 3.82 | 3.05 | 3.58 | 0.41 | 0.71 | -0.04 | 4.42 | 3.67 | 4.42 | -0.40 | -0.43 | 0.59 | 2.111 | 0.988 | 100.13 | 21.0 |
| 10.1 | 3.27 | 3.01 | 3.37 | 0.27 | 1.35 | -0.36 | 4.52 | 3.77 | 4.40 | -0.39 | -0.50 | 0.55 | 2.066 | 1.025 | 104.89 | 21.7 |
| 10.2 | 1.92 | 2.68 | 1.80 | 0.21 | 0.14 | -0.41 | 5.35 | 3.94 | 4.71 | -0.14 | 0.24 | 0.05 | 1.906 | 1.224 | 126.52 | 23.5 |
| 10.3 | 2.58 | 3.08 | 3.05 | 0.27 | 0.68 | -0.21 | 5.19 | 4.32 | 4.83 | -0.18 | 0.09 | 0.15 | 2.061 | 1.160 | 121.09 | 23.3 |
| 10.4 | 1.83 | 2.28 | 2.06 | 0.37 | 0.60 | -0.19 | 5.19 | 4.33 | 4.93 | -0.26 | 0.53 | 0.34 | 1.909 | 1.261 | 132.87 | 24.2 |
| 10.5 | 1.27 | 1.97 | 1.69 | 0.23 | 0.20 | -0.41 | 4.67 | 4.17 | 4.61 | 0.02 | 0.60 | 0.09 | 1.792 | 1.251 | 133.18 | 23.6 |
| 10.6 | 1.41 | 1.78 | 1.75 | 0.23 | -0.01 | -0.39 | 4.24 | 4.24 | 4.59 | 0.19 | 0.34 | 0.05 | 1.776 | 1.227 | 131.79 | 23.0 |
| 10.7 | 1.24 | 1.45 | 1.27 | -0.11 | 0.00 | 0.03 | 4.36 | 4.10 | 4.62 | -0.03 | 0.20 | 0.17 | 1.714 | 1.273 | 138.00 | 23.7 |
| 10.8 | 1.42 | 1.00 | 1.17 | 0.16 | 0.01 | -0.30 | 4.23 | 4.15 | 4.55 | -0.08 | 0.15 | -0.02 | 1.684 | 1.280 | 140.09 | 23.9 |
| 10.9 | 1.43 | 1.34 | 1.19 | 0.01 | 0.19 | -0.28 | 4.81 | 3.94 | 4.55 | -0.08 | 0.19 | 0.21 | 1.724 | 1.285 | 141.96 | 24.0 |
| 11.0 | 0.64 | 0.71 | 0.60 | 0.13 | -0.02 | -0.14 | 4.49 | 4.20 | 4.27 | -0.17 | -0.06 | 0.22 | 1.584 | 1.364 | 152.02 | 25.7 |
| 11.1 | 0.19 | 0.84 | 0.33 | 0.36 | 0.31 | -0.49 | 4.11 | 3.58 | 3.98 | -0.03 | 0.02 | 0.12 | 1.479 | 1.315 | 147.94 | 25.2 |
| 11.2 | 0.28 | 0.58 | 0.26 | 0.10 | -0.13 | -0.34 | 3.58 | 3.64 | 3.95 | 0.00 | 0.06 | -0.12 | 1.434 | 1.298 | 147.40 | 24.8 |
| 11.3 | 0.45 | 0.93 | 0.14 | 0.08 | -0.13 | 0.09 | 3.69 | 3.35 | 3.43 | -0.04 | 0.11 | -0.15 | 1.421 | 1.229 | 140.75 | 23.0 |
| 11.4 | 0.51 | 0.92 | 0.49 | 0.01 | -0.31 | -0.11 | 3.45 | 3.42 | 3.44 | 0.05 | -0.32 | 0.05 | 1.437 | 1.195 | 138.12 | 22.2 |
| 11.5 | 0.38 | 0.52 | 0.43 | -0.05 | -0.03 | -0.06 | 3.16 | 3.03 | 2.94 | -0.18 | -0.17 | 0.17 | 1.326 | 1.148 | 133.75 | 21.1 |
| 11.6 | 0.50 | 0.90 | 0.74 | 0.14 | 0.17 | -0.03 | 3.39 | 3.09 | 3.42 | -0.20 | -0.29 | 0.08 | 1.430 | 1.154 | 135.69 | 20.9 |
| 11.7 | 0.35 | 0.88 | 0.47 | 0.18 | 0.26 | -0.18 | 3.14 | 3.44 | 3.16 | -0.17 | -0.24 | 0.15 | 1.389 | 1.167 | 138.44 | 21.5 |
| 11.8 | 0.54 | 0.77 | 0.53 | 0.23 | 0.40 | -0.34 | 2.91 | 3.31 | 3.16 | -0.10 | -0.28 | 0.06 | 1.378 | 1.134 | 135.65 | 20.8 |
| 11.9 | 0.47 | 0.69 | 0.37 | 0.17 | 0.39 | -0.17 | 2.93 | 3.07 | 2.88 | -0.12 | -0.17 | 0.06 | 1.325 | 1.118 | 134.81 | 20.5 |
| 12.0 | 0.57 | 0.48 | 0.36 | 0.25 | 0.38 | -0.28 | 3.06 | 3.23 | 3.00 | -0.04 | -0.19 | 0.01 | 1.342 | 1.154 | 140.30 | 21.5 |
| 12.1 | 0.52 | 0.22 | 0.30 | 0.27 | 0.55 | -0.20 | 2.91 | 2.97 | 2.94 | -0.10 | -0.08 | 0.02 | 1.286 | 1.144 | 140.25 | 21.7 |
| 12.2 | 0.43 | 0.39 | 0.39 | 0.16 | 0.55 | -0.38 | 3.07 | 2.95 | 2.86 | -0.13 | 0.02 | -0.13 | 1.302 | 1.136 | 140.49 | 21.6 |
| 12.3 | 0.43 | 0.31 | 0.30 | 0.28 | 0.23 | -0.21 | 2.73 | 2.95 | 2.62 | 0.07 | 0.17 | -0.05 | 1.252 | 1.104 | 137.67 | 20.7 |
| 12.4 | 0.31 | 0.44 | 0.40 | 0.17 | 0.40 | -0.23 | 2.75 | 2.64 | 2.60 | 0.18 | 0.16 | -0.18 | 1.240 | 1.074 | 134.95 | 20.2 |
| 12.5 | 0.40 | 0.21 | 0.42 | 0.15 | 0.32 | -0.19 | 2.45 | 2.83 | 2.49 | 0.01 | 0.25 | -0.22 | 1.215 | 1.066 | 135.04 | 20.0 |
| 12.6 | 0.49 | 0.29 | 0.60 | 0.03 | 0.38 | -0.08 | 2.55 | 2.58 | 2.55 | 0.09 | 0.39 | -0.23 | 1.238 | 1.035 | 132.13 | 19.0 |
| 12.7 | 0.64 | 0.27 | 0.48 | 0.06 | 0.14 | 0.03 | 2.49 | 2.53 | 2.56 | 0.19 | 0.37 | -0.20 | 1.231 | 1.025 | 131.97 | 18.4 |
| 12.8 | 0.61 | 0.25 | 0.57 | -0.04 | 0.15 | 0.05 | 2.76 | 2.38 | 2.59 | -0.02 | 0.23 | -0.17 | 1.245 | 1.035 | 134.32 | 18.6 |
| 12.9 | 0.49 | 0.33 | 0.37 | 0.05 | 0.12 | 0.04 | 2.52 | 2.41 | 2.56 | 0.07 | 0.33 | -0.08 | 1.210 | 1.032 | 134.90 | 18.7 |
| 13.0 | 0.57 | 0.40 | 0.45 | -0.10 | -0.05 | 0.04 | 2.47 | 2.15 | 2.26 | 0.01 | 0.29 | -0.02 | 1.186 | 0.967 | 127.41 | 17.0 |
| 13.1 | 0.43 | 0.34 | 0.49 | -0.02 | -0.08 | 0.06 | 2.55 | 2.37 | 2.62 | -0.05 | 0.26 | -0.11 | 1.218 | 1.032 | 137.00 | 18.6 |
| 13.2 | 0.15 | 0.44 | 0.41 | -0.03 | -0.13 | 0.00 | 2.85 | 2.21 | 2.82 | -0.11 | 0.19 | 0.08 | 1.221 | 1.076 | 143.98 | 19.7 |
| 13.3 | 0.08 | 0.46 | 0.15 | -0.01 | -0.11 | -0.03 | 2.55 | 2.14 | 2.48 | 0.07 | 0.22 | -0.01 | 1.147 | 1.042 | 140.48 | 19.4 |
| 13.4 | 0.03 | 0.40 | 0.03 | 0.01 | -0.10 | 0.01 | 2.25 | 2.10 | 2.42 | -0.14 | 0.12 | 0.06 | 1.099 | 1.026 | 139.39 | 19.4 |
| 13.5 | 0.15 | 0.34 | -0.02 | 0.11 | -0.17 | -0.05 | 2.39 | 2.22 | 2.39 | -0.04 | -0.06 | 0.00 | 1.118 | 1.045 | 142.94 | 19.9 |
| 13.6 | -0.11 | 0.26 | 0.01 | 0.13 | -0.09 | -0.02 | 2.09 | 2.19 | 2.07 | -0.05 | -0.06 | 0.08 | 1.041 | 1.016 | 139.98 | 20.0 |
| 13.7 | 0.12 | 0.31 | 0.00 | 0.08 | 0.00 | -0.13 | 2.07 | 2.15 | 2.10 | -0.09 | 0.00 | 0.00 | 1.061 | 0.992 | 137.70 | 19.0 |
| 13.8 | -0.11 | 0.25 | 0.01 | 0.15 | -0.01 | -0.06 | 1.95 | 2.11 | 1.89 | 0.09 | -0.06 | -0.04 | 1.008 | 0.983 | 137.54 | 19.6 |
| 13.9 | 0.00 | 0.37 | 0.10 | 0.20 | 0.04 | 0.02 | 1.93 | 1.95 | 1.84 | 0.00 | -0.09 | -0.02 | 1.017 | 0.937 | 132.04 | 18.0 |
| 14.0 | 0.08 | 0.20 | 0.04 | 0.18 | 0.08 | -0.12 | 1.77 | 2.04 | 1.76 | 0.19 | -0.09 | -0.04 | 0.992 | 0.936 | 132.86 | 18.4 |
| 14.1 | 0.14 | 0.28 | 0.19 | 0.13 | 0.03 | -0.08 | 1.66 | 1.85 | 1.65 | 0.16 | -0.12 | -0.07 | 0.983 | 0.874 | 124.85 | 16.5 |
| 14.2 | 0.19 | 0.22 | 0.16 | 0.08 | 0.09 | -0.08 | 1.67 | 2.01 | 1.69 | 0.12 | 0.00 | -0.01 | 0.998 | 0.897 | 129.05 | 16.9 |
| 14.3 | 0.31 | 0.30 | 0.30 | 0.05 | 0.05 | 0.01 | 1.61 | 1.75 | 1.60 | 0.09 | 0.00 | -0.13 | 0.997 | 0.829 | 120.22 | 14.7 |
| 14.4 | 0.35 | 0.16 | 0.37 | 0.08 | 0.08 | -0.08 | 1.49 | 1.64 | 1.57 | 0.15 | 0.03 | 0.00 | 0.971 | 0.806 | 117.60 | 14.4 |
| 14.5 | 0.41 | 0.34 | 0.41 | -0.05 | 0.11 | -0.03 | 1.56 | 1.55 | 1.52 | 0.20 | 0.09 | -0.07 | 0.994 | 0.777 | 114.13 | 13.2 |
| 14.6 | 0.39 | 0.35 | 0.40 | -0.10 | -0.06 | 0.03 | 1.55 | 1.67 | 1.56 | 0.19 | 0.17 | -0.13 | 1.005 | 0.794 | 117.44 | 13.5 |
| 14.7 | 0.38 | 0.35 | 0.30 | -0.08 | 0.01 | 0.03 | 1.60 | 1.62 | 1.49 | 0.17 | -0.03 | -0.10 | 0.988 | 0.795 | 118.39 | 13.8 |
| 14.8 | 0.47 | 0.51 | 0.43 | -0.10 | -0.04 | 0.04 | 1.49 | 1.51 | 1.41 | 0.07 | 0.07 | -0.01 | 1.004 | 0.731 | 109.73 | 11.8 |
| 14.9 | 0.49 | 0.38 | 0.42 | -0.09 | -0.01 | 0.06 | 1.51 | 1.67 | 1.46 | 0.02 | -0.04 | -0.01 | 1.009 | 0.768 | 115.95 | 12.8 |
| 15.0 | 0.46 | 0.32 | 0.47 | -0.08 | -0.01 | 0.06 | 1.44 | 1.47 | 1.39 | -0.06 | -0.05 | 0.07 | 0.977 | 0.733 | 111.49 | 12.2 |
| 15.5 | 0.71 | 0.71 | 0.78 | 0.06 | 0.10 | 0.01 | 1.42 | 1.28 | 1.32 | -0.03 | 0.03 | 0.01 | 1.063 | 0.631 | 99.07 | 8.7 |
| 16.0 | 0.81 | 0.88 | 0.91 | 0.03 | -0.01 | -0.02 | 1.43 | 1.52 | 1.51 | 0.01 | 0.04 | 0.09 | 1.138 | 0.655 | 106.17 | 9.0 |
| 16.5 | 0.82 | 1.03 | 0.86 | 0.07 | 0.00 | -0.10 | 1.47 | 1.61 | 1.54 | 0.01 | -0.04 | -0.02 | 1.160 | 0.664 | 111.12 | 9.2 |
| 17.0 | 0.82 | 0.83 | 0.93 | 0.02 | 0.04 | -0.06 | 1.55 | 1.69 | 1.52 | 0.05 | -0.10 | -0.08 | 1.155 | 0.688 | 118.50 | 9.7 |
| 17.5 | 0.95 | 0.85 | 0.84 | 0.06 | 0.17 | -0.03 | 1.60 | 1.56 | 1.60 | 0.07 | -0.02 | -0.10 | 1.162 | 0.684 | 121.33 | 9.7 |
| 18.0 | 0.85 | 0.62 | 0.81 | -0.10 | 0.03 | 0.02 | 1.63 | 1.72 | 1.61 | 0.22 | 0.16 | -0.12 | 1.135 | 0.729 | 132.97 | 10.8 |
| 18.5 | 0.92 | 0.73 | 0.81 | -0.05 | -0.09 | 0.20 | 1.73 | 1.75 | 1.83 | 0.12 | 0.15 | -0.12 | 1.177 | 0.752 | 140.99 | 11.4 |
| 19.0 | 0.92 | 0.70 | 0.79 | -0.21 | -0.23 | 0.20 | 1.92 | 1.68 | 1.89 | 0.08 | 0.05 | 0.07 | 1.182 | 0.773 | 148.83 | 12.1 |
| 19.5 | 0.77 | 0.73 | 0.64 | -0.16 | -0.08 | 0.06 | 2.14 | 1.69 | 1.96 | -0.23 | -0.23 | 0.10 | 1.177 | 0.819 | 161.92 | 13.0 |
| 20.0 | 0.50 | 0.38 | 0.27 | 0.07 | -0.11 | 0.03 | 2.14 | 2.34 | 2.30 | -0.24 | -0.28 | 0.16 | 1.157 | 0.977 | 197.99 | 17.4 |
| 20.5 | -0.19 | -0.01 | -0.18 | 0.27 | 0.15 | -0.21 | 1.92 | 2.02 | 1.95 | -0.13 | -0.04 | 0.19 | 0.959 | 1.023 | 212.54 | 21.4 |
| 21.0 | -0.35 | -0.31 | -0.23 | 0.14 | 0.12 | -0.09 | 1.63 | 1.66 | 1.68 | 0.14 | -0.04 | -0.07 | 0.834 | 0.996 | 211.97 | 23.7 |
| 21.5 | -0.35 | -0.38 | -0.32 | -0.04 | -0.07 | 0.02 | 1.28 | 1.39 | 1.33 | 0.10 | 0.05 | -0.06 | 0.716 | 0.929 | 202.52 | 24.8 |
| 22.0 | -0.26 | -0.32 | -0.23 | -0.08 | -0.03 | -0.02 | 1.17 | 1.21 | 1.17 | 0.02 | -0.03 | -0.02 | 0.687 | 0.862 | 192.12 | 23.4 |
| 22.5 | -0.17 | -0.25 | -0.17 | -0.02 | 0.05 | 0.01 | 1.05 | 1.05 | 1.07 | -0.06 | -0.05 | 0.00 | 0.662 | 0.798 | 181.96 | 22.1 |

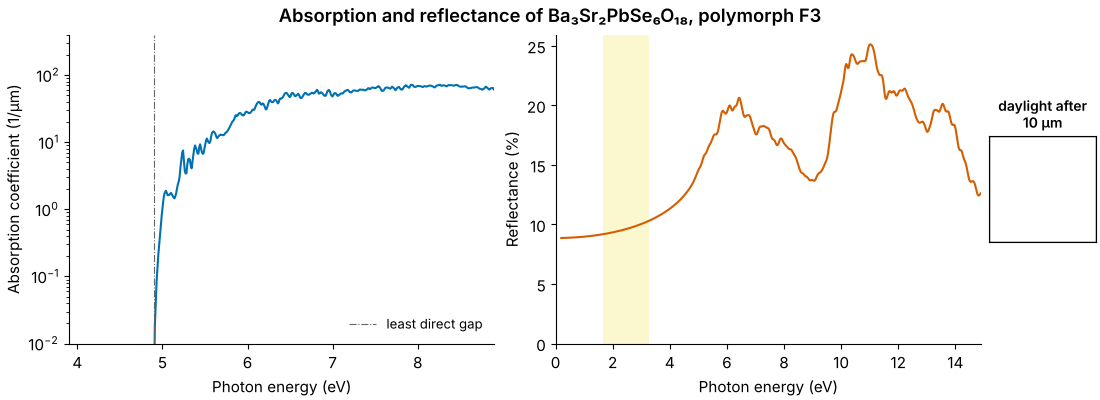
Ordering F3-89 (P1). The absorption coefficient of the mean permittivity (left), and the reflectance face on as a mean over polarisations, smoothed by 0.05 eV (middle), moved up by 0.92 eV to HSE06's gap. Yellow marks the visible range. The square is the colour of daylight after 10 µm of the crystal, with no loss to reflection.

Daylight that has passed 10 µm of the crystal has the CIELAB coordinates L* 100, a* 0, b* 0, which is colourless. With no shift it has L* 100, a* 0, b* 0, which is colourless. Daylight and the eye are the CIE's standards, D65 and the observer of 1931.

These are the most prominent peaks of the mean ε₂ between bands below 15 eV, after smoothing by 0.1 eV. The shares are those of the transitions within 0.25 eV of each, by the shells on which they start and end.

| Energy (eV) | ε₂ | Largest shares |
| --- | --- | --- |
| 6.50 | 3.44 | O p → O p 28%, O p → Se p 22% and O p → Pb p 9% |
| 10.32 | 4.77 | O p → O p 22%, O p → Se p 16% and O p → Sr d 12% |

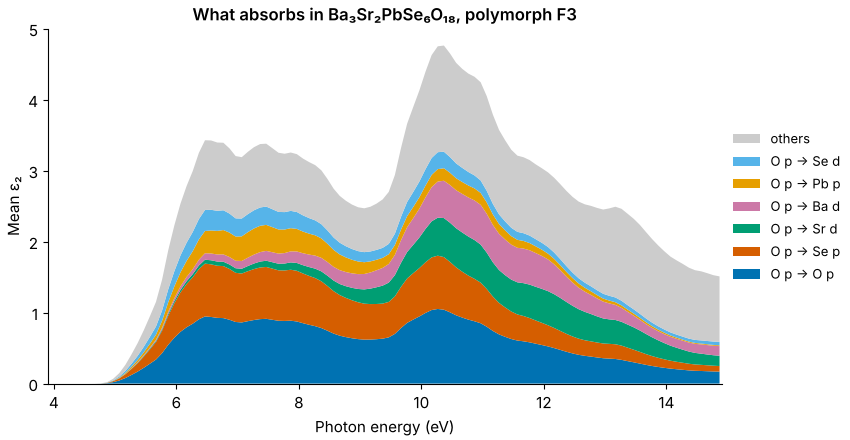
Ordering F3-89 (P1). The mean ε₂, moved up by 0.92 eV to HSE06's gap, smoothed by 0.1 eV and split by the shells on which its transitions start and end. The shares are those at the coarser mesh's points, by the states' weights in the atoms' spheres.

#### Energy loss and films

A fast electron loses energy in proportion to −Im(1/ε), which peaks at a plasmon, where ε₁ passes through zero. A peak at which ε₁ stays far from zero comes from transitions between bands, and the main plasmon can lie above the range shown. Local fields, which are left out, move such peaks, and transitions above 30 eV count here only by their static part. The curve is highest near the end of its range, and isn't reliable there, since local fields can damp such a rise strongly and the calculated bands are running out.

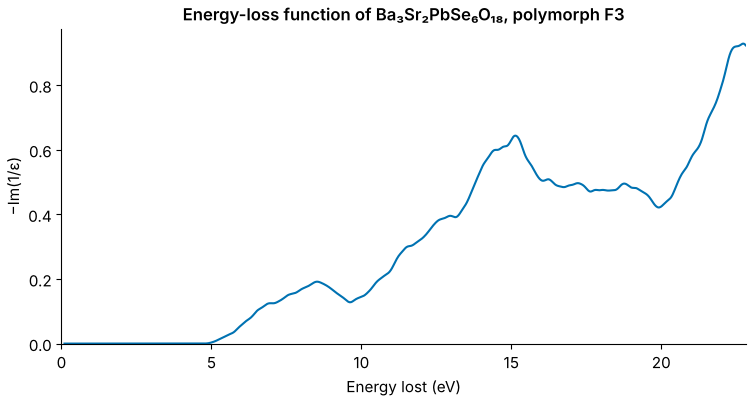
Ordering F3-89 (P1). The loss function of the mean permittivity, as fast electrons would see it at small angles, moved up by 0.92 eV to HSE06's gap, smoothed by 0.1 eV.

| Peak (eV) | −Im(1/ε) | ε₁ there | ε₂ there |
| --- | --- | --- | --- |
| 15.14 | 0.64 | 0.49 | 1.36 |

A free-standing film of thickness d passes the share |(1 − r²) e^(iδ) / (1 − r² e^(2iδ))|² of the light, with r = (√ε − 1)/(√ε + 1) and δ = 2π √ε d/λ. The table gives it in %, for the mean permittivity.

| Wavelength (nm) | 50 nm | 200 nm | 1000 nm |
| --- | --- | --- | --- |
| 193 | 5.7 | 0.0 | 0.0 |
| 248 | 88.1 | 50.1 | 29.4 |
| 355 | 66.0 | 83.2 | 98.1 |
| 405 | 66.8 | 96.1 | 67.0 |
| 486 | 70.4 | 68.8 | 89.1 |
| 589 | 75.4 | 78.7 | 70.9 |
| 656 | 78.4 | 92.0 | 79.0 |
| 1064 | 89.4 | 77.7 | 69.7 |
| 1550 | 94.5 | 70.0 | 72.4 |
| 2500 | 97.8 | 78.4 | 70.1 |

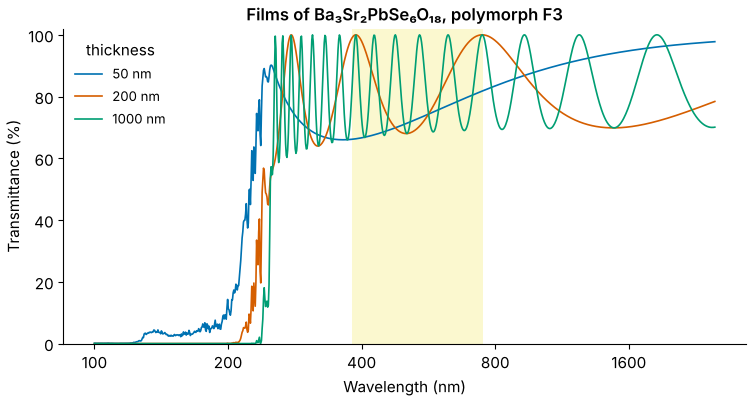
Ordering F3-89 (P1). The transmittance of free-standing films of fine grains, with their interference fringes, moved up by 0.92 eV to HSE06's gap. Yellow marks the visible range.

#### Refractive index

Under the gap the principal indices are the roots of the tensor's eigenvalues, and the birefringence is the greatest less the least. The lattice's part, which lowers the index in the infrared, is left out.

| Wavelength (nm) | Least | Middle | Greatest | Mean | Birefringence |
| --- | --- | --- | --- | --- | --- |
| 355 | 1.910 | 1.984 | 1.996 | 1.963 | 0.086 |
| 405 | 1.881 | 1.950 | 1.962 | 1.931 | 0.081 |
| 486 | 1.855 | 1.920 | 1.932 | 1.902 | 0.077 |
| 589 | 1.838 | 1.901 | 1.912 | 1.884 | 0.074 |
| 656 | 1.831 | 1.893 | 1.904 | 1.876 | 0.073 |
| 1064 | 1.815 | 1.874 | 1.886 | 1.858 | 0.071 |
| 1550 | 1.810 | 1.868 | 1.880 | 1.852 | 0.070 |
| 2500 | 1.807 | 1.865 | 1.877 | 1.849 | 0.069 |
| 5000 | 1.806 | 1.863 | 1.875 | 1.848 | 0.069 |

The Abbe number is (n₅₈₉ − 1)/(n₄₈₆ − n₆₅₆) = 0.8836/0.02627 = 34. Infrared phonons and excitons, which are missing, would both lower it.

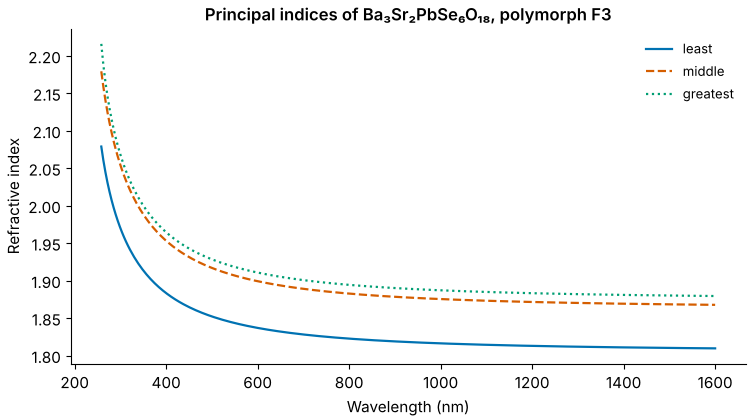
Ordering F3-89 (P1). The three principal refractive indices where the crystal doesn't absorb by direct transitions, moved up by 0.92 eV to HSE06's gap. The lattice's part is left out.

Up to 3.68 eV the mean permittivity fits Sellmeier's form n² = 1.9642 + 1.4506 λ²/(λ² − 0.02934), with λ in µm, and misses by 2.4e-04 as a root mean square. From it come the group index, n − λ dn/dλ, and the dispersion of the group velocity, λ³/(2πc²) d²n/dλ². The lattice's part, which turns the dispersion negative in the infrared, is left out.

| Wavelength (nm) | Index | Group index | Dispersion (fs²/mm) |
| --- | --- | --- | --- |
| 355 | 1.963 | 2.256 | 747 |
| 405 | 1.932 | 2.131 | 539 |
| 486 | 1.903 | 2.026 | 372 |
| 589 | 1.884 | 1.962 | 270 |
| 656 | 1.876 | 1.937 | 230 |
| 1064 | 1.858 | 1.880 | 124 |
| 1550 | 1.853 | 1.863 | 82 |
| 2500 | 1.850 | 1.853 | 50 |

#### Excitons

The gap is indirect, so this is the exciton between the two band edges, and not the one that light makes directly. The band structure's run gave the edges' curvatures along x, y and z, as inverse masses in units of the free electron's: 0.021, 0.262, 0.063 for holes and 0.546, 0.598, 0.546 for electrons. Their means are 0.115 and 0.563, so the reduced mass is μ = 1/(0.115 + 0.563) = 1.473. With the electronic permittivity ε = 3.41, the hydrogen model binds an exciton by 13.606 eV × μ/ε² = 1720 meV, at a radius of 0.529 Å × ε/μ = 1.2 Å. That radius is under 8 Å, the least at which the model is trusted here, so the number only says that the exciton is tightly bound.

#### Error bars

Each value was found again from the coarser mesh's spectrum, and with the gap raised by its own error bar. Its error bar is the root of the sum of the two changes' squares. That covers the sampling of the Brillouin zone alone, and not along a₂ and a₃, where both meshes have the same count. The last column has each value with r²SCAN+rVV10's own gap, and so shows how much it hangs on the functional. Neither covers excitons, local fields or the lattice's motion.

|  | Finer mesh | Coarser mesh | Gap raised by its error bar | ± | With no shift |
| --- | --- | --- | --- | --- | --- |
| Mean electronic permittivity after the shift | 3.414 | 3.409 | 3.411 | 0.006 | 3.665 |
| Least principal permittivity | 3.259 | 3.254 | 3.256 | 0.006 | 3.486 |
| Greatest principal permittivity | 3.514 | 3.509 | 3.510 | 0.006 | 3.777 |
| Mean index at 589 nm | 1.8836 | 1.8822 | 1.8824 | 0.0019 | 1.9665 |
| Birefringence at 589 nm without local fields | 0.0741 | 0.0740 | 0.0739 | 0.0001 | 0.0838 |
| Abbe number | 33.6 | 33.7 | 33.8 | 0.2 | 24.1 |
| Energy at which absorption first reaches 1 per µm (eV) | 4.999 | 5.005 | 5.013 | 0.015 | 4.089 |
| Absorption 0.5 eV above the least direct gap (1/µm) | 7.72 | 7.72 | 7.56 | 0.16 | 6.30 |
| Absorption 1 eV above the least direct gap (1/µm) | 27.17 | 23.44 | 26.93 | 3.73 | 22.79 |
| Reflectance at 589 nm (%) | 9.39 | 9.37 | 9.37 | 0.03 | 10.61 |

The error bar of HSE06's gaps is the 0.0149 eV between its two meshes, and covers the mesh alone.

### Ordering F3-376 (P1)

#### Set-up

The cell has 60 atoms, and these vectors in Å, which fix the axes x, y and z and all fractional coordinates: a₁ = (8.8493, -0.0017, 0.0010); a₂ = (-1.3059, 10.5897, 0.0001); a₃ = (-0.5296, -2.9868, 10.4958). The ground state is that of r²SCAN+rVV10 in VASP, at 600 eV on a 2×2×2 mesh, with 420 valence electrons.

```
       N       E                     dE             d eps       ncg     rms          rms(c)
DAV:   1    -0.847536494122E+03   -0.84754E+03   -0.10961E+01  6248   0.162E+01    0.160E+01
DAV:   2    -0.847541017757E+03   -0.45236E-02   -0.98623E-01  7112   0.415E+00    0.922E+00
DAV:   3    -0.847543875904E+03   -0.28581E-02   -0.46691E-01  7440   0.280E+00    0.162E+00
DAV:   4    -0.847521582302E+03    0.22294E-01   -0.94626E-02  7384   0.135E+00    0.683E-01
DAV:   5    -0.847520438107E+03    0.11442E-02   -0.46642E-02  7872   0.805E-01    0.254E-01
DAV:   6    -0.847520211615E+03    0.22649E-03   -0.30318E-03  7384   0.322E-01    0.154E-01
DAV:   7    -0.847520338902E+03   -0.12729E-03   -0.17409E-03  7848   0.161E-01    0.107E-01
DAV:   8    -0.847520281820E+03    0.57083E-04   -0.18799E-04  5664   0.944E-02    0.328E-02
DAV:   9    -0.847520294476E+03   -0.12657E-04   -0.16751E-04  5744   0.435E-02
   1 F= -.84752029E+03 E0= -.84752029E+03  d E =-.480880E-28
```

Its density was then held while many empty bands were found on other meshes. ε₂ is the sum of the squared dipoles of all the vertical transitions at each energy, integrated by tetrahedra, and ε₁ follows from it by the Kramers–Kronig relation. This treats electrons and holes as independent, so it has no excitons, no local fields and no transitions that need a phonon. These are the optical run's main settings.

```
ENCUT = 600
NBANDS = 486
ISMEAR = -5
SIGMA = 0.03
METAGGA = R2SCAN
LUSE_VDW = True
BPARAM = 11.95
CPARAM = 0.0093
ICHARG = 11
LOPTICS = True
OMEGAMAX = 120
NEDOS = 12001
CSHIFT = 1e-06
```

#### Convergence

On the 2×2×2 mesh VASP's real part begins with the static tensor:

```
  frequency dependent      REAL DIELECTRIC FUNCTION (independent particle, no local field effects) density-density
     E(ev)        X           Y           Z          XY          YZ          ZX
    0.000000    3.609500    3.728266    3.625316   -0.029583   -0.001703   -0.140242
```

On the 3×2×2 mesh VASP's real part begins with the static tensor:

```
  frequency dependent      REAL DIELECTRIC FUNCTION (independent particle, no local field effects) density-density
     E(ev)        X           Y           Z          XY          YZ          ZX
    0.000000    3.614702    3.732786    3.629260   -0.028764   -0.001700   -0.140663
```

| Mesh | Distinct points | Bands | Complete to (eV) | Least direct gap (eV) | ε₁(0) along x | Along y | Along z | Mean |
| --- | --- | --- | --- | --- | --- | --- | --- | --- |
| 2×2×2 | 8 | 496 | 21.89 | 3.946 | 3.610 | 3.728 | 3.625 | 3.654 |
| 3×2×2 | 8 | 496 | 21.84 | 3.946 | 3.615 | 3.733 | 3.629 | 3.659 |

A run is complete up to its top band's lowest level, measured from the valence top. VASP rounds the number of bands up to suit its processors, so two meshes can have unlike numbers. The finer mesh is the one used from here on. As a check, the static limit was also summed directly from the dipoles at the mesh's points, as ε = 1 + (8π e²/V) Σ w r²/ΔE, where r² is the squared dipole as a mean over x, y and z, with e² = 14.400 eV Å, V = 983.57 Å³ and w each point's weight with its spins. That gives 3.653, against 3.659 from VASP. Up to 19 eV, where both runs are complete, this sum is 3.409 on the coarser mesh and 3.409 on the finer. The table shows how this sum and the oscillator strengths build up with the transitions' energy.

| Up to (eV) | ε₁(0) so far | Electrons' worth of strength |
| --- | --- | --- |
| 4 | 1.000 | 0.00 |
| 5 | 1.101 | 1.61 |
| 6 | 1.447 | 9.14 |
| 7 | 1.772 | 18.91 |
| 8 | 2.020 | 28.76 |
| 9 | 2.237 | 40.07 |
| 10 | 2.536 | 59.27 |
| 11 | 2.752 | 76.17 |
| 12 | 2.901 | 90.12 |
| 14 | 3.094 | 113.00 |
| 16 | 3.217 | 132.82 |
| 18 | 3.344 | 158.84 |
| 20 | 3.475 | 192.66 |
| 22 | 3.553 | 216.88 |
| 24 | 3.600 | 234.74 |
| 26 | 3.631 | 248.57 |
| 28 | 3.639 | 252.65 |
| 30 | 3.644 | 255.51 |
| all | 3.653 | 263.16 |

A complete set of bands would give about the cell's 420 electrons, so 157 are missing, all in transitions above 21.84 eV. One electron's strength at the energy ΔE adds (4π e² ħ²/mV)/ΔE² = 1.40 eV²/ΔE² to the static permittivity. So the permittivity here is too low, by at most 157 × 1.40/21.84² = 0.46, and by less as far as those transitions lie higher.

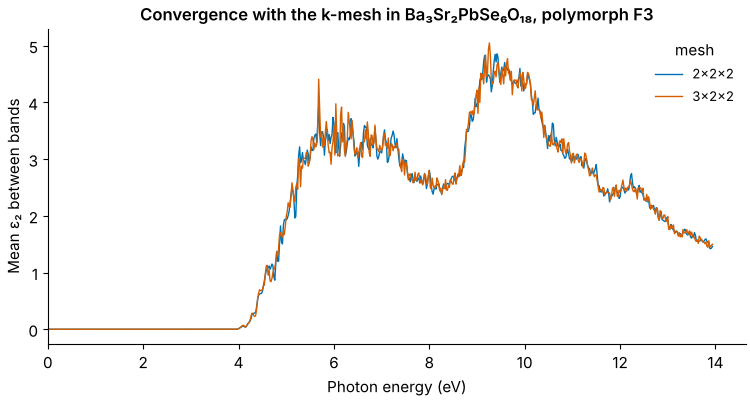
Ordering F3-376 (P1). The mean ε₂ of transitions between bands on each k-mesh, as calculated, with no shift and no further smoothing.

#### The gap

The band edges were sought on the finer mesh and in a further run at the held density, at Γ and at the band edges' own points. These are VASP's levels in eV round the gap, where the edges and the least direct gap lie.

```
 k-point     1 :       0.0000    0.0000    0.5000
  band No.  band energies     occupation
    209       2.4225      2.00000
    210       2.6292      2.00000
    211       6.5752      0.00000
    212       6.8106      0.00000
```

So r²SCAN+rVV10 has the valence top at (0, 0, 0.5) and the conduction bottom at (0, 0, 0.5), and its gap is 6.5752 − 2.6292 = 3.946 eV. The least direct gap is 3.946 eV, at (0, 0, 0.5).

A semilocal functional tends to make gaps too narrow, so the levels were calculated again in the hybrid HSE06. A gap needs fewer k-points than a spectrum does. It was run at 500 eV on a 2×2×2 mesh, with the band edges' own points added at no weight where the mesh lacks them. r²SCAN was run first with the same settings and no rVV10, to give the starting orbitals and a gap to compare with.

```
 k-point     5 :       0.0000    0.0000    0.5000
  band No.  band energies     occupation
    209       2.4385      2.00000
    210       2.6448      2.00000
    211       6.6247      0.00000
    212       6.8583      0.00000
```

Its gap is 6.6247 − 2.6448 = 3.980 eV, and its least direct gap among these few points 3.980 eV. The hybrid then took these settings and cycles.

```
ENCUT = 500
NBANDS = 240
GGA = PE
LHFCALC = True
HFSCREEN = 0.20787
PRECFOCK = Fast
```

```
       N       E                     dE             d eps       ncg     rms          rms(c)
DAV:   1    -0.471383888926E+03   -0.47138E+03   -0.13412E+01  5512   0.175E+01    0.542E+00
DAV:   2    -0.471447735734E+03   -0.63847E-01   -0.87577E-01  6672   0.461E+00    0.733E+00
DAV:   3    -0.471409972952E+03    0.37763E-01   -0.14281E-01  6912   0.203E+00    0.696E+00
DAV:   4    -0.471391135734E+03    0.18837E-01   -0.32958E-02  5048   0.111E+00    0.560E+00
DAV:   5    -0.471383646956E+03    0.74888E-02   -0.12580E-02  4304   0.612E-01    0.438E+00
DAV:   6    -0.471380939444E+03    0.27075E-02   -0.60180E-03  3688   0.386E-01    0.340E+00
DAV:   7    -0.471379906949E+03    0.10325E-02   -0.22830E-03  2784   0.263E-01    0.259E+00
DAV:   8    -0.471379506804E+03    0.40015E-03   -0.13498E-03  2632   0.228E-01
   1 F= -.47137951E+03 E0= -.47137951E+03  d E =-.132973E-92
```

These are its levels at every point that was run.

```
 k-point     1 :       0.0000    0.0000    0.0000
  band No.  band energies     occupation
    209       1.8880      2.00000
    210       2.0626      2.00000
    211       6.9774      0.00000
    212       7.3201      0.00000
 k-point     2 :       0.5000    0.0000    0.0000
  band No.  band energies     occupation
    209       1.8693      2.00000
    210       2.0526      2.00000
    211       7.1052      0.00000
    212       7.2447      0.00000
 k-point     3 :       0.0000    0.5000    0.0000
  band No.  band energies     occupation
    209       1.9234      2.00000
    210       2.0398      2.00000
    211       7.0749      0.00000
    212       7.2425      0.00000
 k-point     4 :       0.5000    0.5000    0.0000
  band No.  band energies     occupation
    209       1.9131      2.00000
    210       2.0017      2.00000
    211       7.2775      0.00000
    212       7.3164      0.00000
 k-point     5 :       0.0000    0.0000    0.5000
  band No.  band energies     occupation
    209       1.8470      2.00000
    210       2.0913      2.00000
    211       6.9383      0.00000
    212       7.1909      0.00000
 k-point     6 :       0.5000    0.0000    0.5000
  band No.  band energies     occupation
    209       1.8699      2.00000
    210       2.0596      2.00000
    211       7.0341      0.00000
    212       7.3495      0.00000
 k-point     7 :       0.0000    0.5000    0.5000
  band No.  band energies     occupation
    209       1.9109      2.00000
    210       2.0748      2.00000
    211       7.0483      0.00000
    212       7.2542      0.00000
 k-point     8 :       0.5000    0.5000    0.5000
  band No.  band energies     occupation
    209       1.9169      2.00000
    210       2.0282      2.00000
    211       7.1091      0.00000
    212       7.2077      0.00000
```

The valence top lies at (0, 0, 0.5) and the conduction bottom at (0, 0, 0.5), so the gap is 6.9383 − 2.0913 = 4.847 eV. Among these points the least direct gap is 4.847 eV, at (0, 0, 0.5). At the same settings the hybrid thus changes the gap by +0.867 eV. Those settings, with no rVV10, a lower cutoff and fewer points, take the gap from r²SCAN+rVV10's 3.946 to 3.980 eV, which no error bar here covers. Against the gap of the spectrum's own bands, HSE06's lies 4.8470 − 3.9460 = 0.9010 eV higher. Moving all their empty levels up by that puts their least direct gap at 3.946 + 0.901 = 4.85 eV.

For an error bar both were run again on a 1×1×1 mesh. First r²SCAN, then HSE06:

```
 k-point     2 :       0.0000    0.0000    0.5000
  band No.  band energies     occupation
    209       2.4389      2.00000
    210       2.6455      2.00000
    211       6.6253      0.00000
    212       6.8594      0.00000
```

```
 k-point     2 :       0.0000    0.0000    0.5000
  band No.  band energies     occupation
    209       1.8341      2.00000
    210       2.0767      2.00000
    211       6.9443      0.00000
    212       7.1974      0.00000
```

Here the gaps are 6.6253 − 2.6455 = 3.980 eV and 6.9443 − 2.0767 = 4.868 eV, so the hybrid's change is +0.888 eV. HSE06's gaps on the two meshes differ by |4.8470 − 4.8676| = 0.0206 eV.

Heavy atoms' orbitals make up part of the band edges, so r²SCAN was also run with spinors and spin–orbit coupling, self-consistently on a 2×1×1 mesh with the band edges' own points added. These are the edges without the coupling, and then with it, where each level holds one electron.

```
 k-point     3 :       0.0000    0.0000    0.5000
  band No.  band energies     occupation
    209       2.4392      2.00000
    210       2.6437      2.00000
    211       6.6244      0.00000
    212       6.8581      0.00000
```

```
 k-point     3 :       0.0000    0.0000    0.5000
  band No.  band energies     occupation
    417       2.4405      1.00000
    418       2.4405      1.00000
    419       2.6460      1.00000
    420       2.6460      1.00000
    421       6.5124      0.00000
    422       6.5124      0.00000
    423       6.8171      0.00000
    424       6.8171      0.00000
```

The gap goes from 6.6244 − 2.6437 = 3.981 eV to 6.5124 − 2.6460 = 3.866 eV, a change of -0.114 eV. Added to HSE06's gap, that gives 4.73 eV. The spectrum below leaves the coupling out.

#### Which transitions are allowed

A transition's oscillator strength along an axis is f = ΔE |r|² / (ħ²/2m), with r the dipole between its two states, read from VASP's file WAVEDER. It is added up over degenerate levels, for one spin. ħ²/2m is 3.810 eV Å². Here and below, physical constants are CODATA's. V1 is the highest filled band and C1 the lowest empty one. Here a transition counts as allowed if f reaches 0.05 along some axis, as forbidden if it stays under 0.001, and as weak in between. These are the lowest at the points of the further run, among those from at most the 11 highest filled bands to at most the 7 lowest empty ones, with r²SCAN+rVV10's own energies.

At (0, 0, 0.5):

| ΔE (eV) | From | To | r² along x, y, z (Å²) | f along x | f along y | f along z | Kind |
| --- | --- | --- | --- | --- | --- | --- | --- |
| 3.946 | V1 (O p 70% and Pb s 13%) | C1 (O p 38%, Se p 26% and Se d 14%) | 0.0017, 0.0068, 0.0000 | 0.0018 | 0.0070 | 0.0000 | weak |
| 4.153 | V2 (O p 73%) | C1 (O p 38%, Se p 26% and Se d 14%) | 0.0267, 0.0031, 0.0228 | 0.0291 | 0.0033 | 0.0248 | weak |
| 4.181 | V1 (O p 70% and Pb s 13%) | C2 (O p 41%, Se p 29% and Se d 16%) | 0.0394, 0.0082, 0.0378 | 0.0432 | 0.0090 | 0.0415 | weak |
| 4.205 | V3 (O p 77% and Se p 13%) | C1 (O p 38%, Se p 26% and Se d 14%) | 0.0226, 0.0000, 0.0038 | 0.0249 | 0.0000 | 0.0042 | weak |
| 4.267 | V4 (O p 75% and Se p 14%) | C1 (O p 38%, Se p 26% and Se d 14%) | 0.0067, 0.0078, 0.0000 | 0.0076 | 0.0088 | 0.0000 | weak |
| 4.283 | V5 (O p 73% and Se p 16%) | C1 (O p 38%, Se p 26% and Se d 14%) | 0.0140, 0.0067, 0.0699 | 0.0157 | 0.0076 | 0.0786 | allowed |
| 4.298 | V6 (O p 76% and Se p 13%) | C1 (O p 38%, Se p 26% and Se d 14%) | 0.0111, 0.0122, 0.0237 | 0.0125 | 0.0138 | 0.0267 | weak |
| 4.365 | V7 (O p 76% and Se p 14%) | C1 (O p 38%, Se p 26% and Se d 14%) | 0.0179, 0.0321, 0.0167 | 0.0205 | 0.0368 | 0.0192 | weak |
| 4.366 | V1 (O p 70% and Pb s 13%) | C3 (O p 37%, Se p 26%, Se d 12% and Pb p 12%) | 0.0002, 0.0035, 0.0001 | 0.0003 | 0.0040 | 0.0001 | weak |
| 4.388 | V2 (O p 73%) | C2 (O p 41%, Se p 29% and Se d 16%) | 0.0015, 0.0002, 0.0088 | 0.0017 | 0.0002 | 0.0101 | weak |
| 4.409 | V8 (O p 77% and Se p 13%) | C1 (O p 38%, Se p 26% and Se d 14%) | 0.0032, 0.0037, 0.0067 | 0.0037 | 0.0043 | 0.0078 | weak |
| 4.435 | V9 (O p 79% and Se p 10%) | C1 (O p 38%, Se p 26% and Se d 14%) | 0.0018, 0.0012, 0.0002 | 0.0022 | 0.0014 | 0.0002 | weak |

At Γ:

| ΔE (eV) | From | To | r² along x, y, z (Å²) | f along x | f along y | f along z | Kind |
| --- | --- | --- | --- | --- | --- | --- | --- |
| 4.013 | V1 (O p 70% and Pb s 15%) | C1 (O p 43%, Se p 25% and Se d 16%) | 0.0119, 0.0070, 0.0068 | 0.0125 | 0.0074 | 0.0071 | weak |
| 4.155 | V2 (O p 72% and Se p 10%) | C1 (O p 43%, Se p 25% and Se d 16%) | 0.0125, 0.0011, 0.0105 | 0.0136 | 0.0012 | 0.0115 | weak |
| 4.203 | V3 (O p 76% and Se p 13%) | C1 (O p 43%, Se p 25% and Se d 16%) | 0.0001, 0.0008, 0.0012 | 0.0001 | 0.0009 | 0.0013 | weak |
| 4.308 | V4 (O p 75% and Se p 15%) | C1 (O p 43%, Se p 25% and Se d 16%) | 0.0150, 0.0109, 0.0107 | 0.0170 | 0.0123 | 0.0121 | weak |
| 4.321 | V5 (O p 77% and Se p 12%) | C1 (O p 43%, Se p 25% and Se d 16%) | 0.0019, 0.0031, 0.0029 | 0.0022 | 0.0035 | 0.0033 | weak |
| 4.347 | V1 (O p 70% and Pb s 15%) | C2 (O p 35%, Se p 28%, Se d 13% and Pb p 10%) | 0.0000, 0.0004, 0.0069 | 0.0000 | 0.0005 | 0.0079 | weak |
| 4.366 | V6 (O p 76% and Se p 14%) | C1 (O p 43%, Se p 25% and Se d 16%) | 0.0467, 0.0283, 0.0505 | 0.0536 | 0.0324 | 0.0578 | allowed |
| 4.393 | V1 (O p 70% and Pb s 15%) | C3 (O p 34%, Se p 28%, Se d 12% and Pb p 11%) | 0.0402, 0.0052, 0.0092 | 0.0463 | 0.0059 | 0.0106 | weak |
| 4.394 | V7 (O p 75% and Se p 14%) | C1 (O p 43%, Se p 25% and Se d 16%) | 0.0000, 0.0000, 0.0002 | 0.0000 | 0.0000 | 0.0003 | forbidden |
| 4.433 | V8 (O p 76% and Se p 12%) | C1 (O p 43%, Se p 25% and Se d 16%) | 0.0000, 0.0000, 0.0013 | 0.0000 | 0.0000 | 0.0015 | weak |
| 4.458 | V9 (O p 79% and Se p 11%) | C1 (O p 43%, Se p 25% and Se d 16%) | 0.0061, 0.0036, 0.0085 | 0.0071 | 0.0043 | 0.0099 | weak |
| 4.489 | V2 (O p 72% and Se p 10%) | C2 (O p 35%, Se p 28%, Se d 13% and Pb p 10%) | 0.0020, 0.0008, 0.0000 | 0.0023 | 0.0010 | 0.0000 | weak |

The lowest transition, at (0, 0, 0.5), goes from O p 70% and Pb s 13% to O p 38%, Se p 26% and Se d 14%. It is weak, with f = 0.007 along y. The lowest allowed one at the points listed lies 0.337 eV higher, at (0, 0, 0.5).

#### The spectrum

These are rows of VASP's imaginary part, every 0.1 eV and then every 0.5, on the 3×2×2 mesh, from just under the gap, before any shift.

```
  frequency dependent IMAGINARY DIELECTRIC FUNCTION (independent particle, no local field effects) density-density
     E(ev)      X         Y         Z        XY        YZ        ZX
    3.700000    0.000000    0.000000    0.000000    0.000000    0.000000    0.000000
    3.800000    0.000000    0.000000    0.000000    0.000000    0.000000    0.000000
    3.900000    0.000000    0.000000    0.000000    0.000000    0.000000    0.000000
    4.000000    0.013090    0.008112    0.009436   -0.006138    0.004037   -0.009287
    4.100000    0.097850    0.040873    0.073289   -0.025754    0.026799   -0.072153
    4.200000    0.142256    0.061771    0.086925   -0.065624    0.040116   -0.089733
    4.300000    0.375971    0.172090    0.320761   -0.103688    0.104408   -0.171954
    4.400000    0.549173    0.404451    0.653505   -0.244579    0.316560   -0.276873
    4.500000    0.773488    0.476199    0.840381   -0.436097    0.339536   -0.254921
    4.600000    1.458449    0.768139    1.236318   -0.260033    0.653452   -0.372271
    4.700000    0.912847    0.705143    0.952601   -0.229647    0.264654   -0.338402
    4.800000    1.327215    1.507263    1.326856   -0.245240    0.080059    0.019213
    4.900000    1.452187    2.045815    1.354582    0.177614   -0.221719   -0.352347
    5.000000    1.619822    2.438445    1.952476    0.125525   -0.340082   -0.184908
    5.100000    1.928180    3.031226    2.182164    0.398204   -0.312085   -0.122584
    5.200000    2.349806    2.846812    2.398487    0.182118   -0.309689    0.179306
    5.300000    1.972582    3.273168    2.195101    0.354596   -0.350728    0.068991
    5.400000    2.632608    3.796129    2.574828    0.455603   -0.768910   -0.131765
    5.500000    2.872623    2.876419    3.307790    0.263832   -0.534602    0.615465
    5.600000    3.028653    3.875788    2.782070    0.475599   -0.765709   -0.043952
    5.700000    3.546195    4.801122    3.063396    1.266016   -0.624266   -0.222466
    5.800000    2.737514    3.868812    3.009215    0.292913   -0.614683    0.201312
    5.900000    2.799951    3.994169    2.566027    0.154558   -0.363814    0.154577
    6.000000    3.295332    4.615412    3.479328   -0.153008   -1.050853    0.320398
    6.100000    3.194703    3.213924    3.043783    0.308608   -0.089832    0.043095
    6.200000    3.013535    4.055832    3.895909   -0.046515   -0.247886   -0.093302
    6.300000    3.887129    4.237419    3.616587   -0.133701   -0.172396   -0.348616
    6.400000    3.681325    2.990380    3.703909   -0.275131   -0.051017   -0.335536
    6.500000    3.035706    3.018762    2.904876   -0.143828   -0.032605   -0.294329
    6.600000    3.173952    3.298366    2.715139   -0.168073    0.130435   -0.384513
    6.700000    3.430322    3.705866    4.234869   -0.399682    0.172811   -0.420900
    6.800000    3.242811    3.217938    3.779983   -0.308712    0.242018   -0.842889
    6.900000    2.895885    3.495062    3.047786   -0.402347    0.370300   -0.845457
    7.000000    2.791732    3.507711    3.208370   -0.135345   -0.103365   -0.698448
    7.100000    3.104187    3.689574    3.278142   -0.315613    0.210062   -0.772192
    7.200000    3.090718    3.438868    3.291004   -0.223331    0.149202   -0.576732
    7.300000    3.178441    3.344656    3.050387   -0.132733    0.213558   -0.637955
    7.400000    2.673849    3.186842    2.866834   -0.048965   -0.028136   -0.568922
    7.500000    2.820265    2.997968    2.973684   -0.164290    0.074286   -0.328425
    7.600000    2.529553    3.283158    2.459662   -0.005644   -0.143909   -0.424660
    7.700000    2.676429    3.300970    2.465769    0.024840   -0.146839   -0.595588
    7.800000    2.455916    2.998827    2.362911   -0.124407   -0.058323   -0.483722
    7.900000    2.625152    2.939160    2.556444   -0.139030   -0.145362   -0.571423
    8.000000    2.984399    3.054880    2.614076   -0.158825    0.010682   -0.523627
    8.100000    2.434251    2.541261    2.608859   -0.041675    0.034454   -0.404044
    8.200000    2.425919    2.602055    2.583642   -0.065224   -0.018145   -0.432016
    8.300000    2.407372    2.832092    2.393196   -0.230236    0.144711   -0.465021
    8.400000    2.784681    2.441395    2.423505   -0.353352    0.254903   -0.450932
    8.500000    2.538157    2.474097    2.597215   -0.163557    0.091985   -0.513209
    8.600000    2.593434    2.501656    2.881294   -0.190845    0.286074   -0.662982
    8.700000    2.712284    3.059826    2.905879   -0.395487    0.212384   -0.584734
    8.800000    3.708370    3.114415    3.563226   -0.431073    0.580049   -0.503749
    8.900000    3.837786    3.635143    4.201417   -0.505818    0.453814   -0.204079
    9.000000    4.681648    3.723045    4.462951   -0.686836    0.573488   -0.884734
    9.100000    4.559490    3.852412    4.866570   -0.444067    0.739194   -0.443987
    9.200000    4.660657    3.645113    4.524792   -0.358327    0.499691    0.236510
    9.300000    4.663341    3.861641    4.538635   -0.343115    0.271769    0.371067
    9.400000    4.677255    4.060859    4.597493   -0.094096    0.194157    0.172042
    9.500000    4.306677    3.843998    4.509334    0.094510   -0.005840    0.523614
    9.600000    4.765441    4.305368    4.254487   -0.129058    0.256107    0.375116
    9.700000    4.586366    4.027714    4.424247    0.093525    0.341384    0.566083
    9.800000    4.342791    4.702964    4.193617    0.247500    0.212601    0.237031
    9.900000    4.569315    4.236347    4.158757   -0.165883    0.125140   -0.308979
   10.000000    4.542519    3.979310    3.902425   -0.080180    0.249192    0.303397
   10.100000    4.693199    3.857656    4.243415    0.070303   -0.377419    0.341637
   10.200000    4.153155    3.991631    4.161325   -0.039873   -0.184232    0.317080
   10.300000    3.853111    3.533136    4.139038   -0.156624    0.081025   -0.007578
   10.400000    3.403742    3.465682    3.185519    0.115803   -0.159299   -0.131971
   10.500000    3.364070    3.229844    3.304298   -0.003627    0.006674   -0.196842
   10.600000    3.158096    3.416566    3.126446   -0.290552    0.133601   -0.332033
   10.700000    2.807656    3.178212    3.368794   -0.101890    0.110178   -0.381441
   10.800000    3.207305    3.239199    3.121065   -0.108336    0.207395   -0.232901
   10.900000    3.308136    3.293022    3.239058   -0.002898   -0.009779   -0.352062
   11.000000    3.151139    3.155799    3.181823    0.043550    0.034471   -0.074761
   11.100000    3.147062    3.164425    3.294747   -0.199409    0.109738   -0.356947
   11.200000    2.877591    3.083823    2.921558    0.145010   -0.162201    0.140691
   11.300000    3.023121    2.907990    2.973600    0.012133    0.027545    0.244719
   11.400000    2.727968    2.941348    2.721685    0.201806   -0.273316    0.262123
   11.500000    2.760195    2.676483    2.663283    0.312296    0.037341    0.319890
   11.600000    2.353326    2.644290    2.411696    0.081888   -0.084821    0.146471
   11.700000    2.326049    2.624841    2.247362    0.146383   -0.043156    0.145311
   11.800000    2.394036    2.252549    2.215668    0.097334   -0.028273    0.294967
   11.900000    2.526004    2.415400    2.472446    0.136993   -0.097062    0.173883
   12.000000    2.644638    2.116013    2.444798    0.213044   -0.068326    0.215695
   12.100000    2.645986    2.179411    2.330700    0.088058    0.022690    0.223276
   12.200000    2.672008    2.188961    2.607471   -0.003599    0.084547    0.362253
   12.300000    2.589152    2.162690    2.477337    0.065617    0.203528    0.314731
   12.400000    2.688335    2.382221    2.447302   -0.033884    0.213554    0.086250
   12.500000    2.288450    2.109765    2.212398   -0.004518    0.131726   -0.042610
   12.600000    2.390960    2.265413    2.435635   -0.026501   -0.090114    0.108330
   12.700000    2.117963    2.047911    2.139132    0.064476   -0.011163    0.032520
   12.800000    1.955237    1.989128    1.906426   -0.071540    0.020154   -0.070785
   12.900000    1.913156    2.041105    1.833688   -0.036655   -0.004271    0.025129
   13.000000    1.910350    2.136201    2.134483   -0.029256   -0.020671    0.089125
   13.100000    1.668725    1.826251    1.728059    0.031668   -0.115944   -0.011241
   13.200000    1.626380    1.979200    1.647364    0.025905   -0.218207   -0.024931
   13.300000    1.556977    1.729849    1.517294    0.066894   -0.130815    0.030579
   13.400000    1.784667    1.742933    1.744678    0.051372   -0.118868    0.096023
   13.500000    1.672406    2.003344    1.835586    0.106245   -0.142334    0.009514
   13.600000    1.553124    1.591182    1.481234    0.077141   -0.098410    0.089906
   13.700000    1.510126    1.551858    1.558685    0.041275   -0.051453    0.089529
   13.800000    1.508214    1.643099    1.458831    0.080635   -0.101751    0.016985
   13.900000    1.401378    1.538868    1.399357   -0.026192   -0.046742   -0.041507
   14.000000    1.454618    1.615689    1.474537   -0.004441   -0.063136   -0.004305
   14.500000    1.412010    1.245026    1.507646   -0.044004    0.074680   -0.167429
   15.000000    1.635463    1.469945    1.517412   -0.018428    0.028747    0.037862
   15.500000    1.383812    1.530267    1.364753    0.049958   -0.117037   -0.005591
   16.000000    1.419874    1.588215    1.427197   -0.067246   -0.042978   -0.082161
   16.500000    1.486730    1.877607    1.661131    0.145383   -0.063193    0.084829
   17.000000    1.584699    1.626302    1.536272    0.129135   -0.140560    0.117122
   17.500000    1.859277    1.871931    1.891708    0.130069   -0.174815    0.215082
   18.000000    1.823486    1.600583    1.752754   -0.015389    0.022807    0.042586
   18.500000    2.114921    1.816454    2.059707   -0.254745    0.064575   -0.097948
   19.000000    2.407871    2.194632    2.172955   -0.230122    0.298802   -0.193795
   19.500000    1.840834    1.917623    1.943784   -0.013597    0.003742   -0.017431
   20.000000    1.887565    1.790902    1.910402    0.008674   -0.026648    0.136739
   20.500000    1.412977    1.542168    1.322410    0.165419   -0.074670    0.003049
   21.000000    1.151702    1.198117    1.228681    0.024086   -0.039687   -0.006630
   21.500000    1.079002    1.121268    1.072234    0.003253   -0.022127   -0.051975
```

Every transition under 30 eV was moved up by the 0.901 eV that brings the gap to HSE06's, with its dipole kept, and ε₁ was found again. That takes the mean static permittivity from 3.66 to 3.41, with principal values from 3.26 to 3.51.

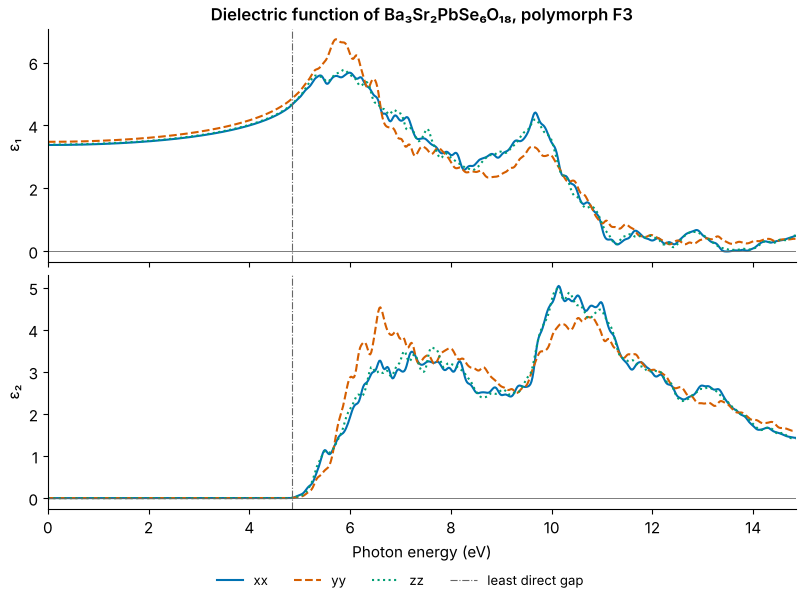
Ordering F3-376 (P1). The real (top) and imaginary (bottom) diagonal parts of the dielectric tensor from independent transitions in r²SCAN+rVV10, moved up by 0.90 eV to HSE06's gap, smoothed by 0.05 eV.

The table gives the tensor that results, in the axes above, each value as a mean over 0.02 eV. The complex index is n + ik = √ε, the absorption coefficient is α = 4πk/λ, and the reflectance face on is |(√ε − 1)/(√ε + 1)|². In the table n, k and α are those of the mean of the tensor's diagonal, and R is the mean over its three principal polarisations.

| Energy (eV) | ε₁ xx | ε₁ yy | ε₁ zz | ε₁ xy | ε₁ xz | ε₁ yz | ε₂ xx | ε₂ yy | ε₂ zz | ε₂ xy | ε₂ xz | ε₂ yz | n | k | α (1/µm) | R (%) |
| --- | --- | --- | --- | --- | --- | --- | --- | --- | --- | --- | --- | --- | --- | --- | --- | --- |
| 0.0 | 3.38 | 3.48 | 3.39 | -0.03 | -0.12 | 0.00 | 0.00 | 0.00 | 0.00 | 0.00 | 0.00 | 0.00 | 1.848 | 0.000 | 0.00 | 8.9 |
| 0.5 | 3.38 | 3.48 | 3.40 | -0.03 | -0.12 | 0.00 | 0.00 | 0.00 | 0.00 | 0.00 | 0.00 | 0.00 | 1.850 | 0.000 | 0.00 | 8.9 |
| 1.0 | 3.40 | 3.51 | 3.42 | -0.03 | -0.13 | 0.00 | 0.00 | 0.00 | 0.00 | 0.00 | 0.00 | 0.00 | 1.855 | 0.000 | 0.00 | 9.0 |
| 1.5 | 3.44 | 3.55 | 3.45 | -0.03 | -0.13 | 0.00 | 0.00 | 0.00 | 0.00 | 0.00 | 0.00 | 0.00 | 1.865 | 0.000 | 0.00 | 9.1 |
| 2.0 | 3.49 | 3.60 | 3.51 | -0.03 | -0.13 | 0.00 | 0.00 | 0.00 | 0.00 | 0.00 | 0.00 | 0.00 | 1.880 | 0.000 | 0.00 | 9.3 |
| 2.5 | 3.57 | 3.69 | 3.58 | -0.03 | -0.14 | 0.00 | 0.00 | 0.00 | 0.00 | 0.00 | 0.00 | 0.00 | 1.900 | 0.000 | 0.00 | 9.6 |
| 3.0 | 3.67 | 3.80 | 3.68 | -0.03 | -0.15 | 0.00 | 0.00 | 0.00 | 0.00 | 0.00 | 0.00 | 0.00 | 1.927 | 0.000 | 0.00 | 10.0 |
| 3.5 | 3.80 | 3.95 | 3.82 | -0.03 | -0.16 | 0.00 | 0.00 | 0.00 | 0.00 | 0.00 | 0.00 | 0.00 | 1.964 | 0.000 | 0.00 | 10.6 |
| 3.9 | 3.95 | 4.11 | 3.97 | -0.03 | -0.18 | 0.00 | 0.00 | 0.00 | 0.00 | 0.00 | 0.00 | 0.00 | 2.003 | 0.000 | 0.00 | 11.1 |
| 4.0 | 4.00 | 4.16 | 4.02 | -0.04 | -0.19 | 0.00 | 0.00 | 0.00 | 0.00 | 0.00 | 0.00 | 0.00 | 2.014 | 0.000 | 0.00 | 11.3 |
| 4.1 | 4.04 | 4.21 | 4.07 | -0.04 | -0.19 | 0.00 | 0.00 | 0.00 | 0.00 | 0.00 | 0.00 | 0.00 | 2.027 | 0.000 | 0.00 | 11.5 |
| 4.2 | 4.10 | 4.27 | 4.12 | -0.04 | -0.20 | 0.00 | 0.00 | 0.00 | 0.00 | 0.00 | 0.00 | 0.00 | 2.040 | 0.000 | 0.00 | 11.7 |
| 4.3 | 4.16 | 4.33 | 4.18 | -0.04 | -0.21 | 0.00 | 0.00 | 0.00 | 0.00 | 0.00 | 0.00 | 0.00 | 2.055 | 0.000 | 0.00 | 11.9 |
| 4.4 | 4.22 | 4.40 | 4.24 | -0.04 | -0.21 | 0.00 | 0.00 | 0.00 | 0.00 | 0.00 | 0.00 | 0.00 | 2.071 | 0.000 | 0.00 | 12.2 |
| 4.5 | 4.29 | 4.48 | 4.32 | -0.05 | -0.22 | 0.00 | 0.00 | 0.00 | 0.00 | 0.00 | 0.00 | 0.00 | 2.089 | 0.000 | 0.00 | 12.4 |
| 4.6 | 4.37 | 4.57 | 4.40 | -0.05 | -0.24 | 0.01 | 0.00 | 0.00 | 0.00 | 0.00 | 0.00 | 0.00 | 2.109 | 0.000 | 0.00 | 12.7 |
| 4.7 | 4.47 | 4.67 | 4.49 | -0.06 | -0.25 | 0.01 | 0.00 | 0.00 | 0.00 | 0.00 | 0.00 | 0.00 | 2.132 | 0.000 | 0.00 | 13.0 |
| 4.8 | 4.58 | 4.78 | 4.61 | -0.07 | -0.28 | 0.02 | 0.00 | 0.00 | 0.00 | 0.00 | 0.00 | 0.00 | 2.158 | 0.000 | 0.00 | 13.4 |
| 4.9 | 4.74 | 4.93 | 4.76 | -0.09 | -0.32 | 0.04 | 0.01 | 0.01 | 0.01 | -0.01 | -0.01 | 0.00 | 2.193 | 0.002 | 0.11 | 13.9 |
| 5.0 | 4.87 | 5.07 | 4.90 | -0.10 | -0.33 | 0.05 | 0.10 | 0.04 | 0.07 | -0.03 | -0.07 | 0.03 | 2.224 | 0.016 | 0.79 | 14.4 |
| 5.1 | 5.11 | 5.30 | 5.13 | -0.16 | -0.38 | 0.10 | 0.14 | 0.06 | 0.09 | -0.06 | -0.09 | 0.04 | 2.276 | 0.021 | 1.09 | 15.2 |
| 5.2 | 5.17 | 5.44 | 5.34 | -0.13 | -0.34 | 0.11 | 0.35 | 0.17 | 0.30 | -0.10 | -0.17 | 0.10 | 2.307 | 0.059 | 3.13 | 15.6 |
| 5.3 | 5.56 | 5.86 | 5.69 | -0.26 | -0.46 | 0.24 | 0.54 | 0.40 | 0.64 | -0.24 | -0.27 | 0.31 | 2.391 | 0.110 | 5.92 | 16.9 |
| 5.4 | 5.62 | 5.79 | 5.53 | 0.03 | -0.28 | -0.05 | 0.78 | 0.48 | 0.84 | -0.44 | -0.26 | 0.34 | 2.381 | 0.147 | 8.05 | 16.9 |
| 5.5 | 5.29 | 5.96 | 5.38 | 0.23 | -0.17 | -0.30 | 1.40 | 0.76 | 1.22 | -0.27 | -0.38 | 0.65 | 2.366 | 0.238 | 13.29 | 17.1 |
| 5.6 | 5.48 | 6.38 | 5.46 | 0.23 | -0.07 | -0.44 | 0.95 | 0.73 | 1.00 | -0.25 | -0.36 | 0.29 | 2.410 | 0.185 | 10.52 | 17.4 |
| 5.7 | 5.54 | 6.81 | 5.62 | 0.33 | -0.13 | -0.48 | 1.30 | 1.46 | 1.29 | -0.23 | 0.00 | 0.09 | 2.463 | 0.274 | 15.83 | 18.3 |
| 5.8 | 5.49 | 6.48 | 5.63 | 0.53 | -0.14 | -0.72 | 1.48 | 2.04 | 1.39 | 0.16 | -0.37 | -0.18 | 2.445 | 0.334 | 19.66 | 18.2 |
| 5.9 | 5.70 | 6.62 | 5.91 | 0.47 | -0.03 | -0.65 | 1.60 | 2.42 | 1.91 | 0.13 | -0.18 | -0.33 | 2.497 | 0.397 | 23.72 | 19.3 |
| 6.0 | 5.82 | 6.39 | 5.72 | 0.15 | 0.13 | -0.43 | 1.90 | 2.99 | 2.14 | 0.41 | -0.18 | -0.34 | 2.489 | 0.471 | 28.62 | 19.7 |
| 6.1 | 5.55 | 6.30 | 5.62 | 0.11 | 0.26 | -0.26 | 2.30 | 2.77 | 2.38 | 0.15 | 0.14 | -0.30 | 2.465 | 0.504 | 31.13 | 19.5 |
| 6.2 | 5.72 | 5.53 | 5.16 | 0.32 | -0.02 | -0.16 | 2.00 | 3.36 | 2.24 | 0.35 | 0.06 | -0.35 | 2.398 | 0.529 | 33.23 | 18.9 |
| 6.3 | 5.16 | 5.34 | 5.55 | 0.01 | -0.02 | -0.42 | 2.63 | 3.82 | 2.58 | 0.46 | -0.12 | -0.76 | 2.396 | 0.628 | 40.10 | 19.7 |
| 6.4 | 5.27 | 5.35 | 5.47 | 0.06 | -0.20 | -0.10 | 2.86 | 2.91 | 3.29 | 0.27 | 0.60 | -0.54 | 2.400 | 0.629 | 40.80 | 19.8 |
| 6.5 | 4.79 | 5.44 | 4.71 | 0.16 | -0.67 | -0.24 | 3.06 | 3.93 | 2.85 | 0.47 | -0.02 | -0.77 | 2.340 | 0.701 | 46.20 | 19.6 |
| 6.6 | 4.20 | 4.16 | 4.25 | -0.32 | -0.13 | 0.09 | 3.64 | 4.96 | 3.16 | 1.30 | -0.24 | -0.51 | 2.230 | 0.878 | 58.76 | 20.6 |
| 6.7 | 4.70 | 3.83 | 4.67 | -0.79 | -0.13 | 0.17 | 2.78 | 3.95 | 3.01 | 0.28 | 0.23 | -0.64 | 2.222 | 0.731 | 49.63 | 19.0 |
| 6.8 | 3.84 | 4.02 | 4.25 | -0.37 | -0.35 | 0.45 | 2.79 | 3.97 | 2.59 | 0.16 | 0.13 | -0.38 | 2.137 | 0.729 | 50.27 | 17.9 |
| 6.9 | 4.30 | 3.84 | 4.41 | -0.21 | -0.35 | 0.38 | 3.13 | 4.31 | 3.30 | -0.11 | 0.23 | -0.89 | 2.201 | 0.813 | 56.89 | 19.6 |
| 7.0 | 4.00 | 3.67 | 4.48 | -0.54 | -0.38 | 0.50 | 3.04 | 3.20 | 2.98 | 0.28 | 0.05 | -0.07 | 2.137 | 0.719 | 51.02 | 17.7 |
| 7.1 | 4.24 | 2.99 | 3.77 | -0.52 | -0.54 | 0.60 | 2.99 | 3.87 | 3.88 | -0.04 | -0.09 | -0.23 | 2.097 | 0.854 | 61.43 | 19.2 |
| 7.2 | 3.99 | 3.61 | 4.22 | -0.40 | -0.53 | 0.39 | 3.78 | 4.12 | 3.51 | -0.16 | -0.35 | -0.15 | 2.169 | 0.876 | 63.95 | 19.8 |
| 7.3 | 3.41 | 2.79 | 3.55 | -0.53 | -0.59 | 0.50 | 3.66 | 3.08 | 3.70 | -0.26 | -0.31 | -0.06 | 2.001 | 0.870 | 64.34 | 18.1 |
| 7.4 | 3.48 | 3.30 | 3.60 | -0.28 | -0.53 | 0.34 | 3.10 | 3.08 | 2.92 | -0.16 | -0.27 | -0.04 | 2.008 | 0.756 | 56.67 | 16.5 |
| 7.5 | 3.75 | 3.29 | 3.86 | -0.48 | -0.67 | 0.60 | 3.13 | 3.26 | 2.69 | -0.16 | -0.36 | 0.10 | 2.045 | 0.740 | 56.29 | 16.8 |
| 7.6 | 3.58 | 2.99 | 3.59 | -0.06 | -0.54 | 0.28 | 3.33 | 3.57 | 4.02 | -0.49 | -0.56 | 0.25 | 2.044 | 0.891 | 68.60 | 18.6 |
| 7.7 | 3.40 | 3.08 | 3.26 | -0.13 | -0.58 | 0.32 | 3.27 | 3.24 | 3.74 | -0.26 | -0.77 | 0.21 | 1.995 | 0.856 | 66.80 | 17.6 |
| 7.8 | 3.03 | 3.18 | 2.78 | -0.15 | -0.24 | 0.24 | 2.99 | 3.50 | 3.12 | -0.37 | -0.86 | 0.31 | 1.920 | 0.834 | 65.90 | 16.5 |
| 7.9 | 3.14 | 3.02 | 3.27 | -0.15 | -0.29 | 0.22 | 2.80 | 3.48 | 3.17 | -0.14 | -0.72 | -0.03 | 1.948 | 0.808 | 64.71 | 16.5 |
| 8.0 | 2.93 | 2.86 | 2.98 | -0.16 | 0.04 | 0.24 | 3.05 | 3.59 | 3.19 | -0.28 | -0.73 | 0.20 | 1.912 | 0.857 | 69.45 | 17.0 |
| 8.1 | 3.28 | 2.69 | 2.93 | -0.03 | 0.04 | -0.19 | 3.07 | 3.43 | 3.29 | -0.21 | -0.60 | 0.14 | 1.921 | 0.850 | 69.79 | 17.0 |
| 8.2 | 2.66 | 2.81 | 2.85 | 0.11 | -0.10 | 0.07 | 3.25 | 3.34 | 3.05 | -0.11 | -0.62 | 0.19 | 1.874 | 0.858 | 71.30 | 16.6 |
| 8.3 | 2.61 | 2.39 | 2.57 | -0.04 | 0.00 | 0.04 | 2.64 | 3.13 | 2.83 | -0.07 | -0.58 | -0.02 | 1.781 | 0.805 | 67.74 | 15.0 |
| 8.4 | 2.81 | 2.59 | 2.66 | 0.05 | 0.11 | -0.06 | 2.80 | 3.05 | 2.96 | -0.13 | -0.41 | 0.04 | 1.825 | 0.804 | 68.48 | 15.4 |
| 8.5 | 2.79 | 2.43 | 2.70 | -0.10 | 0.06 | 0.09 | 2.51 | 3.22 | 2.48 | 0.00 | -0.42 | -0.15 | 1.794 | 0.763 | 65.74 | 14.6 |
| 8.6 | 2.89 | 2.68 | 2.79 | -0.21 | 0.05 | 0.17 | 2.63 | 3.24 | 2.42 | 0.06 | -0.59 | -0.15 | 1.832 | 0.754 | 65.69 | 14.8 |
| 8.7 | 2.98 | 2.29 | 2.85 | -0.06 | 0.05 | 0.12 | 2.48 | 3.03 | 2.37 | -0.15 | -0.51 | -0.05 | 1.800 | 0.731 | 64.42 | 14.2 |
| 8.8 | 3.21 | 2.40 | 3.05 | -0.26 | 0.09 | 0.25 | 2.61 | 2.94 | 2.63 | -0.15 | -0.61 | -0.12 | 1.852 | 0.736 | 65.69 | 14.9 |
| 8.9 | 2.94 | 2.26 | 3.08 | -0.08 | 0.14 | 0.26 | 2.90 | 2.95 | 2.55 | -0.17 | -0.53 | 0.01 | 1.829 | 0.765 | 69.05 | 15.1 |
| 9.0 | 3.11 | 2.36 | 3.17 | -0.19 | 0.17 | 0.39 | 2.39 | 2.54 | 2.56 | -0.05 | -0.41 | 0.04 | 1.829 | 0.683 | 62.28 | 13.9 |
| 9.1 | 3.11 | 2.39 | 3.07 | -0.29 | 0.22 | 0.38 | 2.44 | 2.61 | 2.57 | -0.08 | -0.45 | -0.01 | 1.827 | 0.695 | 64.07 | 14.1 |
| 9.2 | 3.33 | 2.71 | 3.35 | -0.34 | 0.17 | 0.43 | 2.41 | 2.79 | 2.40 | -0.24 | -0.49 | 0.13 | 1.892 | 0.669 | 62.38 | 14.3 |
| 9.3 | 3.61 | 2.81 | 3.36 | -0.05 | 0.17 | 0.20 | 2.75 | 2.42 | 2.42 | -0.34 | -0.44 | 0.26 | 1.922 | 0.658 | 62.05 | 14.4 |
| 9.4 | 3.51 | 3.04 | 3.72 | -0.03 | 0.08 | 0.25 | 2.57 | 2.50 | 2.60 | -0.16 | -0.50 | 0.09 | 1.961 | 0.652 | 62.12 | 14.8 |
| 9.5 | 3.70 | 3.12 | 3.90 | -0.15 | 0.22 | 0.33 | 2.62 | 2.53 | 2.90 | -0.18 | -0.64 | 0.27 | 2.006 | 0.670 | 64.49 | 15.5 |
| 9.6 | 4.07 | 3.37 | 4.17 | -0.34 | 0.26 | 0.48 | 2.73 | 3.06 | 2.92 | -0.40 | -0.61 | 0.23 | 2.086 | 0.695 | 67.65 | 16.8 |
| 9.7 | 4.52 | 3.19 | 4.20 | -0.08 | 0.57 | 0.38 | 3.74 | 3.18 | 3.63 | -0.46 | -0.51 | 0.61 | 2.153 | 0.817 | 80.31 | 18.9 |
| 9.8 | 4.01 | 2.93 | 3.85 | -0.08 | 0.63 | 0.20 | 3.82 | 3.57 | 4.16 | -0.51 | -0.26 | 0.47 | 2.106 | 0.914 | 90.79 | 19.7 |
| 9.9 | 3.76 | 2.86 | 3.50 | 0.31 | 0.67 | 0.03 | 4.55 | 3.67 | 4.41 | -0.71 | -0.86 | 0.60 | 2.094 | 1.006 | 100.90 | 21.1 |
| 10.0 | 3.29 | 3.07 | 3.59 | 0.42 | 0.90 | -0.10 | 4.61 | 3.86 | 4.85 | -0.46 | -0.41 | 0.73 | 2.105 | 1.055 | 106.93 | 22.0 |
| 10.1 | 3.09 | 2.61 | 2.83 | 0.35 | 1.37 | -0.20 | 4.91 | 3.81 | 4.71 | -0.39 | 0.17 | 0.52 | 2.019 | 1.108 | 113.46 | 22.5 |
| 10.2 | 2.08 | 2.27 | 2.19 | 0.58 | 0.41 | -0.32 | 4.71 | 3.95 | 4.59 | -0.37 | 0.37 | 0.30 | 1.885 | 1.172 | 121.15 | 22.5 |
| 10.3 | 2.56 | 2.07 | 2.54 | 0.45 | 0.82 | -0.21 | 4.66 | 4.09 | 4.61 | -0.10 | 0.23 | 0.22 | 1.929 | 1.154 | 120.52 | 22.5 |
| 10.4 | 2.20 | 2.25 | 1.92 | 0.16 | 0.36 | -0.11 | 4.43 | 3.89 | 4.65 | 0.07 | 0.44 | 0.08 | 1.863 | 1.160 | 122.29 | 21.9 |
| 10.5 | 2.01 | 2.18 | 1.80 | 0.43 | 0.52 | -0.29 | 4.81 | 4.30 | 4.31 | -0.10 | 0.40 | 0.27 | 1.857 | 1.205 | 128.19 | 22.9 |
| 10.6 | 1.61 | 1.74 | 1.49 | 0.12 | -0.04 | -0.21 | 4.62 | 4.09 | 4.45 | 0.09 | 0.57 | 0.33 | 1.773 | 1.238 | 132.96 | 23.0 |
| 10.7 | 1.66 | 1.64 | 1.32 | 0.02 | -0.20 | -0.37 | 4.34 | 4.59 | 4.23 | 0.23 | 0.21 | 0.18 | 1.759 | 1.247 | 135.28 | 23.3 |
| 10.8 | 1.27 | 1.54 | 1.47 | 0.00 | 0.02 | -0.31 | 4.77 | 4.41 | 4.36 | -0.20 | -0.38 | 0.14 | 1.755 | 1.286 | 140.76 | 24.1 |
| 10.9 | 1.06 | 1.05 | 1.19 | 0.01 | 0.31 | -0.41 | 4.57 | 4.03 | 4.15 | -0.07 | 0.31 | 0.22 | 1.657 | 1.283 | 141.71 | 23.9 |
| 11.0 | 0.63 | 0.69 | 0.92 | 0.15 | 0.13 | -0.22 | 4.88 | 4.01 | 4.41 | 0.04 | 0.33 | -0.35 | 1.619 | 1.369 | 152.61 | 25.8 |
| 11.1 | 0.47 | 1.23 | 0.68 | 0.03 | 0.09 | -0.07 | 4.11 | 3.95 | 4.12 | -0.05 | 0.28 | -0.13 | 1.570 | 1.293 | 145.51 | 24.2 |
| 11.2 | 0.57 | 0.65 | 0.34 | 0.07 | -0.14 | -0.31 | 3.85 | 3.58 | 4.17 | -0.12 | 0.06 | 0.07 | 1.487 | 1.301 | 147.66 | 24.5 |
| 11.3 | 0.17 | 0.78 | 0.20 | 0.18 | -0.45 | -0.21 | 3.44 | 3.46 | 3.29 | 0.08 | -0.11 | -0.12 | 1.378 | 1.231 | 141.01 | 23.6 |
| 11.4 | 0.23 | 0.77 | 0.46 | -0.04 | -0.09 | -0.11 | 3.30 | 3.20 | 3.28 | 0.01 | -0.22 | 0.00 | 1.375 | 1.185 | 136.95 | 22.0 |
| 11.5 | 0.41 | 0.92 | 0.42 | 0.08 | -0.24 | -0.01 | 3.19 | 3.43 | 3.13 | -0.26 | -0.32 | 0.13 | 1.394 | 1.166 | 135.93 | 21.6 |
| 11.6 | 0.59 | 0.79 | 0.57 | 0.15 | 0.11 | -0.15 | 2.84 | 3.20 | 3.33 | -0.10 | -0.41 | 0.12 | 1.386 | 1.128 | 132.59 | 20.3 |
| 11.7 | 0.60 | 0.57 | 0.45 | 0.14 | 0.35 | -0.17 | 3.10 | 3.22 | 3.04 | -0.14 | -0.28 | 0.19 | 1.361 | 1.146 | 135.90 | 21.0 |
| 11.8 | 0.53 | 0.61 | 0.53 | 0.36 | 0.41 | -0.22 | 3.31 | 3.23 | 3.23 | -0.03 | -0.33 | 0.02 | 1.389 | 1.172 | 140.21 | 21.7 |
| 11.9 | 0.54 | 0.51 | 0.48 | 0.15 | 0.38 | -0.17 | 3.09 | 3.08 | 3.07 | 0.00 | -0.10 | 0.03 | 1.347 | 1.143 | 137.91 | 21.1 |
| 12.0 | 0.29 | 0.49 | 0.47 | 0.29 | 0.54 | -0.16 | 3.03 | 3.07 | 3.16 | -0.17 | -0.30 | 0.07 | 1.330 | 1.162 | 141.31 | 21.7 |
| 12.1 | 0.39 | 0.40 | 0.31 | 0.25 | 0.65 | -0.19 | 2.89 | 3.08 | 2.94 | 0.12 | 0.13 | -0.15 | 1.296 | 1.146 | 140.52 | 22.2 |
| 12.2 | 0.16 | 0.33 | 0.11 | 0.33 | 0.34 | -0.07 | 3.04 | 2.94 | 3.01 | 0.05 | 0.28 | 0.01 | 1.265 | 1.184 | 146.41 | 23.0 |
| 12.3 | 0.33 | 0.26 | 0.44 | 0.25 | 0.42 | -0.10 | 2.70 | 2.93 | 2.71 | 0.20 | 0.23 | -0.24 | 1.254 | 1.109 | 138.30 | 21.2 |
| 12.4 | 0.25 | 0.26 | 0.02 | 0.07 | 0.18 | -0.09 | 2.77 | 2.69 | 2.69 | 0.29 | 0.29 | 0.03 | 1.204 | 1.128 | 141.81 | 21.6 |
| 12.5 | 0.40 | 0.30 | 0.21 | 0.15 | 0.31 | -0.10 | 2.33 | 2.67 | 2.40 | 0.09 | 0.12 | -0.10 | 1.181 | 1.045 | 132.34 | 19.6 |
| 12.6 | 0.44 | 0.24 | 0.48 | 0.10 | 0.17 | -0.04 | 2.33 | 2.64 | 2.24 | 0.15 | 0.15 | -0.07 | 1.188 | 1.011 | 129.10 | 18.3 |
| 12.7 | 0.58 | 0.22 | 0.53 | 0.03 | 0.18 | -0.02 | 2.37 | 2.27 | 2.22 | 0.12 | 0.30 | -0.04 | 1.177 | 0.972 | 125.08 | 17.3 |
| 12.8 | 0.71 | 0.23 | 0.71 | -0.03 | 0.11 | 0.14 | 2.48 | 2.40 | 2.50 | 0.13 | 0.18 | -0.10 | 1.239 | 0.993 | 128.78 | 17.6 |
| 12.9 | 0.73 | 0.30 | 0.63 | -0.03 | 0.31 | -0.01 | 2.64 | 2.15 | 2.47 | 0.18 | 0.21 | -0.04 | 1.232 | 0.982 | 128.43 | 17.5 |
| 13.0 | 0.51 | 0.33 | 0.44 | 0.01 | 0.12 | 0.08 | 2.70 | 2.23 | 2.43 | 0.06 | 0.25 | 0.05 | 1.207 | 1.016 | 133.87 | 18.3 |
| 13.1 | 0.48 | 0.45 | 0.44 | -0.04 | -0.01 | 0.02 | 2.72 | 2.27 | 2.65 | 0.03 | 0.38 | 0.09 | 1.234 | 1.032 | 137.03 | 18.4 |
| 13.2 | 0.31 | 0.34 | 0.36 | -0.02 | -0.16 | 0.00 | 2.59 | 2.18 | 2.51 | 0.07 | 0.32 | 0.19 | 1.180 | 1.028 | 137.57 | 18.6 |
| 13.3 | 0.23 | 0.53 | 0.17 | -0.04 | -0.16 | -0.13 | 2.70 | 2.32 | 2.47 | -0.02 | 0.10 | 0.22 | 1.189 | 1.050 | 141.55 | 19.3 |
| 13.4 | -0.03 | 0.22 | 0.08 | 0.08 | -0.14 | -0.30 | 2.36 | 2.20 | 2.29 | 0.01 | -0.03 | 0.14 | 1.090 | 1.049 | 142.46 | 20.4 |
| 13.5 | 0.03 | 0.24 | 0.04 | -0.04 | -0.04 | -0.18 | 2.35 | 2.24 | 2.40 | -0.03 | 0.10 | -0.09 | 1.103 | 1.057 | 144.62 | 20.4 |
| 13.6 | 0.01 | 0.20 | 0.04 | -0.03 | -0.07 | -0.14 | 2.13 | 2.09 | 2.14 | 0.08 | 0.04 | -0.02 | 1.050 | 1.010 | 139.23 | 19.6 |
| 13.7 | -0.12 | 0.27 | -0.01 | 0.05 | -0.11 | -0.11 | 2.01 | 1.99 | 1.93 | -0.08 | -0.07 | 0.02 | 1.007 | 0.983 | 136.44 | 19.5 |
| 13.8 | 0.12 | 0.27 | 0.10 | -0.05 | 0.03 | -0.15 | 1.92 | 2.04 | 1.91 | -0.06 | 0.03 | 0.00 | 1.031 | 0.948 | 132.66 | 18.0 |
| 13.9 | -0.03 | 0.23 | -0.02 | 0.03 | -0.02 | -0.19 | 1.86 | 2.06 | 2.03 | -0.04 | 0.08 | -0.03 | 1.011 | 0.982 | 138.30 | 19.4 |
| 14.0 | 0.09 | 0.38 | 0.09 | 0.12 | -0.03 | -0.14 | 1.72 | 1.85 | 1.77 | 0.02 | -0.02 | -0.11 | 0.995 | 0.895 | 126.93 | 17.0 |
| 14.1 | 0.22 | 0.27 | 0.13 | 0.04 | 0.07 | -0.15 | 1.60 | 1.93 | 1.64 | 0.01 | -0.03 | -0.20 | 0.986 | 0.875 | 125.07 | 16.5 |
| 14.2 | 0.32 | 0.40 | 0.36 | 0.04 | 0.03 | -0.09 | 1.58 | 1.75 | 1.56 | 0.07 | 0.04 | -0.14 | 1.008 | 0.809 | 116.41 | 14.1 |
| 14.3 | 0.26 | 0.39 | 0.29 | 0.09 | 0.06 | 0.01 | 1.77 | 1.76 | 1.73 | 0.04 | 0.08 | -0.13 | 1.024 | 0.856 | 124.13 | 15.3 |
| 14.4 | 0.30 | 0.34 | 0.24 | 0.06 | 0.01 | -0.04 | 1.57 | 1.87 | 1.69 | 0.10 | 0.01 | -0.12 | 1.007 | 0.849 | 123.86 | 15.2 |
| 14.5 | 0.33 | 0.32 | 0.36 | 0.00 | 0.07 | 0.03 | 1.56 | 1.61 | 1.48 | 0.09 | 0.09 | -0.12 | 0.980 | 0.791 | 116.22 | 13.8 |
| 14.6 | 0.33 | 0.36 | 0.36 | -0.08 | -0.05 | 0.04 | 1.52 | 1.60 | 1.58 | 0.04 | 0.09 | -0.07 | 0.988 | 0.793 | 117.36 | 13.7 |
| 14.7 | 0.38 | 0.36 | 0.38 | -0.06 | -0.05 | 0.06 | 1.50 | 1.64 | 1.48 | 0.07 | 0.02 | -0.09 | 0.990 | 0.777 | 115.81 | 13.2 |
| 14.8 | 0.43 | 0.44 | 0.49 | -0.05 | -0.02 | 0.06 | 1.40 | 1.55 | 1.42 | -0.03 | -0.03 | -0.04 | 0.994 | 0.732 | 109.79 | 11.9 |
| 15.0 | 0.47 | 0.41 | 0.47 | -0.03 | -0.06 | 0.01 | 1.48 | 1.52 | 1.58 | 0.00 | -0.05 | 0.01 | 1.009 | 0.756 | 114.91 | 12.4 |
| 15.5 | 0.82 | 0.71 | 0.78 | -0.02 | 0.07 | -0.07 | 1.40 | 1.22 | 1.28 | -0.03 | 0.02 | 0.12 | 1.068 | 0.608 | 95.52 | 8.1 |
| 16.0 | 0.76 | 0.86 | 0.72 | 0.04 | 0.02 | -0.03 | 1.44 | 1.50 | 1.44 | -0.04 | -0.07 | 0.10 | 1.102 | 0.661 | 107.25 | 9.2 |
| 16.5 | 0.89 | 0.85 | 0.92 | 0.00 | -0.09 | -0.03 | 1.46 | 1.55 | 1.49 | 0.02 | 0.07 | -0.10 | 1.146 | 0.655 | 109.61 | 9.0 |
| 17.0 | 0.87 | 0.86 | 0.91 | 0.08 | 0.02 | -0.05 | 1.57 | 1.81 | 1.53 | 0.05 | -0.12 | -0.07 | 1.171 | 0.699 | 120.36 | 10.0 |
| 17.5 | 0.85 | 0.79 | 0.89 | 0.05 | 0.08 | -0.04 | 1.59 | 1.76 | 1.57 | 0.04 | 0.01 | -0.09 | 1.160 | 0.707 | 125.48 | 10.2 |
| 18.0 | 0.91 | 0.72 | 0.84 | -0.08 | 0.12 | -0.01 | 1.71 | 1.84 | 1.66 | 0.08 | 0.16 | -0.19 | 1.171 | 0.741 | 135.21 | 11.0 |
| 18.5 | 0.72 | 0.62 | 0.71 | -0.15 | -0.15 | 0.24 | 1.79 | 1.71 | 1.79 | 0.04 | 0.17 | -0.13 | 1.134 | 0.778 | 145.86 | 12.3 |
| 19.0 | 0.68 | 0.52 | 0.90 | -0.16 | -0.14 | 0.14 | 1.85 | 1.73 | 1.70 | -0.07 | -0.08 | 0.06 | 1.139 | 0.773 | 148.78 | 12.2 |
| 19.5 | 0.66 | 0.65 | 0.62 | 0.07 | -0.05 | 0.23 | 1.92 | 1.74 | 1.98 | -0.15 | -0.08 | 0.21 | 1.146 | 0.821 | 162.17 | 13.3 |
| 20.0 | 0.18 | 0.50 | 0.49 | 0.02 | 0.12 | -0.07 | 2.19 | 2.03 | 2.26 | -0.30 | -0.26 | 0.25 | 1.137 | 0.949 | 192.33 | 16.7 |
| 20.5 | -0.15 | -0.01 | -0.07 | 0.27 | 0.14 | -0.20 | 1.76 | 1.93 | 1.81 | -0.01 | -0.04 | 0.09 | 0.937 | 0.977 | 202.98 | 20.6 |
| 21.0 | -0.25 | -0.04 | -0.19 | 0.01 | 0.12 | -0.13 | 1.80 | 1.64 | 1.61 | 0.05 | 0.08 | -0.03 | 0.875 | 0.962 | 204.76 | 21.4 |
| 21.5 | -0.40 | -0.34 | -0.40 | 0.01 | 0.02 | 0.08 | 1.25 | 1.41 | 1.23 | 0.01 | 0.06 | -0.10 | 0.697 | 0.930 | 202.77 | 25.6 |
| 22.0 | -0.24 | -0.28 | -0.19 | -0.07 | -0.02 | 0.02 | 1.12 | 1.16 | 1.17 | 0.05 | -0.03 | -0.04 | 0.684 | 0.838 | 186.82 | 22.6 |
| 22.5 | -0.19 | -0.25 | -0.16 | 0.02 | 0.04 | 0.04 | 1.10 | 1.08 | 1.07 | -0.02 | -0.03 | 0.02 | 0.672 | 0.807 | 183.99 | 22.0 |

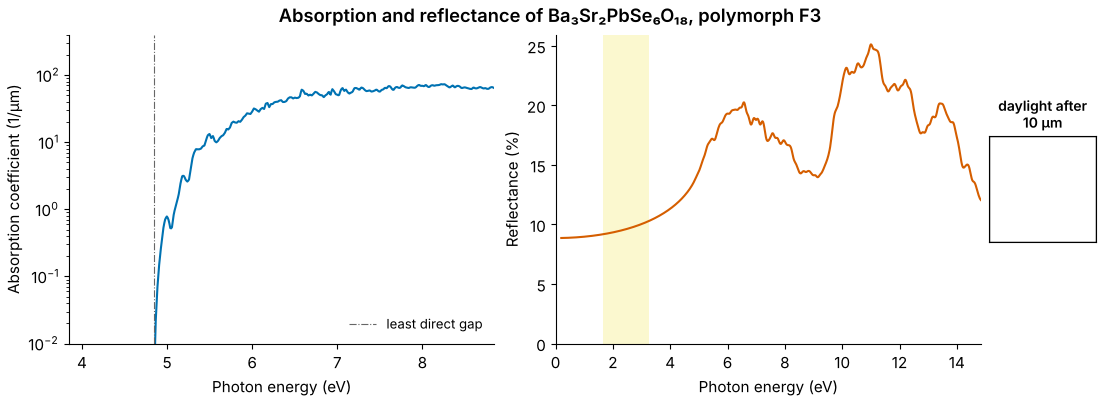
Ordering F3-376 (P1). The absorption coefficient of the mean permittivity (left), and the reflectance face on as a mean over polarisations, smoothed by 0.05 eV (middle), moved up by 0.90 eV to HSE06's gap. Yellow marks the visible range. The square is the colour of daylight after 10 µm of the crystal, with no loss to reflection.

Daylight that has passed 10 µm of the crystal has the CIELAB coordinates L* 100, a* 0, b* 0, which is colourless. With no shift it has L* 100, a* 0, b* 0, which is colourless. Daylight and the eye are the CIE's standards, D65 and the observer of 1931.

These are the most prominent peaks of the mean ε₂ between bands below 15 eV, after smoothing by 0.1 eV. The shares are those of the transitions within 0.25 eV of each, by the shells on which they start and end.

| Energy (eV) | ε₂ | Largest shares |
| --- | --- | --- |
| 6.62 | 3.46 | O p → O p 27%, O p → Se p 22% and O p → Pb p 9% |
| 10.16 | 4.59 | O p → O p 23%, O p → Se p 16% and O p → Sr d 11% |

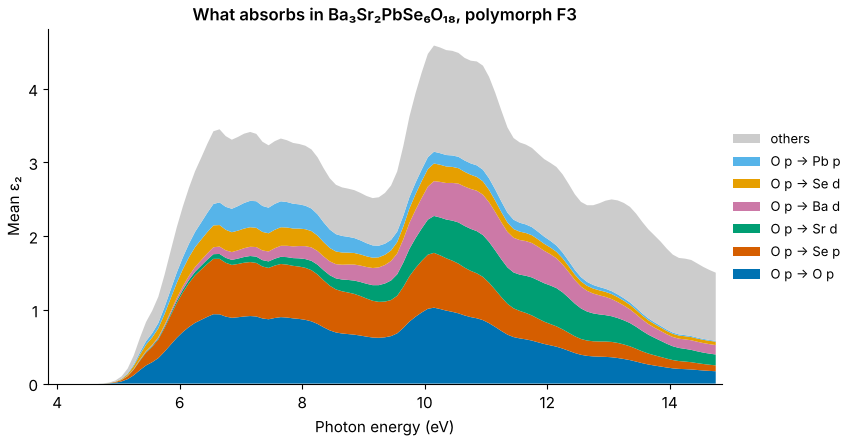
Ordering F3-376 (P1). The mean ε₂, moved up by 0.90 eV to HSE06's gap, smoothed by 0.1 eV and split by the shells on which its transitions start and end. The shares are those at the coarser mesh's points, by the states' weights in the atoms' spheres.

#### Energy loss and films

A fast electron loses energy in proportion to −Im(1/ε), which peaks at a plasmon, where ε₁ passes through zero. A peak at which ε₁ stays far from zero comes from transitions between bands, and the main plasmon can lie above the range shown. Local fields, which are left out, move such peaks, and transitions above 30 eV count here only by their static part. The curve is highest near the end of its range, and isn't reliable there, since local fields can damp such a rise strongly and the calculated bands are running out.

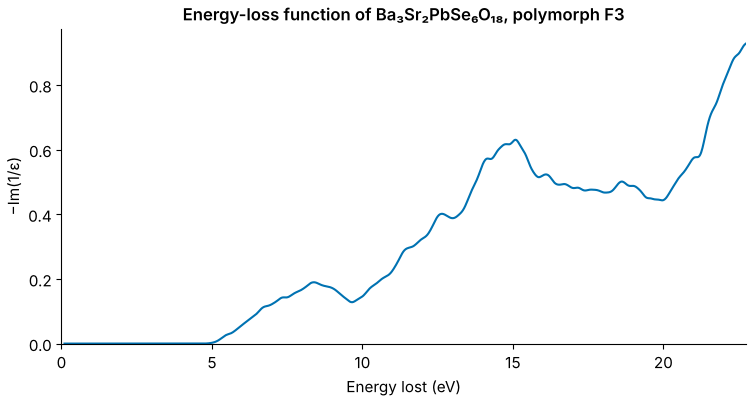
Ordering F3-376 (P1). The loss function of the mean permittivity, as fast electrons would see it at small angles, moved up by 0.90 eV to HSE06's gap, smoothed by 0.1 eV.

| Peak (eV) | −Im(1/ε) | ε₁ there | ε₂ there |
| --- | --- | --- | --- |
| 15.08 | 0.63 | 0.50 | 1.34 |

A free-standing film of thickness d passes the share |(1 − r²) e^(iδ) / (1 − r² e^(2iδ))|² of the light, with r = (√ε − 1)/(√ε + 1) and δ = 2π √ε d/λ. The table gives it in %, for the mean permittivity.

| Wavelength (nm) | 50 nm | 200 nm | 1000 nm |
| --- | --- | --- | --- |
| 193 | 7.1 | 0.0 | 0.0 |
| 248 | 88.5 | 51.1 | 37.7 |
| 355 | 66.0 | 83.2 | 98.1 |
| 405 | 66.8 | 96.1 | 67.0 |
| 486 | 70.4 | 68.8 | 89.1 |
| 589 | 75.4 | 78.7 | 70.9 |
| 656 | 78.4 | 92.1 | 78.9 |
| 1064 | 89.4 | 77.7 | 69.7 |
| 1550 | 94.5 | 70.0 | 72.4 |
| 2500 | 97.8 | 78.4 | 70.1 |

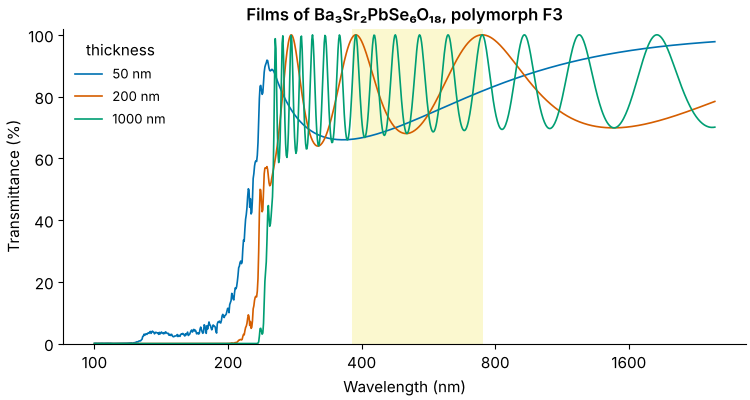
Ordering F3-376 (P1). The transmittance of free-standing films of fine grains, with their interference fringes, moved up by 0.90 eV to HSE06's gap. Yellow marks the visible range.

#### Refractive index

Under the gap the principal indices are the roots of the tensor's eigenvalues, and the birefringence is the greatest less the least. The lattice's part, which lowers the index in the infrared, is left out.

| Wavelength (nm) | Least | Middle | Greatest | Mean | Birefringence |
| --- | --- | --- | --- | --- | --- |
| 355 | 1.909 | 1.984 | 1.996 | 1.963 | 0.087 |
| 405 | 1.880 | 1.951 | 1.962 | 1.931 | 0.082 |
| 486 | 1.854 | 1.921 | 1.932 | 1.902 | 0.078 |
| 589 | 1.837 | 1.901 | 1.912 | 1.884 | 0.075 |
| 656 | 1.831 | 1.893 | 1.905 | 1.876 | 0.074 |
| 1064 | 1.814 | 1.874 | 1.886 | 1.858 | 0.071 |
| 1550 | 1.809 | 1.868 | 1.880 | 1.852 | 0.071 |
| 2500 | 1.806 | 1.865 | 1.877 | 1.849 | 0.070 |
| 5000 | 1.805 | 1.863 | 1.875 | 1.848 | 0.070 |

The Abbe number is (n₅₈₉ − 1)/(n₄₈₆ − n₆₅₆) = 0.8835/0.02629 = 34. Infrared phonons and excitons, which are missing, would both lower it.

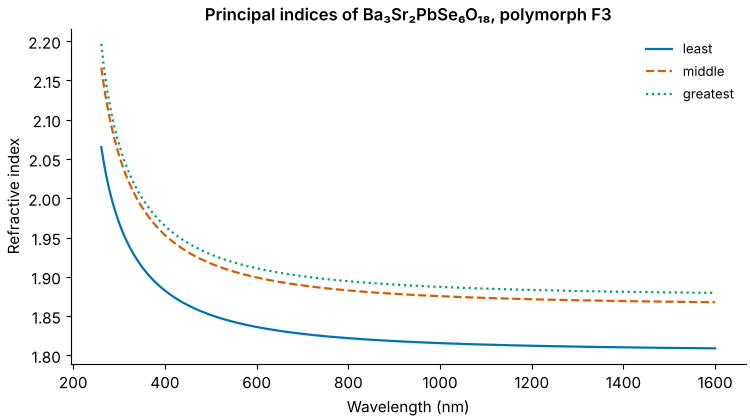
Ordering F3-376 (P1). The three principal refractive indices where the crystal doesn't absorb by direct transitions, moved up by 0.90 eV to HSE06's gap. The lattice's part is left out.

Up to 3.64 eV the mean permittivity fits Sellmeier's form n² = 1.9587 + 1.4556 λ²/(λ² − 0.02928), with λ in µm, and misses by 2.2e-04 as a root mean square. From it come the group index, n − λ dn/dλ, and the dispersion of the group velocity, λ³/(2πc²) d²n/dλ². The lattice's part, which turns the dispersion negative in the infrared, is left out.

| Wavelength (nm) | Index | Group index | Dispersion (fs²/mm) |
| --- | --- | --- | --- |
| 355 | 1.963 | 2.256 | 746 |
| 405 | 1.931 | 2.131 | 538 |
| 486 | 1.903 | 2.026 | 372 |
| 589 | 1.884 | 1.962 | 270 |
| 656 | 1.876 | 1.937 | 230 |
| 1064 | 1.858 | 1.880 | 124 |
| 1550 | 1.853 | 1.862 | 82 |
| 2500 | 1.850 | 1.853 | 50 |

#### Excitons

The band structure's run gave the edges' curvatures along x, y and z, as inverse masses in units of the free electron's: 0.168, 0.105, 0.178 for holes and 0.430, 0.535, 0.294 for electrons. Their means are 0.150 and 0.420, so the reduced mass is μ = 1/(0.150 + 0.420) = 1.754. With the electronic permittivity ε = 3.41, the hydrogen model binds an exciton by 13.606 eV × μ/ε² = 2048 meV, at a radius of 0.529 Å × ε/μ = 1.0 Å. That radius is under 8 Å, the least at which the model is trusted here, so the number only says that the exciton is tightly bound.

#### Error bars

Each value was found again from the coarser mesh's spectrum, and with the gap raised by its own error bar. Its error bar is the root of the sum of the two changes' squares. That covers the sampling of the Brillouin zone alone, and not along a₂ and a₃, where both meshes have the same count. The last column has each value with r²SCAN+rVV10's own gap, and so shows how much it hangs on the functional. Neither covers excitons, local fields or the lattice's motion.

|  | Finer mesh | Coarser mesh | Gap raised by its error bar | ± | With no shift |
| --- | --- | --- | --- | --- | --- |
| Mean electronic permittivity after the shift | 3.414 | 3.411 | 3.409 | 0.006 | 3.659 |
| Least principal permittivity | 3.257 | 3.254 | 3.253 | 0.005 | 3.479 |
| Greatest principal permittivity | 3.515 | 3.512 | 3.509 | 0.006 | 3.772 |
| Mean index at 589 nm | 1.8835 | 1.8827 | 1.8819 | 0.0018 | 1.9646 |
| Birefringence at 589 nm without local fields | 0.0749 | 0.0750 | 0.0747 | 0.0002 | 0.0847 |
| Abbe number | 33.6 | 33.6 | 33.8 | 0.2 | 24.2 |
| Energy at which absorption first reaches 1 per µm (eV) | 5.092 | 5.087 | 5.113 | 0.021 | 4.210 |
| Absorption 0.5 eV above the least direct gap (1/µm) | 7.89 | 7.13 | 7.90 | 0.75 | 6.53 |
| Absorption 1 eV above the least direct gap (1/µm) | 20.44 | 22.06 | 20.49 | 1.62 | 17.21 |
| Reflectance at 589 nm (%) | 9.39 | 9.38 | 9.36 | 0.03 | 10.59 |

The error bar of HSE06's gaps is the 0.0206 eV between its two meshes, and covers the mesh alone.

### Ordering F3-1 (P1)

#### Set-up

The cell has 60 atoms, and these vectors in Å, which fix the axes x, y and z and all fractional coordinates: a₁ = (8.8456, 0.0049, -0.0069); a₂ = (-1.2694, 10.4962, 0.0051); a₃ = (-0.5974, -3.0551, 10.5726). The ground state is that of r²SCAN+rVV10 in VASP, at 600 eV on a 2×2×2 mesh, with 420 valence electrons.

```
       N       E                     dE             d eps       ncg     rms          rms(c)
DAV:   1    -0.847643615397E+03   -0.84764E+03   -0.10927E+01  6232   0.161E+01    0.163E+01
DAV:   2    -0.847651302129E+03   -0.76867E-02   -0.10193E+00  7168   0.422E+00    0.928E+00
DAV:   3    -0.847650706250E+03    0.59588E-03   -0.44610E-01  7440   0.276E+00    0.144E+00
DAV:   4    -0.847630192223E+03    0.20514E-01   -0.91443E-02  7320   0.131E+00    0.670E-01
DAV:   5    -0.847629187956E+03    0.10043E-02   -0.41375E-02  8024   0.750E-01    0.217E-01
DAV:   6    -0.847629003574E+03    0.18438E-03   -0.25903E-03  7496   0.292E-01    0.158E-01
DAV:   7    -0.847629089695E+03   -0.86121E-04   -0.13754E-03  7672   0.140E-01    0.718E-02
DAV:   8    -0.847629043043E+03    0.46652E-04   -0.17644E-04  5616   0.903E-02    0.259E-02
DAV:   9    -0.847629052972E+03   -0.99287E-05   -0.15838E-04  5824   0.418E-02
   1 F= -.84762905E+03 E0= -.84762905E+03  d E =-.607911E-43
```

Its density was then held while many empty bands were found on other meshes. ε₂ is the sum of the squared dipoles of all the vertical transitions at each energy, integrated by tetrahedra, and ε₁ follows from it by the Kramers–Kronig relation. This treats electrons and holes as independent, so it has no excitons, no local fields and no transitions that need a phonon. These are the optical run's main settings.

```
ENCUT = 600
NBANDS = 485
ISMEAR = -5
SIGMA = 0.03
METAGGA = R2SCAN
LUSE_VDW = True
BPARAM = 11.95
CPARAM = 0.0093
ICHARG = 11
LOPTICS = True
OMEGAMAX = 120
NEDOS = 12001
CSHIFT = 1e-06
```

#### Convergence

On the 2×2×2 mesh VASP's real part begins with the static tensor:

```
  frequency dependent      REAL DIELECTRIC FUNCTION (independent particle, no local field effects) density-density
     E(ev)        X           Y           Z          XY          YZ          ZX
    0.000000    3.612238    3.741724    3.626220   -0.035292    0.004845   -0.139088
```

On the 3×2×2 mesh VASP's real part begins with the static tensor:

```
  frequency dependent      REAL DIELECTRIC FUNCTION (independent particle, no local field effects) density-density
     E(ev)        X           Y           Z          XY          YZ          ZX
    0.000000    3.616416    3.745841    3.629560   -0.035627    0.004696   -0.139970
```

| Mesh | Distinct points | Bands | Complete to (eV) | Least direct gap (eV) | ε₁(0) along x | Along y | Along z | Mean |
| --- | --- | --- | --- | --- | --- | --- | --- | --- |
| 2×2×2 | 8 | 496 | 21.89 | 3.987 | 3.612 | 3.742 | 3.626 | 3.660 |
| 3×2×2 | 8 | 496 | 21.81 | 3.987 | 3.616 | 3.746 | 3.630 | 3.664 |

A run is complete up to its top band's lowest level, measured from the valence top. VASP rounds the number of bands up to suit its processors, so two meshes can have unlike numbers. The finer mesh is the one used from here on. As a check, the static limit was also summed directly from the dipoles at the mesh's points, as ε = 1 + (8π e²/V) Σ w r²/ΔE, where r² is the squared dipole as a mean over x, y and z, with e² = 14.400 eV Å, V = 981.74 Å³ and w each point's weight with its spins. That gives 3.659, against 3.664 from VASP. Up to 19 eV, where both runs are complete, this sum is 3.415 on the coarser mesh and 3.414 on the finer. The table shows how this sum and the oscillator strengths build up with the transitions' energy.

| Up to (eV) | ε₁(0) so far | Electrons' worth of strength |
| --- | --- | --- |
| 4 | 1.000 | 0.00 |
| 5 | 1.104 | 1.65 |
| 6 | 1.445 | 9.03 |
| 7 | 1.771 | 18.83 |
| 8 | 2.020 | 28.72 |
| 9 | 2.245 | 40.41 |
| 10 | 2.545 | 59.65 |
| 11 | 2.757 | 76.22 |
| 12 | 2.907 | 90.31 |
| 14 | 3.098 | 112.87 |
| 16 | 3.221 | 132.56 |
| 18 | 3.347 | 158.64 |
| 20 | 3.482 | 193.23 |
| 22 | 3.559 | 217.15 |
| 24 | 3.604 | 234.03 |
| 26 | 3.637 | 248.82 |
| 28 | 3.645 | 252.92 |
| 30 | 3.650 | 255.81 |
| all | 3.659 | 263.27 |

A complete set of bands would give about the cell's 420 electrons, so 157 are missing, all in transitions above 21.81 eV. One electron's strength at the energy ΔE adds (4π e² ħ²/mV)/ΔE² = 1.40 eV²/ΔE² to the static permittivity. So the permittivity here is too low, by at most 157 × 1.40/21.81² = 0.46, and by less as far as those transitions lie higher.

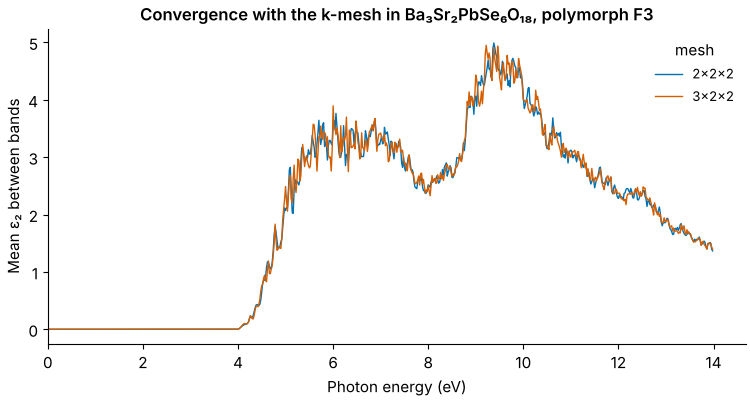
Ordering F3-1 (P1). The mean ε₂ of transitions between bands on each k-mesh, as calculated, with no shift and no further smoothing.

#### The gap

The band edges were sought on the finer mesh and in a further run at the held density, at Γ and at the band edges' own points. These are VASP's levels in eV round the gap, where the edges and the least direct gap lie.

```
 k-point     1 :       0.0000    0.0000    0.5000
  band No.  band energies     occupation
    209       2.4606      2.00000
    210       2.6636      2.00000
    211       6.6509      0.00000
    212       6.7857      0.00000
```

So r²SCAN+rVV10 has the valence top at (0, 0, 0.5) and the conduction bottom at (0, 0, 0.5), and its gap is 6.6509 − 2.6636 = 3.987 eV. The least direct gap is 3.987 eV, at (0, 0, 0.5).

A semilocal functional tends to make gaps too narrow, so the levels were calculated again in the hybrid HSE06. A gap needs fewer k-points than a spectrum does. It was run at 500 eV on a 2×2×2 mesh, with the band edges' own points added at no weight where the mesh lacks them. r²SCAN was run first with the same settings and no rVV10, to give the starting orbitals and a gap to compare with.

```
 k-point     5 :       0.0000    0.0000    0.5000
  band No.  band energies     occupation
    209       2.4765      2.00000
    210       2.6794      2.00000
    211       6.6991      0.00000
    212       6.8335      0.00000
```

Its gap is 6.6991 − 2.6794 = 4.020 eV, and its least direct gap among these few points 4.020 eV. The hybrid then took these settings and cycles.

```
ENCUT = 500
NBANDS = 240
GGA = PE
LHFCALC = True
HFSCREEN = 0.20787
PRECFOCK = Fast
```

```
       N       E                     dE             d eps       ncg     rms          rms(c)
DAV:   1    -0.471461017761E+03   -0.47146E+03   -0.13411E+01  5528   0.174E+01    0.553E+00
DAV:   2    -0.471524734175E+03   -0.63716E-01   -0.87528E-01  6680   0.457E+00    0.767E+00
DAV:   3    -0.471487021048E+03    0.37713E-01   -0.14211E-01  6896   0.200E+00    0.722E+00
DAV:   4    -0.471468167978E+03    0.18853E-01   -0.32398E-02  4944   0.110E+00    0.576E+00
DAV:   5    -0.471460673991E+03    0.74940E-02   -0.12835E-02  4256   0.609E-01    0.448E+00
DAV:   6    -0.471457962257E+03    0.27117E-02   -0.60219E-03  3672   0.387E-01    0.350E+00
DAV:   7    -0.471456940469E+03    0.10218E-02   -0.23798E-03  2800   0.266E-01    0.267E+00
DAV:   8    -0.471456536844E+03    0.40362E-03   -0.12878E-03  2576   0.233E-01
   1 F= -.47145654E+03 E0= -.47145654E+03  d E =-.750185E-83
```

These are its levels at every point that was run.

```
 k-point     1 :       0.0000    0.0000    0.0000
  band No.  band energies     occupation
    209       1.8808      2.00000
    210       2.1349      2.00000
    211       7.0674      0.00000
    212       7.2770      0.00000
 k-point     2 :       0.5000    0.0000    0.0000
  band No.  band energies     occupation
    209       1.9596      2.00000
    210       2.0632      2.00000
    211       7.1322      0.00000
    212       7.2067      0.00000
 k-point     3 :       0.0000    0.5000    0.0000
  band No.  band energies     occupation
    209       1.9138      2.00000
    210       2.0948      2.00000
    211       7.2191      0.00000
    212       7.2590      0.00000
 k-point     4 :       0.5000    0.5000    0.0000
  band No.  band energies     occupation
    209       1.9363      2.00000
    210       2.0206      2.00000
    211       7.2571      0.00000
    212       7.3318      0.00000
 k-point     5 :       0.0000    0.0000    0.5000
  band No.  band energies     occupation
    209       1.8891      2.00000
    210       2.1351      2.00000
    211       7.0138      0.00000
    212       7.1630      0.00000
 k-point     6 :       0.5000    0.0000    0.5000
  band No.  band energies     occupation
    209       1.9574      2.00000
    210       2.0525      2.00000
    211       7.0423      0.00000
    212       7.3593      0.00000
 k-point     7 :       0.0000    0.5000    0.5000
  band No.  band energies     occupation
    209       1.9409      2.00000
    210       2.1040      2.00000
    211       7.1323      0.00000
    212       7.3005      0.00000
 k-point     8 :       0.5000    0.5000    0.5000
  band No.  band energies     occupation
    209       1.9586      2.00000
    210       2.0267      2.00000
    211       7.1462      0.00000
    212       7.1953      0.00000
```

The valence top lies at (0, 0, 0.5) and the conduction bottom at (0, 0, 0.5), so the gap is 7.0138 − 2.1351 = 4.879 eV. Among these points the least direct gap is 4.879 eV, at (0, 0, 0.5). At the same settings the hybrid thus changes the gap by +0.859 eV. Those settings, with no rVV10, a lower cutoff and fewer points, take the gap from r²SCAN+rVV10's 3.987 to 4.020 eV, which no error bar here covers. Against the gap of the spectrum's own bands, HSE06's lies 4.8787 − 3.9873 = 0.8914 eV higher. Moving all their empty levels up by that puts their least direct gap at 3.987 + 0.891 = 4.88 eV.

For an error bar both were run again on a 1×1×1 mesh. First r²SCAN, then HSE06:

```
 k-point     2 :       0.0000    0.0000    0.5000
  band No.  band energies     occupation
    209       2.4770      2.00000
    210       2.6817      2.00000
    211       6.6998      0.00000
    212       6.8337      0.00000
```

```
 k-point     1 :       0.0000    0.0000    0.0000
  band No.  band energies     occupation
    209       1.8733      2.00000
    210       2.1243      2.00000
    211       7.0765      0.00000
    212       7.2855      0.00000
 k-point     2 :       0.0000    0.0000    0.5000
  band No.  band energies     occupation
    209       1.8759      2.00000
    210       2.1189      2.00000
    211       7.0203      0.00000
    212       7.1694      0.00000
```

Here the gaps are 6.6998 − 2.6817 = 4.018 eV and 7.0203 − 2.1243 = 4.896 eV, so the hybrid's change is +0.878 eV. HSE06's gaps on the two meshes differ by |4.8787 − 4.8960| = 0.0173 eV.

Heavy atoms' orbitals make up part of the band edges, so r²SCAN was also run with spinors and spin–orbit coupling, self-consistently on a 2×1×1 mesh with the band edges' own points added. These are the edges without the coupling, and then with it, where each level holds one electron.

```
 k-point     3 :       0.0000    0.0000    0.5000
  band No.  band energies     occupation
    209       2.4757      2.00000
    210       2.6793      2.00000
    211       6.6990      0.00000
    212       6.8333      0.00000
```

```
 k-point     3 :       0.0000    0.0000    0.5000
  band No.  band energies     occupation
    417       2.4771      1.00000
    418       2.4771      1.00000
    419       2.6826      1.00000
    420       2.6826      1.00000
    421       6.6110      0.00000
    422       6.6110      0.00000
    423       6.7982      0.00000
    424       6.7982      0.00000
```

The gap goes from 6.6990 − 2.6793 = 4.020 eV to 6.6110 − 2.6826 = 3.928 eV, a change of -0.091 eV. Added to HSE06's gap, that gives 4.79 eV. The spectrum below leaves the coupling out.

#### Which transitions are allowed

A transition's oscillator strength along an axis is f = ΔE |r|² / (ħ²/2m), with r the dipole between its two states, read from VASP's file WAVEDER. It is added up over degenerate levels, for one spin. ħ²/2m is 3.810 eV Å². Here and below, physical constants are CODATA's. V1 is the highest filled band and C1 the lowest empty one. Here a transition counts as allowed if f reaches 0.05 along some axis, as forbidden if it stays under 0.001, and as weak in between. These are the lowest at the points of the further run, among those from at most the 11 highest filled bands to at most the 7 lowest empty ones, with r²SCAN+rVV10's own energies.

At (0, 0, 0.5):

| ΔE (eV) | From | To | r² along x, y, z (Å²) | f along x | f along y | f along z | Kind |
| --- | --- | --- | --- | --- | --- | --- | --- |
| 3.987 | V1 (O p 69% and Pb s 15%) | C1 (O p 38%, Se p 27% and Se d 14%) | 0.0000, 0.0019, 0.0051 | 0.0000 | 0.0020 | 0.0053 | weak |
| 4.122 | V1 (O p 69% and Pb s 15%) | C2 (O p 42%, Se p 29% and Se d 16%) | 0.0428, 0.0086, 0.0213 | 0.0463 | 0.0093 | 0.0231 | weak |
| 4.190 | V2 (O p 73% and Pb s 11%) | C1 (O p 38%, Se p 27% and Se d 14%) | 0.0000, 0.0004, 0.0122 | 0.0000 | 0.0004 | 0.0134 | weak |
| 4.268 | V3 (O p 75% and Se p 15%) | C1 (O p 38%, Se p 27% and Se d 14%) | 0.0041, 0.0254, 0.0785 | 0.0046 | 0.0285 | 0.0879 | allowed |
| 4.297 | V4 (O p 76% and Se p 14%) | C1 (O p 38%, Se p 27% and Se d 14%) | 0.0441, 0.0319, 0.0094 | 0.0497 | 0.0360 | 0.0106 | weak |
| 4.322 | V5 (O p 78% and Se p 13%) | C1 (O p 38%, Se p 27% and Se d 14%) | 0.0153, 0.0025, 0.0010 | 0.0174 | 0.0028 | 0.0011 | weak |
| 4.325 | V2 (O p 73% and Pb s 11%) | C2 (O p 42%, Se p 29% and Se d 16%) | 0.0016, 0.0024, 0.0186 | 0.0018 | 0.0027 | 0.0211 | weak |
| 4.379 | V6 (O p 75% and Se p 14%) | C1 (O p 38%, Se p 27% and Se d 14%) | 0.0006, 0.0125, 0.0009 | 0.0007 | 0.0143 | 0.0011 | weak |
| 4.402 | V3 (O p 75% and Se p 15%) | C2 (O p 42%, Se p 29% and Se d 16%) | 0.0204, 0.0004, 0.0004 | 0.0236 | 0.0004 | 0.0004 | weak |
| 4.412 | V7 (O p 76% and Se p 14%) | C1 (O p 38%, Se p 27% and Se d 14%) | 0.0124, 0.0006, 0.0003 | 0.0144 | 0.0007 | 0.0004 | weak |
| 4.432 | V4 (O p 76% and Se p 14%) | C2 (O p 42%, Se p 29% and Se d 16%) | 0.0043, 0.0020, 0.0019 | 0.0050 | 0.0023 | 0.0023 | weak |
| 4.457 | V5 (O p 78% and Se p 13%) | C2 (O p 42%, Se p 29% and Se d 16%) | 0.0193, 0.0002, 0.0130 | 0.0226 | 0.0003 | 0.0152 | weak |

At Γ:

| ΔE (eV) | From | To | r² along x, y, z (Å²) | f along x | f along y | f along z | Kind |
| --- | --- | --- | --- | --- | --- | --- | --- |
| 4.036 | V1 (O p 69% and Pb s 16%) | C1 (O p 44%, Se p 26% and Se d 16%) | 0.0180, 0.0032, 0.0242 | 0.0191 | 0.0034 | 0.0257 | weak |
| 4.242 | V2 (O p 74% and Pb s 11%) | C1 (O p 44%, Se p 26% and Se d 16%) | 0.0052, 0.0000, 0.0036 | 0.0058 | 0.0000 | 0.0040 | weak |
| 4.246 | V1 (O p 69% and Pb s 16%) | C2 (O p 35%, Se p 29%, Se d 12% and Pb p 11%) | 0.0154, 0.0013, 0.0003 | 0.0171 | 0.0014 | 0.0003 | weak |
| 4.330 | V3 (O p 75% and Se p 14%) | C1 (O p 44%, Se p 26% and Se d 16%) | 0.0096, 0.0062, 0.0044 | 0.0110 | 0.0071 | 0.0050 | weak |
| 4.340 | V4 (O p 74% and Se p 14%) | C1 (O p 44%, Se p 26% and Se d 16%) | 0.0201, 0.0124, 0.0303 | 0.0229 | 0.0141 | 0.0346 | weak |
| 4.386 | V5 (O p 76% and Se p 13%) | C1 (O p 44%, Se p 26% and Se d 16%) | 0.0006, 0.0058, 0.0115 | 0.0007 | 0.0067 | 0.0133 | weak |
| 4.419 | V6 (O p 76% and Se p 14%) | C1 (O p 44%, Se p 26% and Se d 16%) | 0.0002, 0.0004, 0.0003 | 0.0002 | 0.0005 | 0.0003 | forbidden |
| 4.422 | V1 (O p 69% and Pb s 16%) | C3 (O p 37%, Se p 31% and Se d 14%) | 0.0011, 0.0042, 0.0002 | 0.0013 | 0.0049 | 0.0002 | weak |
| 4.440 | V7 (O p 74% and Se p 14%) | C1 (O p 44%, Se p 26% and Se d 16%) | 0.0097, 0.0124, 0.0171 | 0.0113 | 0.0144 | 0.0199 | weak |
| 4.452 | V2 (O p 74% and Pb s 11%) | C2 (O p 35%, Se p 29%, Se d 12% and Pb p 11%) | 0.0157, 0.0003, 0.0087 | 0.0184 | 0.0003 | 0.0102 | weak |
| 4.476 | V1 (O p 69% and Pb s 16%) | C4 (O p 41%, Se p 29% and Se d 16%) | 0.0326, 0.0330, 0.0021 | 0.0384 | 0.0387 | 0.0025 | weak |
| 4.490 | V8 (O p 77% and Se p 13%) | C1 (O p 44%, Se p 26% and Se d 16%) | 0.0540, 0.0282, 0.0183 | 0.0637 | 0.0333 | 0.0216 | allowed |

The lowest transition, at (0, 0, 0.5), goes from O p 69% and Pb s 15% to O p 38%, Se p 27% and Se d 14%. It is weak, with f = 0.005 along z. The lowest allowed one at the points listed lies 0.281 eV higher, at (0, 0, 0.5).

#### The spectrum

These are rows of VASP's imaginary part, every 0.1 eV and then every 0.5, on the 3×2×2 mesh, from just under the gap, before any shift.

```
  frequency dependent IMAGINARY DIELECTRIC FUNCTION (independent particle, no local field effects) density-density
     E(ev)      X         Y         Z        XY        YZ        ZX
    3.700000    0.000000    0.000000    0.000000    0.000000    0.000000    0.000000
    3.800000    0.000000    0.000000    0.000000    0.000000    0.000000    0.000000
    3.900000    0.000000    0.000000    0.000000    0.000000    0.000000    0.000000
    4.000000    0.001530    0.000405    0.001740   -0.000569    0.000717   -0.001421
    4.100000    0.102433    0.026993    0.113643   -0.039110    0.044810   -0.098230
    4.200000    0.126713    0.044213    0.136013   -0.037664    0.041779   -0.103570
    4.300000    0.148357    0.175836    0.227305   -0.088796    0.110894   -0.108181
    4.400000    0.395402    0.318610    0.508215   -0.206832    0.265203   -0.221916
    4.500000    0.870548    0.640648    0.754017   -0.454840    0.402266   -0.294537
    4.600000    1.167620    0.597871    0.678692   -0.437037    0.295000   -0.279557
    4.700000    1.078471    0.917838    1.172693   -0.319333    0.210452   -0.403149
    4.800000    1.359824    1.330443    1.721164   -0.050455    0.032133   -0.019433
    4.900000    1.154780    1.759359    1.420581    0.038731   -0.121776   -0.150751
    5.000000    2.632940    2.510045    2.337660    0.365874   -0.173269   -0.370658
    5.100000    2.577379    2.961021    2.671528    0.106999   -0.501041   -0.276112
    5.200000    2.205322    2.865978    2.352008    0.489297   -0.528222   -0.003619
    5.300000    2.504679    2.670131    2.303680    0.133910   -0.182436    0.297264
    5.400000    2.595517    3.551804    2.301521    0.529708   -0.436552    0.093542
    5.500000    2.727859    3.548121    2.203340    0.768885   -0.706431   -0.045465
    5.600000    2.693733    4.332369    3.236183    0.614561   -0.813634   -0.220885
    5.700000    2.900146    4.184035    3.168691    0.658144   -0.677930    0.131707
    5.800000    2.809818    4.675118    2.957619    0.335682   -0.915518   -0.111102
    5.900000    2.379081    3.412544    2.637131    0.394517   -0.401083    0.012279
    6.000000    3.146097    4.893308    4.303140    0.079520   -1.201163   -0.276325
    6.100000    2.911092    3.823134    3.097339    0.191895   -0.033843   -0.032563
    6.200000    2.674706    3.539894    3.448794   -0.004810   -0.059459   -0.170672
    6.300000    3.023509    3.514387    2.798599   -0.233661    0.096041   -0.078361
    6.400000    3.403006    3.173978    3.026853   -0.076398    0.024085    0.316980
    6.500000    3.621619    3.350236    3.475626   -0.056594    0.203894   -0.267131
    6.600000    3.945592    3.633413    3.518787   -0.264884    0.191404   -0.348283
    6.700000    3.554620    3.194334    3.310259   -0.442854    0.246514   -0.302030
    6.800000    3.588054    3.446049    3.559518   -0.390875    0.472081   -1.098389
    6.900000    3.514176    3.398267    3.222191   -0.735349    0.452573   -0.928177
    7.000000    3.512088    3.477546    3.412776   -0.378642    0.325356   -0.861789
    7.100000    2.866778    3.538914    3.114844   -0.165000    0.339522   -0.701160
    7.200000    2.987103    3.338281    3.124621   -0.300796    0.167019   -0.523963
    7.300000    3.023209    3.998102    2.945869   -0.291599   -0.016664   -0.684676
    7.400000    3.141415    3.944184    3.124445    0.034283   -0.213023   -0.686388
    7.500000    2.407083    3.453472    2.827618    0.066187   -0.053927   -0.386549
    7.600000    2.755339    3.693854    2.910364   -0.141049   -0.110949   -0.431139
    7.700000    2.479256    2.937738    2.471248   -0.157629   -0.103615   -0.371949
    7.800000    2.397389    3.019215    2.685455   -0.173005    0.096260   -0.442203
    7.900000    2.225193    3.226781    2.537400   -0.226881   -0.099178   -0.421275
    8.000000    2.262579    2.670416    2.621766   -0.284375    0.053794   -0.462523
    8.100000    2.281864    2.597110    2.584325   -0.125486    0.220582   -0.475900
    8.200000    2.576872    2.921377    2.483076   -0.199819    0.161550   -0.452437
    8.300000    2.613288    2.786398    2.689905   -0.204347    0.106443   -0.419364
    8.400000    2.815723    2.772888    3.001860   -0.375387    0.350378   -0.682321
    8.500000    2.746650    2.667220    2.657174   -0.379902    0.292389   -0.524103
    8.600000    2.652128    2.984354    2.856748   -0.256091    0.063220   -0.542550
    8.700000    3.019496    2.743540    2.863963   -0.220170    0.342267   -0.778087
    8.800000    3.912639    3.529360    3.660242   -0.617185    0.427664   -0.957788
    8.900000    4.579836    3.437040    4.161549   -0.677176    0.625314   -0.584998
    9.000000    4.692278    3.886266    4.898396   -0.760059    0.913865   -0.780777
    9.100000    3.987814    3.389957    4.317309   -0.513386    0.596138   -0.383235
    9.200000    5.227509    4.417658    4.974703   -0.572978    0.593539    0.240810
    9.300000    4.845140    4.378399    4.988673   -0.186391    0.162824    0.026909
    9.400000    4.593947    4.540542    5.032872   -0.064523    0.309168    0.417171
    9.500000    4.683783    4.071713    4.287940   -0.137151    0.048155    0.601024
    9.600000    4.717690    3.986490    4.387791    0.167722    0.023210    0.015254
    9.700000    4.876502    4.449933    4.809675   -0.126564    0.254248    0.364843
    9.800000    4.424306    4.044538    4.220412   -0.201721   -0.004694    0.271268
    9.900000    4.866140    4.558003    4.862193    0.135855    0.120489   -0.082802
   10.000000    4.145709    3.787010    4.218887   -0.004006    0.008929    0.078427
   10.100000    3.890404    3.741210    4.054593    0.126788   -0.003762    0.065514
   10.200000    4.026662    3.580831    4.164946   -0.024868    0.171033    0.315042
   10.300000    4.124284    4.139216    4.024420   -0.228698   -0.065940   -0.416831
   10.400000    3.485576    3.356848    3.174508   -0.195529    0.163052   -0.086067
   10.500000    3.242691    3.258044    3.106898    0.032129    0.107681   -0.293794
   10.600000    3.103869    3.183436    3.028403   -0.161922    0.143780   -0.376758
   10.700000    3.310438    3.527208    3.337466   -0.337048    0.153491   -0.359911
   10.800000    3.040375    3.054662    2.834407    0.036912    0.133487   -0.071408
   10.900000    3.263650    3.015293    3.146291   -0.168524    0.032346   -0.341704
   11.000000    2.960215    3.066028    3.030963    0.013374    0.089037    0.017028
   11.100000    2.862322    3.065995    3.220506    0.123919   -0.072805    0.167906
   11.200000    2.842078    3.031630    2.955549    0.307149   -0.379871    0.064912
   11.300000    2.931806    2.743536    2.575332    0.157600   -0.128987    0.224840
   11.400000    2.513712    2.637691    2.530540    0.155846   -0.247236    0.306591
   11.500000    2.498172    2.736663    2.623431    0.007803   -0.124003    0.124755
   11.600000    2.650105    2.682832    2.810808    0.181537   -0.230322    0.246485
   11.700000    2.432667    2.515343    2.249562    0.129015   -0.074454    0.234216
   11.800000    2.690714    2.315170    2.598967   -0.049383   -0.035052    0.349412
   11.900000    2.410157    2.250790    2.401961    0.109406   -0.021529    0.247828
   12.000000    2.294311    2.348030    2.372438    0.006254    0.074291    0.191574
   12.100000    2.312634    2.143048    2.290106    0.011175    0.187926    0.060287
   12.200000    2.492598    2.058436    2.472470   -0.001622    0.106834    0.174770
   12.300000    2.384153    2.210134    2.486239   -0.008096    0.042914    0.213378
   12.400000    2.564114    2.306057    2.700672    0.032417    0.088134    0.220302
   12.500000    2.424981    2.324101    2.434587    0.144395    0.179713    0.104833
   12.600000    2.396825    2.327041    2.187367    0.113223   -0.021909   -0.003760
   12.700000    2.137134    2.210930    2.131694   -0.064721    0.032711    0.199970
   12.800000    1.993796    2.174245    1.908044   -0.016331   -0.041070    0.045464
   12.900000    1.856259    1.970323    1.722055   -0.026957   -0.077666    0.056575
   13.000000    1.850211    2.088956    1.744333    0.069441   -0.097151    0.088972
   13.100000    1.729164    1.993557    1.793914   -0.034094    0.019024   -0.003515
   13.200000    1.643202    1.796545    1.635732   -0.004604   -0.028610   -0.012283
   13.300000    1.619092    1.844007    1.423256   -0.014159   -0.122693   -0.027082
   13.400000    1.536843    1.892248    1.603460    0.050829   -0.139983    0.051497
   13.500000    1.668177    1.798687    1.573057    0.040373   -0.106158    0.059783
   13.600000    1.535969    1.538282    1.462891    0.052756   -0.084283    0.106041
   13.700000    1.429909    1.533463    1.520464    0.016339   -0.099085    0.080433
   13.800000    1.482279    1.500599    1.466903    0.020000   -0.010521    0.081308
   13.900000    1.351763    1.535852    1.554944    0.011186   -0.029563    0.019764
   14.000000    1.353962    1.349391    1.489858    0.007544   -0.045723    0.024542
   14.500000    1.247155    1.200361    1.388485    0.001379    0.045626   -0.016441
   15.000000    1.416672    1.428164    1.536473    0.052847    0.050159    0.107099
   15.500000    1.428898    1.697274    1.595079    0.081654   -0.005002   -0.103940
   16.000000    1.435150    1.611871    1.444474    0.040791   -0.056807   -0.049325
   16.500000    1.503235    1.593430    1.589558    0.042172    0.001380   -0.029136
   17.000000    1.715740    1.870865    1.764251    0.095818   -0.153506    0.196367
   17.500000    1.726324    1.919337    1.603711    0.224184   -0.010423    0.089312
   18.000000    1.693168    1.688003    1.868308   -0.050170    0.092764    0.031867
   18.500000    2.121402    1.746151    1.984729   -0.042143    0.223313   -0.205825
   19.000000    2.095408    2.158802    2.348469   -0.345299    0.310946   -0.289275
   19.500000    2.125035    2.099813    2.018877    0.007164    0.151245   -0.149584
   20.000000    1.722651    2.023492    1.777619    0.065286   -0.280613    0.032080
   20.500000    1.307290    1.266272    1.340476    0.010790   -0.098236    0.173251
   21.000000    1.074050    1.156578    1.142239    0.046459   -0.067562    0.020617
   21.500000    1.101295    1.112776    1.021148   -0.014454    0.000826   -0.043055
```

Every transition under 30 eV was moved up by the 0.891 eV that brings the gap to HSE06's, with its dipole kept, and ε₁ was found again. That takes the mean static permittivity from 3.66 to 3.42, with principal values from 3.26 to 3.53.

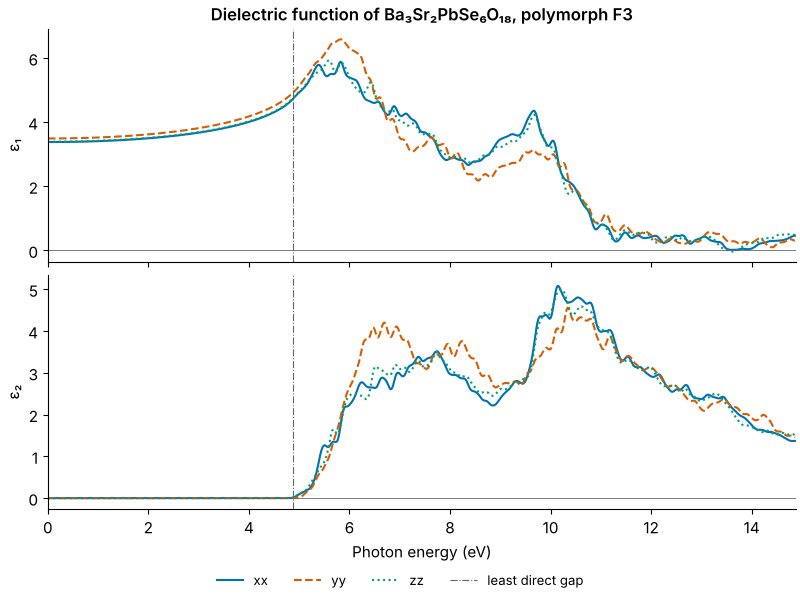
Ordering F3-1 (P1). The real (top) and imaginary (bottom) diagonal parts of the dielectric tensor from independent transitions in r²SCAN+rVV10, moved up by 0.89 eV to HSE06's gap, smoothed by 0.05 eV.

The table gives the tensor that results, in the axes above, each value as a mean over 0.02 eV. The complex index is n + ik = √ε, the absorption coefficient is α = 4πk/λ, and the reflectance face on is |(√ε − 1)/(√ε + 1)|². In the table n, k and α are those of the mean of the tensor's diagonal, and R is the mean over its three principal polarisations.

| Energy (eV) | ε₁ xx | ε₁ yy | ε₁ zz | ε₁ xy | ε₁ xz | ε₁ yz | ε₂ xx | ε₂ yy | ε₂ zz | ε₂ xy | ε₂ xz | ε₂ yz | n | k | α (1/µm) | R (%) |
| --- | --- | --- | --- | --- | --- | --- | --- | --- | --- | --- | --- | --- | --- | --- | --- | --- |
| 0.0 | 3.38 | 3.49 | 3.39 | -0.03 | -0.12 | 0.01 | 0.00 | 0.00 | 0.00 | 0.00 | 0.00 | 0.00 | 1.850 | 0.000 | 0.00 | 8.9 |
| 0.5 | 3.39 | 3.50 | 3.40 | -0.03 | -0.12 | 0.01 | 0.00 | 0.00 | 0.00 | 0.00 | 0.00 | 0.00 | 1.851 | 0.000 | 0.00 | 8.9 |
| 1.0 | 3.41 | 3.52 | 3.42 | -0.03 | -0.13 | 0.01 | 0.00 | 0.00 | 0.00 | 0.00 | 0.00 | 0.00 | 1.857 | 0.000 | 0.00 | 9.0 |
| 1.5 | 3.44 | 3.56 | 3.46 | -0.03 | -0.13 | 0.00 | 0.00 | 0.00 | 0.00 | 0.00 | 0.00 | 0.00 | 1.867 | 0.000 | 0.00 | 9.1 |
| 2.0 | 3.50 | 3.62 | 3.51 | -0.03 | -0.13 | 0.00 | 0.00 | 0.00 | 0.00 | 0.00 | 0.00 | 0.00 | 1.882 | 0.000 | 0.00 | 9.4 |
| 2.5 | 3.57 | 3.70 | 3.58 | -0.03 | -0.14 | 0.00 | 0.00 | 0.00 | 0.00 | 0.00 | 0.00 | 0.00 | 1.902 | 0.000 | 0.00 | 9.7 |
| 3.0 | 3.67 | 3.81 | 3.69 | -0.04 | -0.15 | 0.00 | 0.00 | 0.00 | 0.00 | 0.00 | 0.00 | 0.00 | 1.930 | 0.000 | 0.00 | 10.1 |
| 3.5 | 3.81 | 3.97 | 3.83 | -0.04 | -0.16 | 0.00 | 0.00 | 0.00 | 0.00 | 0.00 | 0.00 | 0.00 | 1.967 | 0.000 | 0.00 | 10.6 |
| 3.9 | 3.96 | 4.13 | 3.98 | -0.04 | -0.18 | 0.00 | 0.00 | 0.00 | 0.00 | 0.00 | 0.00 | 0.00 | 2.006 | 0.000 | 0.00 | 11.2 |
| 4.0 | 4.01 | 4.18 | 4.02 | -0.04 | -0.19 | 0.00 | 0.00 | 0.00 | 0.00 | 0.00 | 0.00 | 0.00 | 2.017 | 0.000 | 0.00 | 11.4 |
| 4.1 | 4.06 | 4.23 | 4.07 | -0.04 | -0.19 | 0.00 | 0.00 | 0.00 | 0.00 | 0.00 | 0.00 | 0.00 | 2.030 | 0.000 | 0.00 | 11.5 |
| 4.2 | 4.11 | 4.29 | 4.13 | -0.05 | -0.20 | 0.00 | 0.00 | 0.00 | 0.00 | 0.00 | 0.00 | 0.00 | 2.044 | 0.000 | 0.00 | 11.8 |
| 4.3 | 4.17 | 4.36 | 4.19 | -0.05 | -0.21 | 0.00 | 0.00 | 0.00 | 0.00 | 0.00 | 0.00 | 0.00 | 2.059 | 0.000 | 0.00 | 12.0 |
| 4.4 | 4.24 | 4.43 | 4.25 | -0.05 | -0.21 | 0.00 | 0.00 | 0.00 | 0.00 | 0.00 | 0.00 | 0.00 | 2.075 | 0.000 | 0.00 | 12.2 |
| 4.5 | 4.31 | 4.50 | 4.33 | -0.06 | -0.23 | 0.01 | 0.00 | 0.00 | 0.00 | 0.00 | 0.00 | 0.00 | 2.093 | 0.000 | 0.00 | 12.5 |
| 4.6 | 4.39 | 4.59 | 4.41 | -0.06 | -0.24 | 0.01 | 0.00 | 0.00 | 0.00 | 0.00 | 0.00 | 0.00 | 2.113 | 0.000 | 0.00 | 12.8 |
| 4.7 | 4.49 | 4.69 | 4.51 | -0.07 | -0.26 | 0.01 | 0.00 | 0.00 | 0.00 | 0.00 | 0.00 | 0.00 | 2.136 | 0.000 | 0.00 | 13.1 |
| 4.8 | 4.61 | 4.81 | 4.63 | -0.08 | -0.28 | 0.02 | 0.00 | 0.00 | 0.00 | 0.00 | 0.00 | 0.00 | 2.163 | 0.000 | 0.00 | 13.5 |
| 4.9 | 4.77 | 4.95 | 4.79 | -0.10 | -0.33 | 0.05 | 0.01 | 0.00 | 0.01 | 0.00 | -0.01 | 0.00 | 2.200 | 0.001 | 0.05 | 14.0 |
| 5.0 | 4.93 | 5.12 | 4.95 | -0.12 | -0.36 | 0.06 | 0.11 | 0.03 | 0.12 | -0.04 | -0.11 | 0.05 | 2.236 | 0.020 | 0.99 | 14.6 |
| 5.1 | 5.09 | 5.37 | 5.12 | -0.15 | -0.34 | 0.09 | 0.14 | 0.05 | 0.15 | -0.04 | -0.10 | 0.05 | 2.279 | 0.025 | 1.28 | 15.2 |
| 5.2 | 5.27 | 5.48 | 5.34 | -0.18 | -0.35 | 0.11 | 0.15 | 0.16 | 0.23 | -0.09 | -0.11 | 0.12 | 2.316 | 0.040 | 2.08 | 15.7 |
| 5.3 | 5.57 | 5.80 | 5.38 | -0.20 | -0.35 | 0.05 | 0.39 | 0.34 | 0.47 | -0.22 | -0.22 | 0.26 | 2.364 | 0.085 | 4.55 | 16.5 |
| 5.4 | 5.89 | 5.89 | 5.60 | -0.11 | -0.34 | -0.05 | 0.92 | 0.62 | 0.79 | -0.46 | -0.28 | 0.40 | 2.412 | 0.160 | 8.78 | 17.4 |
| 5.5 | 5.57 | 6.21 | 5.81 | 0.17 | -0.24 | -0.30 | 1.32 | 0.70 | 0.77 | -0.49 | -0.32 | 0.31 | 2.429 | 0.191 | 10.65 | 17.8 |
| 5.6 | 5.60 | 6.30 | 6.03 | 0.34 | -0.08 | -0.37 | 1.16 | 0.87 | 1.21 | -0.33 | -0.41 | 0.26 | 2.454 | 0.220 | 12.49 | 18.1 |
| 5.7 | 5.37 | 6.35 | 5.24 | 0.39 | -0.37 | -0.55 | 1.37 | 1.36 | 1.67 | -0.08 | -0.11 | 0.02 | 2.397 | 0.306 | 17.69 | 17.5 |
| 5.8 | 6.02 | 6.57 | 5.93 | 0.42 | -0.40 | -0.40 | 1.25 | 1.69 | 1.50 | -0.04 | -0.28 | -0.12 | 2.502 | 0.296 | 17.39 | 18.9 |
| 5.9 | 5.31 | 6.33 | 5.75 | 0.39 | -0.01 | -0.49 | 2.47 | 2.38 | 2.29 | 0.32 | -0.43 | -0.11 | 2.456 | 0.485 | 29.01 | 19.3 |
| 6.0 | 5.25 | 6.00 | 5.21 | 0.36 | 0.27 | -0.53 | 2.34 | 2.74 | 2.43 | 0.14 | -0.32 | -0.46 | 2.400 | 0.521 | 31.71 | 18.8 |
| 6.1 | 5.26 | 6.05 | 5.00 | 0.45 | 0.01 | -0.26 | 2.22 | 2.76 | 2.36 | 0.48 | -0.02 | -0.47 | 2.387 | 0.512 | 31.68 | 18.5 |
| 6.2 | 5.13 | 6.11 | 4.90 | 0.19 | 0.07 | -0.25 | 2.65 | 2.85 | 2.35 | 0.23 | 0.35 | -0.27 | 2.384 | 0.550 | 34.54 | 18.8 |
| 6.3 | 4.69 | 5.65 | 4.91 | 0.02 | -0.28 | -0.36 | 2.62 | 3.67 | 2.40 | 0.53 | 0.10 | -0.54 | 2.338 | 0.619 | 39.52 | 18.8 |
| 6.4 | 4.63 | 5.35 | 5.36 | 0.12 | -0.28 | -0.12 | 2.67 | 3.51 | 2.30 | 0.74 | -0.09 | -0.69 | 2.340 | 0.603 | 39.14 | 18.8 |
| 6.5 | 4.47 | 4.37 | 4.99 | -0.34 | 0.09 | 0.15 | 2.70 | 4.33 | 3.46 | 0.62 | -0.09 | -0.89 | 2.280 | 0.766 | 50.48 | 19.9 |
| 6.6 | 4.79 | 4.96 | 4.64 | -0.20 | -0.39 | 0.06 | 2.92 | 4.07 | 3.08 | 0.65 | 0.08 | -0.67 | 2.307 | 0.727 | 48.64 | 19.7 |
| 6.7 | 4.41 | 4.38 | 4.29 | -0.49 | -0.44 | 0.32 | 2.81 | 4.59 | 2.91 | 0.35 | -0.18 | -0.94 | 2.226 | 0.772 | 52.41 | 19.4 |
| 6.8 | 4.09 | 4.08 | 4.08 | -0.73 | -0.12 | 0.89 | 2.50 | 3.74 | 2.82 | 0.36 | 0.03 | -0.47 | 2.140 | 0.705 | 48.61 | 17.9 |
| 6.9 | 4.72 | 3.98 | 4.26 | -0.48 | -0.32 | 0.93 | 3.01 | 4.38 | 3.81 | 0.09 | -0.22 | -0.81 | 2.239 | 0.834 | 58.32 | 20.6 |
| 7.0 | 4.13 | 3.17 | 4.04 | -0.61 | -0.21 | 0.69 | 2.97 | 3.86 | 3.14 | 0.29 | 0.04 | -0.03 | 2.100 | 0.792 | 56.19 | 18.4 |
| 7.1 | 4.28 | 3.64 | 3.95 | -0.67 | -0.58 | 0.83 | 2.75 | 3.78 | 3.31 | 0.03 | -0.25 | 0.12 | 2.133 | 0.769 | 55.31 | 18.2 |
| 7.2 | 3.99 | 2.84 | 3.89 | -0.52 | -0.25 | 0.27 | 2.95 | 3.27 | 2.71 | -0.19 | -0.07 | 0.02 | 2.028 | 0.734 | 53.58 | 16.7 |
| 7.3 | 4.06 | 3.07 | 3.96 | -0.35 | -0.61 | 0.44 | 3.30 | 3.18 | 3.07 | -0.04 | 0.25 | -0.06 | 2.070 | 0.768 | 56.85 | 17.6 |
| 7.4 | 3.50 | 3.15 | 3.54 | -0.84 | -0.76 | 0.57 | 3.49 | 3.27 | 3.41 | -0.13 | -0.32 | 0.28 | 2.024 | 0.838 | 62.82 | 17.9 |
| 7.5 | 3.67 | 3.25 | 3.72 | -0.46 | -0.52 | 0.30 | 3.45 | 3.22 | 3.27 | -0.41 | -0.31 | 0.16 | 2.049 | 0.808 | 61.43 | 17.6 |
| 7.6 | 3.40 | 3.57 | 3.56 | -0.36 | -0.85 | 0.44 | 3.34 | 3.10 | 3.19 | -0.43 | -0.43 | 0.18 | 2.033 | 0.791 | 60.90 | 17.2 |
| 7.7 | 3.41 | 3.31 | 3.62 | -0.41 | -0.47 | 0.46 | 3.56 | 3.45 | 3.57 | -0.39 | -0.98 | 0.49 | 2.046 | 0.861 | 67.21 | 18.0 |
| 7.8 | 2.87 | 3.11 | 2.98 | 0.03 | 0.00 | -0.16 | 3.39 | 3.25 | 3.12 | -0.67 | -0.83 | 0.35 | 1.924 | 0.845 | 66.83 | 16.9 |
| 7.9 | 2.72 | 3.38 | 2.93 | 0.12 | 0.04 | 0.00 | 3.34 | 3.50 | 3.32 | -0.37 | -0.80 | 0.38 | 1.942 | 0.872 | 69.83 | 17.5 |
| 8.0 | 2.95 | 2.66 | 2.92 | -0.09 | 0.07 | -0.31 | 2.95 | 3.56 | 3.15 | -0.19 | -0.63 | 0.27 | 1.889 | 0.852 | 69.12 | 16.8 |
| 8.1 | 3.00 | 3.14 | 3.04 | 0.00 | -0.07 | -0.07 | 3.04 | 3.38 | 3.04 | -0.30 | -0.57 | 0.05 | 1.931 | 0.816 | 67.02 | 16.5 |
| 8.2 | 2.87 | 2.90 | 2.86 | 0.01 | 0.05 | -0.02 | 2.94 | 3.88 | 2.88 | -0.22 | -0.64 | 0.00 | 1.897 | 0.853 | 70.87 | 16.8 |
| 8.3 | 2.79 | 2.28 | 2.88 | -0.08 | 0.05 | 0.09 | 2.95 | 3.71 | 2.99 | 0.01 | -0.63 | -0.19 | 1.847 | 0.871 | 73.27 | 16.8 |
| 8.4 | 2.71 | 2.31 | 2.71 | -0.17 | 0.13 | 0.11 | 2.46 | 3.37 | 2.82 | -0.05 | -0.43 | 0.02 | 1.795 | 0.804 | 68.42 | 15.3 |
| 8.5 | 2.70 | 2.26 | 2.69 | -0.03 | 0.14 | 0.09 | 2.59 | 3.51 | 2.72 | -0.07 | -0.40 | -0.16 | 1.795 | 0.820 | 70.61 | 15.5 |
| 8.6 | 2.72 | 2.17 | 2.85 | -0.06 | 0.01 | 0.20 | 2.43 | 2.90 | 2.46 | -0.10 | -0.42 | -0.12 | 1.766 | 0.735 | 64.10 | 14.0 |
| 8.7 | 2.99 | 2.41 | 2.92 | -0.31 | 0.00 | 0.42 | 2.33 | 2.93 | 2.55 | -0.16 | -0.48 | 0.09 | 1.814 | 0.718 | 63.32 | 14.2 |
| 8.8 | 3.01 | 2.16 | 2.95 | -0.18 | 0.14 | 0.31 | 2.16 | 3.03 | 2.46 | -0.20 | -0.43 | -0.01 | 1.793 | 0.712 | 63.51 | 14.1 |
| 8.9 | 3.26 | 2.44 | 3.13 | -0.16 | 0.14 | 0.26 | 2.23 | 2.63 | 2.54 | -0.32 | -0.42 | 0.06 | 1.842 | 0.669 | 60.39 | 13.8 |
| 9.0 | 3.49 | 2.58 | 3.19 | -0.08 | 0.25 | 0.21 | 2.41 | 2.69 | 2.67 | -0.10 | -0.46 | 0.20 | 1.886 | 0.686 | 62.59 | 14.5 |
| 9.1 | 3.55 | 2.61 | 3.32 | -0.13 | 0.03 | 0.21 | 2.59 | 2.86 | 2.54 | -0.15 | -0.47 | 0.12 | 1.910 | 0.697 | 64.31 | 14.8 |
| 9.2 | 3.65 | 2.69 | 3.31 | -0.25 | 0.04 | 0.33 | 2.62 | 2.69 | 2.62 | -0.20 | -0.49 | 0.15 | 1.921 | 0.688 | 64.13 | 14.8 |
| 9.3 | 3.59 | 2.71 | 3.34 | -0.17 | 0.17 | 0.35 | 2.81 | 2.79 | 2.93 | -0.36 | -0.66 | 0.36 | 1.938 | 0.734 | 69.22 | 15.6 |
| 9.4 | 3.59 | 2.71 | 3.62 | -0.09 | 0.20 | 0.19 | 2.69 | 2.63 | 2.72 | -0.37 | -0.49 | 0.25 | 1.945 | 0.689 | 65.64 | 15.1 |
| 9.5 | 3.92 | 3.16 | 3.61 | -0.10 | 0.20 | 0.35 | 2.66 | 2.98 | 2.89 | -0.30 | -0.50 | 0.11 | 2.015 | 0.706 | 67.97 | 16.1 |
| 9.6 | 4.24 | 3.06 | 4.07 | -0.28 | 0.17 | 0.34 | 3.13 | 2.85 | 2.95 | -0.26 | -0.80 | 0.30 | 2.075 | 0.717 | 69.78 | 16.9 |
| 9.7 | 4.58 | 3.04 | 4.46 | -0.36 | 0.58 | 0.55 | 4.07 | 3.48 | 3.85 | -0.68 | -0.94 | 0.51 | 2.186 | 0.869 | 85.44 | 20.0 |
| 9.8 | 3.53 | 2.99 | 3.75 | 0.04 | 0.67 | 0.32 | 4.50 | 3.43 | 4.22 | -0.67 | -0.52 | 0.65 | 2.089 | 0.969 | 96.23 | 20.3 |
| 9.9 | 3.50 | 2.93 | 3.21 | 0.37 | 0.96 | -0.06 | 4.64 | 3.81 | 4.73 | -0.64 | -0.66 | 0.87 | 2.080 | 1.057 | 106.04 | 21.9 |
| 10.0 | 3.31 | 2.89 | 3.30 | 0.14 | 1.02 | -0.17 | 4.11 | 3.51 | 4.54 | -0.58 | -0.40 | 0.62 | 2.038 | 0.994 | 100.75 | 20.6 |
| 10.1 | 3.40 | 3.13 | 3.05 | 0.60 | 1.19 | -0.52 | 5.20 | 4.47 | 4.94 | -0.48 | 0.24 | 0.53 | 2.123 | 1.146 | 117.36 | 23.9 |
| 10.2 | 2.29 | 2.27 | 2.40 | 0.38 | 0.44 | -0.30 | 4.83 | 3.99 | 4.95 | -0.18 | 0.23 | 0.23 | 1.932 | 1.188 | 122.82 | 22.9 |
| 10.3 | 2.00 | 2.77 | 1.67 | 0.39 | 0.24 | -0.46 | 4.60 | 4.51 | 4.89 | -0.11 | 0.32 | 0.31 | 1.909 | 1.223 | 127.64 | 23.6 |
| 10.4 | 2.03 | 1.66 | 1.60 | 0.31 | 0.18 | -0.17 | 4.73 | 4.09 | 4.23 | -0.11 | 0.48 | 0.13 | 1.797 | 1.210 | 127.56 | 22.6 |
| 10.5 | 1.88 | 1.74 | 1.83 | 0.20 | 0.32 | -0.06 | 4.79 | 3.98 | 4.41 | 0.17 | -0.04 | 0.07 | 1.813 | 1.212 | 128.98 | 22.7 |
| 10.6 | 1.52 | 1.60 | 1.59 | 0.09 | -0.05 | -0.20 | 4.71 | 4.31 | 4.62 | -0.17 | 0.29 | 0.31 | 1.786 | 1.273 | 136.79 | 23.8 |
| 10.7 | 1.25 | 1.41 | 1.35 | 0.36 | 0.12 | -0.53 | 4.46 | 4.09 | 4.37 | -0.12 | 0.29 | -0.07 | 1.710 | 1.259 | 136.54 | 23.6 |
| 10.8 | 1.10 | 1.31 | 1.04 | 0.25 | -0.09 | -0.16 | 4.83 | 4.53 | 4.66 | 0.12 | -0.14 | 0.12 | 1.727 | 1.353 | 148.15 | 25.5 |
| 10.9 | 0.52 | 0.87 | 0.84 | -0.04 | 0.05 | 0.08 | 4.07 | 3.76 | 4.16 | -0.06 | 0.04 | 0.09 | 1.550 | 1.288 | 142.34 | 24.1 |
| 11.0 | 0.85 | 0.68 | 0.83 | 0.16 | 0.35 | -0.11 | 3.88 | 3.61 | 4.02 | 0.05 | 0.22 | 0.06 | 1.534 | 1.251 | 139.47 | 23.3 |
| 11.1 | 0.63 | 1.26 | 0.67 | 0.19 | -0.13 | -0.21 | 3.91 | 3.65 | 4.01 | 0.03 | 0.29 | 0.14 | 1.550 | 1.246 | 140.13 | 23.1 |
| 11.2 | 0.53 | 0.69 | 0.41 | 0.06 | -0.03 | -0.11 | 4.12 | 3.96 | 3.95 | -0.16 | -0.30 | -0.06 | 1.515 | 1.324 | 150.28 | 25.0 |
| 11.3 | 0.20 | 0.58 | 0.40 | 0.18 | -0.17 | 0.02 | 3.47 | 3.39 | 3.32 | -0.18 | -0.09 | 0.16 | 1.380 | 1.229 | 140.76 | 23.1 |
| 11.4 | 0.40 | 0.59 | 0.58 | 0.10 | -0.05 | -0.09 | 3.21 | 3.18 | 3.14 | 0.06 | -0.30 | 0.10 | 1.368 | 1.161 | 134.13 | 21.3 |
| 11.5 | 0.69 | 0.87 | 0.74 | -0.08 | 0.00 | -0.02 | 3.27 | 3.37 | 3.31 | -0.25 | -0.50 | 0.18 | 1.445 | 1.148 | 133.83 | 20.7 |
| 11.6 | 0.30 | 0.54 | 0.48 | 0.23 | 0.30 | -0.15 | 3.23 | 3.46 | 3.32 | -0.35 | -0.40 | 0.19 | 1.380 | 1.210 | 142.25 | 22.4 |
| 11.7 | 0.49 | 0.64 | 0.65 | 0.12 | 0.33 | -0.10 | 3.08 | 3.22 | 2.98 | -0.02 | -0.18 | 0.18 | 1.367 | 1.130 | 134.04 | 20.6 |
| 11.8 | 0.39 | 0.47 | 0.52 | 0.37 | 0.65 | -0.27 | 3.27 | 3.00 | 3.13 | -0.16 | -0.27 | 0.09 | 1.348 | 1.163 | 139.06 | 21.8 |
| 11.9 | 0.40 | 0.65 | 0.57 | 0.35 | 0.55 | -0.43 | 2.96 | 3.10 | 3.02 | 0.03 | 0.02 | 0.03 | 1.345 | 1.125 | 135.75 | 21.3 |
| 12.0 | 0.38 | 0.53 | 0.35 | 0.29 | 0.58 | -0.31 | 2.83 | 3.04 | 3.21 | 0.10 | 0.23 | -0.13 | 1.318 | 1.148 | 139.60 | 22.1 |
| 12.1 | 0.49 | 0.28 | 0.23 | 0.13 | 0.42 | -0.16 | 2.83 | 2.91 | 2.93 | 0.26 | 0.13 | -0.31 | 1.273 | 1.135 | 139.24 | 21.6 |
| 12.2 | 0.26 | 0.16 | 0.33 | 0.14 | 0.36 | -0.06 | 3.01 | 2.86 | 2.68 | 0.20 | 0.25 | -0.12 | 1.248 | 1.142 | 141.21 | 21.8 |
| 12.3 | 0.31 | 0.26 | 0.52 | 0.02 | 0.08 | -0.08 | 2.58 | 2.66 | 2.60 | 0.15 | 0.19 | -0.20 | 1.224 | 1.066 | 132.92 | 19.6 |
| 12.4 | 0.35 | 0.43 | 0.42 | 0.16 | 0.33 | -0.15 | 2.51 | 2.76 | 2.64 | 0.04 | 0.18 | -0.17 | 1.239 | 1.064 | 133.79 | 19.8 |
| 12.5 | 0.50 | 0.30 | 0.31 | 0.06 | 0.17 | 0.09 | 2.71 | 2.75 | 2.80 | 0.15 | 0.23 | -0.21 | 1.255 | 1.096 | 138.90 | 20.2 |
| 12.6 | 0.52 | 0.28 | 0.49 | 0.02 | 0.20 | 0.08 | 2.52 | 2.58 | 2.39 | 0.12 | 0.23 | -0.05 | 1.217 | 1.025 | 130.93 | 18.5 |
| 12.7 | 0.43 | 0.22 | 0.22 | 0.06 | 0.17 | 0.14 | 2.78 | 2.35 | 2.65 | 0.00 | 0.34 | -0.02 | 1.204 | 1.077 | 138.70 | 20.1 |
| 12.8 | 0.18 | 0.35 | 0.40 | 0.08 | 0.19 | 0.09 | 2.37 | 2.26 | 2.46 | 0.12 | 0.30 | -0.01 | 1.160 | 1.019 | 132.26 | 18.9 |
| 12.9 | 0.39 | 0.23 | 0.30 | 0.06 | 0.03 | 0.08 | 2.38 | 2.34 | 2.39 | 0.04 | 0.21 | 0.07 | 1.161 | 1.021 | 133.47 | 18.7 |
| 13.0 | 0.36 | 0.35 | 0.40 | -0.01 | 0.07 | -0.01 | 2.29 | 2.17 | 2.29 | -0.01 | 0.06 | 0.17 | 1.151 | 0.977 | 128.72 | 17.5 |
| 13.1 | 0.41 | 0.59 | 0.43 | 0.04 | 0.05 | 0.02 | 2.49 | 2.11 | 2.47 | 0.03 | 0.18 | 0.11 | 1.200 | 0.983 | 130.47 | 17.3 |
| 13.2 | 0.25 | 0.58 | 0.44 | 0.14 | 0.04 | -0.14 | 2.38 | 2.22 | 2.46 | 0.01 | 0.21 | 0.05 | 1.187 | 0.992 | 132.65 | 17.8 |
| 13.3 | 0.22 | 0.50 | 0.23 | 0.10 | 0.02 | -0.02 | 2.43 | 2.29 | 2.59 | 0.07 | 0.21 | 0.05 | 1.178 | 1.035 | 139.52 | 19.0 |
| 13.4 | 0.36 | 0.55 | 0.12 | 0.00 | -0.11 | -0.16 | 2.41 | 2.36 | 2.45 | 0.14 | 0.12 | 0.11 | 1.178 | 1.021 | 138.72 | 18.6 |
| 13.5 | 0.02 | 0.27 | 0.07 | -0.05 | -0.05 | -0.07 | 2.27 | 2.31 | 2.23 | 0.09 | 0.00 | 0.02 | 1.094 | 1.038 | 142.01 | 19.9 |
| 13.6 | -0.05 | 0.27 | -0.10 | 0.03 | 0.03 | -0.14 | 2.12 | 2.17 | 2.07 | -0.06 | 0.18 | 0.04 | 1.040 | 1.020 | 140.59 | 20.2 |
| 13.7 | -0.04 | 0.28 | -0.04 | 0.05 | -0.10 | -0.10 | 1.98 | 2.18 | 1.89 | 0.00 | 0.06 | 0.01 | 1.023 | 0.988 | 137.19 | 19.5 |
| 13.8 | 0.06 | 0.18 | 0.06 | 0.09 | -0.04 | -0.10 | 1.91 | 1.96 | 1.73 | -0.02 | 0.06 | -0.10 | 0.992 | 0.941 | 131.57 | 18.3 |
| 13.9 | 0.04 | 0.29 | 0.23 | 0.12 | 0.00 | -0.02 | 1.85 | 2.06 | 1.76 | 0.07 | 0.10 | -0.08 | 1.022 | 0.925 | 130.31 | 17.4 |
| 14.0 | 0.06 | 0.22 | 0.24 | 0.00 | -0.08 | -0.15 | 1.74 | 1.93 | 1.73 | -0.03 | 0.01 | 0.01 | 0.995 | 0.904 | 128.22 | 17.1 |
| 14.1 | 0.18 | 0.33 | 0.24 | 0.10 | -0.04 | -0.13 | 1.64 | 1.83 | 1.67 | 0.04 | -0.04 | -0.08 | 0.995 | 0.861 | 123.05 | 15.9 |
| 14.2 | 0.26 | 0.44 | 0.38 | 0.06 | 0.01 | -0.02 | 1.69 | 2.01 | 1.53 | -0.01 | -0.04 | -0.10 | 1.034 | 0.843 | 121.28 | 14.7 |
| 14.3 | 0.25 | 0.13 | 0.38 | 0.04 | 0.08 | -0.06 | 1.55 | 1.84 | 1.63 | 0.06 | 0.07 | -0.13 | 0.986 | 0.848 | 122.96 | 15.5 |
| 14.4 | 0.29 | 0.04 | 0.38 | 0.01 | 0.06 | 0.00 | 1.61 | 1.81 | 1.57 | 0.06 | 0.02 | -0.11 | 0.980 | 0.849 | 123.94 | 15.6 |
| 14.5 | 0.31 | 0.25 | 0.47 | -0.04 | 0.08 | -0.01 | 1.55 | 1.56 | 1.47 | 0.03 | 0.11 | -0.08 | 0.976 | 0.782 | 114.93 | 13.6 |
| 14.6 | 0.27 | 0.25 | 0.48 | 0.00 | -0.04 | 0.03 | 1.49 | 1.64 | 1.58 | 0.03 | 0.08 | -0.13 | 0.983 | 0.798 | 118.13 | 13.9 |
| 14.7 | 0.34 | 0.28 | 0.46 | -0.06 | -0.06 | 0.02 | 1.45 | 1.49 | 1.48 | 0.02 | 0.09 | -0.05 | 0.968 | 0.760 | 113.28 | 13.1 |
| 14.8 | 0.45 | 0.36 | 0.53 | -0.02 | -0.06 | 0.02 | 1.36 | 1.56 | 1.56 | 0.02 | 0.00 | -0.06 | 1.001 | 0.746 | 111.84 | 12.2 |
| 15.0 | 0.62 | 0.47 | 0.50 | -0.02 | -0.05 | 0.10 | 1.33 | 1.47 | 1.41 | 0.05 | -0.05 | -0.06 | 1.009 | 0.696 | 105.88 | 10.8 |
| 15.5 | 0.80 | 0.75 | 0.87 | 0.01 | 0.04 | -0.06 | 1.57 | 1.30 | 1.53 | -0.07 | -0.07 | 0.11 | 1.113 | 0.658 | 103.33 | 9.1 |
| 16.0 | 0.84 | 0.97 | 0.72 | 0.00 | -0.09 | -0.07 | 1.39 | 1.43 | 1.65 | 0.01 | -0.01 | 0.01 | 1.131 | 0.659 | 106.92 | 9.1 |
| 16.5 | 0.83 | 0.89 | 0.77 | 0.07 | 0.07 | -0.07 | 1.53 | 1.69 | 1.47 | 0.06 | 0.01 | -0.03 | 1.140 | 0.686 | 114.70 | 9.8 |
| 17.0 | 0.90 | 0.99 | 0.92 | -0.02 | -0.01 | 0.02 | 1.57 | 1.70 | 1.45 | 0.07 | -0.15 | -0.06 | 1.177 | 0.670 | 115.36 | 9.2 |
| 17.5 | 0.84 | 0.95 | 0.91 | 0.12 | 0.16 | -0.05 | 1.56 | 1.64 | 1.53 | 0.06 | 0.08 | -0.04 | 1.166 | 0.676 | 119.91 | 9.5 |
| 18.0 | 0.86 | 0.84 | 0.95 | -0.05 | 0.02 | 0.11 | 1.71 | 1.87 | 1.74 | 0.08 | 0.20 | -0.17 | 1.196 | 0.741 | 135.10 | 10.9 |
| 18.5 | 0.90 | 0.55 | 0.93 | -0.17 | -0.13 | 0.16 | 1.89 | 1.86 | 1.72 | 0.17 | 0.13 | 0.00 | 1.178 | 0.772 | 144.81 | 12.0 |
| 19.0 | 0.79 | 0.61 | 0.82 | -0.26 | -0.31 | 0.14 | 1.99 | 1.77 | 1.83 | -0.08 | -0.07 | 0.05 | 1.172 | 0.794 | 152.87 | 12.9 |
| 19.5 | 0.57 | 0.64 | 0.69 | -0.11 | -0.13 | 0.00 | 1.91 | 1.79 | 1.97 | -0.21 | -0.09 | 0.15 | 1.148 | 0.824 | 162.91 | 13.3 |
| 20.0 | 0.39 | 0.34 | 0.20 | 0.13 | 0.12 | 0.02 | 2.20 | 2.05 | 2.24 | -0.38 | -0.44 | 0.23 | 1.117 | 0.968 | 196.16 | 17.3 |
| 20.5 | -0.48 | 0.29 | -0.24 | 0.37 | 0.13 | -0.46 | 2.20 | 2.32 | 2.05 | -0.02 | -0.16 | 0.00 | 1.011 | 1.081 | 224.67 | 23.4 |
| 21.0 | -0.44 | -0.45 | -0.27 | -0.06 | 0.17 | -0.08 | 1.84 | 1.64 | 1.76 | -0.03 | 0.11 | -0.18 | 0.837 | 1.044 | 222.13 | 25.4 |
| 21.5 | -0.33 | -0.33 | -0.37 | 0.10 | -0.02 | -0.03 | 1.45 | 1.42 | 1.39 | 0.11 | 0.14 | -0.12 | 0.747 | 0.950 | 206.99 | 24.8 |
| 22.0 | -0.22 | -0.31 | -0.30 | -0.04 | -0.01 | 0.06 | 1.09 | 1.21 | 1.11 | 0.01 | 0.01 | -0.07 | 0.668 | 0.850 | 189.64 | 23.8 |
| 22.5 | -0.16 | -0.23 | -0.20 | -0.03 | 0.08 | 0.00 | 1.14 | 1.15 | 1.10 | 0.00 | -0.01 | -0.02 | 0.689 | 0.820 | 187.07 | 21.8 |

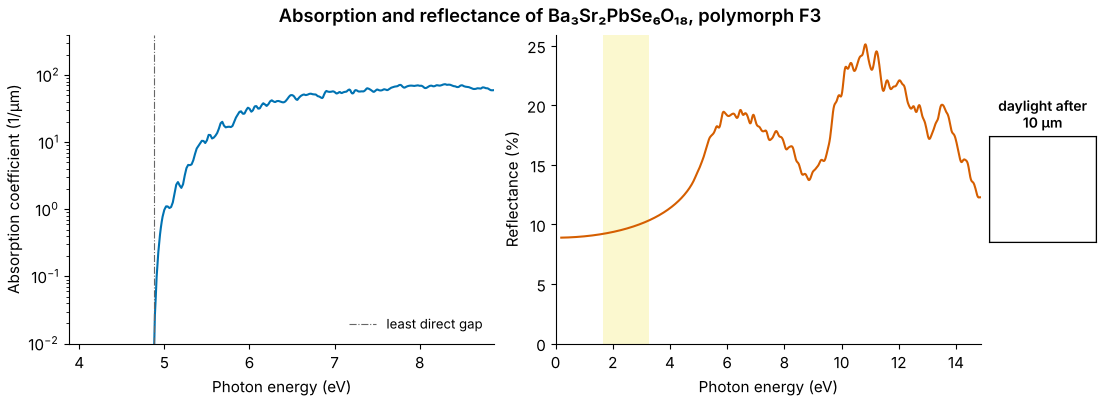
Ordering F3-1 (P1). The absorption coefficient of the mean permittivity (left), and the reflectance face on as a mean over polarisations, smoothed by 0.05 eV (middle), moved up by 0.89 eV to HSE06's gap. Yellow marks the visible range. The square is the colour of daylight after 10 µm of the crystal, with no loss to reflection.

Daylight that has passed 10 µm of the crystal has the CIELAB coordinates L* 100, a* 0, b* 0, which is colourless. With no shift it has L* 100, a* 0, b* 0, which is colourless. Daylight and the eye are the CIE's standards, D65 and the observer of 1931.

These are the most prominent peaks of the mean ε₂ between bands below 15 eV, after smoothing by 0.1 eV. The shares are those of the transitions within 0.25 eV of each, by the shells on which they start and end.

| Energy (eV) | ε₂ | Largest shares |
| --- | --- | --- |
| 7.76 | 3.41 | O p → O p 27%, O p → Se p 22% and O p → Pb p 10% |
| 10.24 | 4.63 | O p → O p 22%, O p → Se p 16% and O p → Ba d 12% |

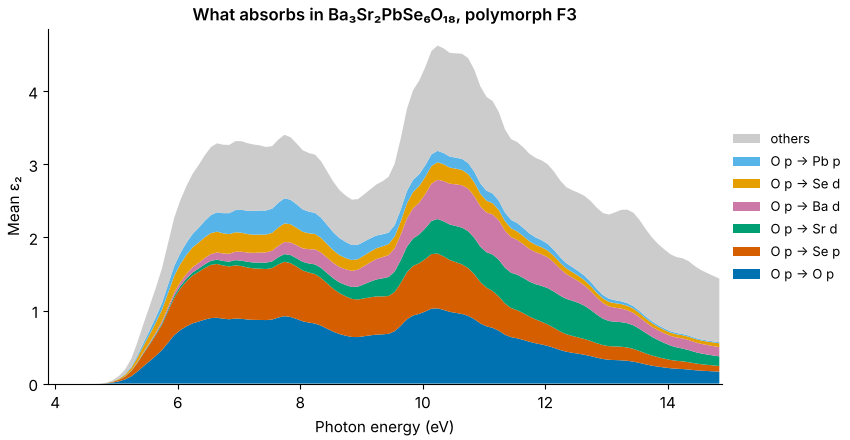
Ordering F3-1 (P1). The mean ε₂, moved up by 0.89 eV to HSE06's gap, smoothed by 0.1 eV and split by the shells on which its transitions start and end. The shares are those at the coarser mesh's points, by the states' weights in the atoms' spheres.

#### Energy loss and films

A fast electron loses energy in proportion to −Im(1/ε), which peaks at a plasmon, where ε₁ passes through zero. A peak at which ε₁ stays far from zero comes from transitions between bands, and the main plasmon can lie above the range shown. Local fields, which are left out, move such peaks, and transitions above 30 eV count here only by their static part. The curve is highest near the end of its range, and isn't reliable there, since local fields can damp such a rise strongly and the calculated bands are running out.

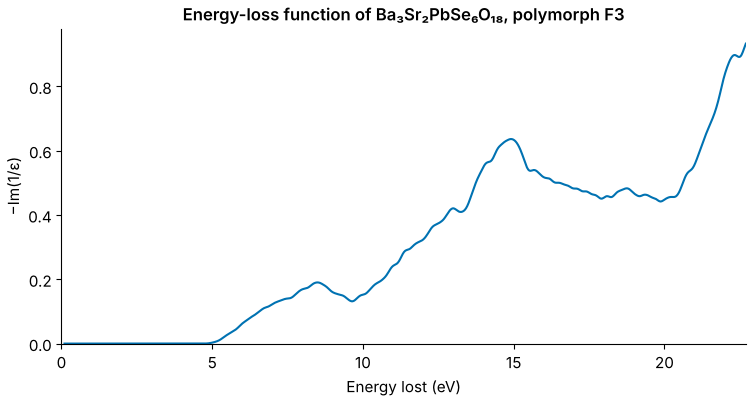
Ordering F3-1 (P1). The loss function of the mean permittivity, as fast electrons would see it at small angles, moved up by 0.89 eV to HSE06's gap, smoothed by 0.1 eV.

| Peak (eV) | −Im(1/ε) | ε₁ there | ε₂ there |
| --- | --- | --- | --- |
| 14.92 | 0.64 | 0.49 | 1.37 |

A free-standing film of thickness d passes the share |(1 − r²) e^(iδ) / (1 − r² e^(2iδ))|² of the light, with r = (√ε − 1)/(√ε + 1) and δ = 2π √ε d/λ. The table gives it in %, for the mean permittivity.

| Wavelength (nm) | 50 nm | 200 nm | 1000 nm |
| --- | --- | --- | --- |
| 193 | 8.8 | 0.0 | 0.0 |
| 248 | 87.9 | 50.0 | 30.4 |
| 355 | 66.0 | 82.8 | 97.1 |
| 405 | 66.7 | 96.2 | 67.1 |
| 486 | 70.3 | 68.7 | 89.9 |
| 589 | 75.3 | 78.5 | 70.5 |
| 656 | 78.3 | 91.9 | 79.4 |
| 1064 | 89.4 | 77.7 | 69.6 |
| 1550 | 94.5 | 69.9 | 72.2 |
| 2500 | 97.8 | 78.3 | 70.0 |

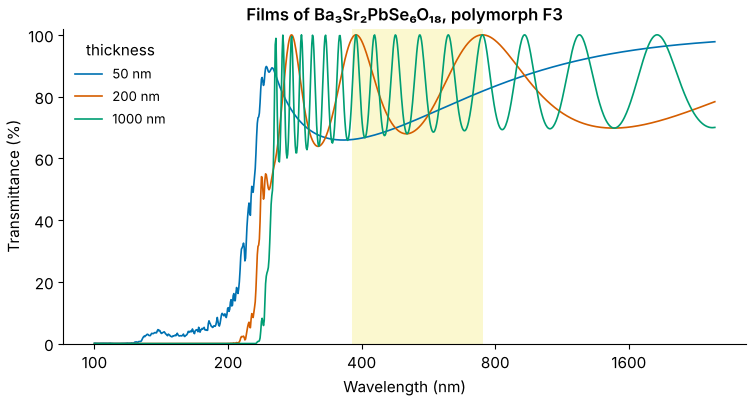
Ordering F3-1 (P1). The transmittance of free-standing films of fine grains, with their interference fringes, moved up by 0.89 eV to HSE06's gap. Yellow marks the visible range.

#### Refractive index

Under the gap the principal indices are the roots of the tensor's eigenvalues, and the birefringence is the greatest less the least. The lattice's part, which lowers the index in the infrared, is left out.

| Wavelength (nm) | Least | Middle | Greatest | Mean | Birefringence |
| --- | --- | --- | --- | --- | --- |
| 355 | 1.911 | 1.986 | 2.000 | 1.966 | 0.090 |
| 405 | 1.882 | 1.952 | 1.966 | 1.933 | 0.085 |
| 486 | 1.856 | 1.922 | 1.936 | 1.905 | 0.080 |
| 589 | 1.839 | 1.902 | 1.916 | 1.886 | 0.078 |
| 656 | 1.832 | 1.894 | 1.908 | 1.878 | 0.077 |
| 1064 | 1.815 | 1.875 | 1.889 | 1.860 | 0.074 |
| 1550 | 1.810 | 1.869 | 1.883 | 1.854 | 0.073 |
| 2500 | 1.807 | 1.866 | 1.880 | 1.851 | 0.073 |
| 5000 | 1.806 | 1.864 | 1.879 | 1.850 | 0.073 |

The Abbe number is (n₅₈₉ − 1)/(n₄₈₆ − n₆₅₆) = 0.8855/0.02645 = 33. Infrared phonons and excitons, which are missing, would both lower it.

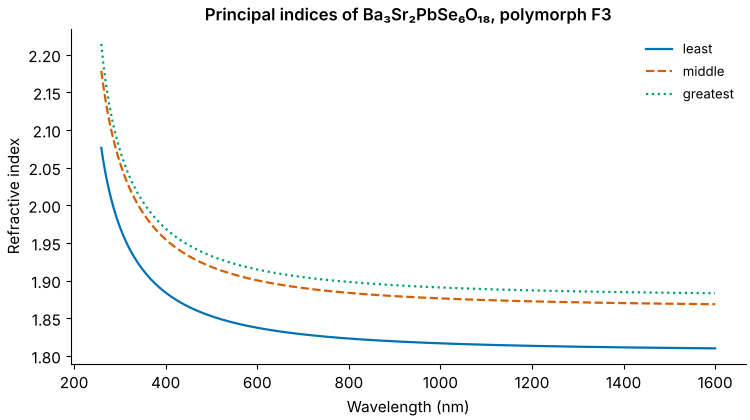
Ordering F3-1 (P1). The three principal refractive indices where the crystal doesn't absorb by direct transitions, moved up by 0.89 eV to HSE06's gap. The lattice's part is left out.

Up to 3.66 eV the mean permittivity fits Sellmeier's form n² = 1.9674 + 1.4537 λ²/(λ² − 0.02949), with λ in µm, and misses by 2.4e-04 as a root mean square. From it come the group index, n − λ dn/dλ, and the dispersion of the group velocity, λ³/(2πc²) d²n/dλ². The lattice's part, which turns the dispersion negative in the infrared, is left out.

| Wavelength (nm) | Index | Group index | Dispersion (fs²/mm) |
| --- | --- | --- | --- |
| 355 | 1.966 | 2.261 | 755 |
| 405 | 1.934 | 2.135 | 543 |
| 486 | 1.905 | 2.029 | 375 |
| 589 | 1.886 | 1.964 | 272 |
| 656 | 1.878 | 1.939 | 232 |
| 1064 | 1.860 | 1.882 | 125 |
| 1550 | 1.854 | 1.864 | 82 |
| 2500 | 1.851 | 1.855 | 50 |

#### Excitons

The band structure's run gave the edges' curvatures along x, y and z, as inverse masses in units of the free electron's: 0.283, 0.157, 0.010 for holes and 0.042, 0.472, 0.357 for electrons. Their means are 0.150 and 0.290, so the reduced mass is μ = 1/(0.150 + 0.290) = 2.271. With the electronic permittivity ε = 3.42, the hydrogen model binds an exciton by 13.606 eV × μ/ε² = 2640 meV, at a radius of 0.529 Å × ε/μ = 0.8 Å. That radius is under 8 Å, the least at which the model is trusted here, so the number only says that the exciton is tightly bound.

#### Error bars

Each value was found again from the coarser mesh's spectrum, and with the gap raised by its own error bar. Its error bar is the root of the sum of the two changes' squares. That covers the sampling of the Brillouin zone alone, and not along a₂ and a₃, where both meshes have the same count. The last column has each value with r²SCAN+rVV10's own gap, and so shows how much it hangs on the functional. Neither covers excitons, local fields or the lattice's motion.

|  | Finer mesh | Coarser mesh | Gap raised by its error bar | ± | With no shift |
| --- | --- | --- | --- | --- | --- |
| Mean electronic permittivity after the shift | 3.421 | 3.418 | 3.417 | 0.005 | 3.664 |
| Least principal permittivity | 3.261 | 3.259 | 3.257 | 0.004 | 3.481 |
| Greatest principal permittivity | 3.528 | 3.525 | 3.524 | 0.005 | 3.784 |
| Mean index at 589 nm | 1.8855 | 1.8848 | 1.8842 | 0.0016 | 1.9661 |
| Birefringence at 589 nm without local fields | 0.0776 | 0.0772 | 0.0774 | 0.0004 | 0.0874 |
| Abbe number | 33.5 | 33.5 | 33.7 | 0.2 | 24.2 |
| Energy at which absorption first reaches 1 per µm (eV) | 5.002 | 5.055 | 5.018 | 0.056 | 4.205 |
| Absorption 0.5 eV above the least direct gap (1/µm) | 7.97 | 6.42 | 7.96 | 1.55 | 6.62 |
| Absorption 1 eV above the least direct gap (1/µm) | 28.00 | 25.16 | 28.13 | 2.85 | 23.56 |
| Reflectance at 589 nm (%) | 9.42 | 9.41 | 9.40 | 0.02 | 10.61 |

The error bar of HSE06's gaps is the 0.0173 eV between its two meshes, and covers the mesh alone.

### Means over the orderings

The weights are scaled to add to one: 0.595, 0.219 and 0.186. The spread is the weighted standard deviation, and the error bar is the weighted mean of the orderings' own.

|  | F3-89 (P1) | F3-376 (P1) | F3-1 (P1) | Weighted mean | Spread |
| --- | --- | --- | --- | --- | --- |
| Gap in r²SCAN+rVV10 (eV) | 3.97 | 3.95 | 3.99 | 3.97 | 0.01 |
| Least direct gap in r²SCAN+rVV10 (eV) | 3.98 | 3.95 | 3.99 | 3.98 | 0.02 |
| Gap in HSE06 (eV) | 4.89 | 4.85 | 4.88 | 4.88 ± 0.02 | 0.02 |
| Least direct gap after the shift (eV) | 4.90 | 4.85 | 4.88 | 4.89 ± 0.02 | 0.02 |
| Change of the gap by spin–orbit coupling (eV) | -0.12 | -0.11 | -0.09 | -0.11 | 0.01 |
| Gap in HSE06 with r²SCAN's spin–orbit change (eV) | 4.77 | 4.73 | 4.79 | 4.77 ± 0.02 | 0.02 |
| Mean electronic permittivity after the shift | 3.41 | 3.41 | 3.42 | 3.42 ± 0.01 | 0.00 |
| Most that the missing bands could add to it, by the sum rule | 0.46 | 0.46 | 0.46 | 0.46 | 0.00 |
| Least principal permittivity | 3.26 | 3.26 | 3.26 | 3.26 ± 0.01 | 0.00 |
| Greatest principal permittivity | 3.51 | 3.51 | 3.53 | 3.52 ± 0.01 | 0.01 |
| Mean permittivity with no shift | 3.66 | 3.66 | 3.66 | 3.66 | 0.00 |
| Mean index at 589 nm | 1.884 | 1.884 | 1.886 | 1.884 ± 0.002 | 0.001 |
| Birefringence at 589 nm without local fields | 0.074 | 0.075 | 0.078 | 0.075 ± 0.001 | 0.001 |
| Abbe number | 34 | 34 | 33 | 34 ± 1 | 0 |
| Energy at which absorption first reaches 1 per µm (eV) | 5.00 | 5.09 | 5.00 | 5.02 ± 0.02 | 0.04 |
| Absorption 0.5 eV above the least direct gap (1/µm) | 7.7 | 7.9 | 8.0 | 7.8 ± 0.6 | 0.1 |
| Absorption 1 eV above the least direct gap (1/µm) | 27.2 | 20.4 | 28.0 | 25.8 ± 3.1 | 2.9 |
| Exciton's radius in the hydrogen model (Å) | 1.2 | 1.0 | 0.8 | 1.1 | 0.2 |
| Reflectance at 589 nm (%) | 9.4 | 9.4 | 9.4 | 9.4 ± 0.1 | 0.0 |

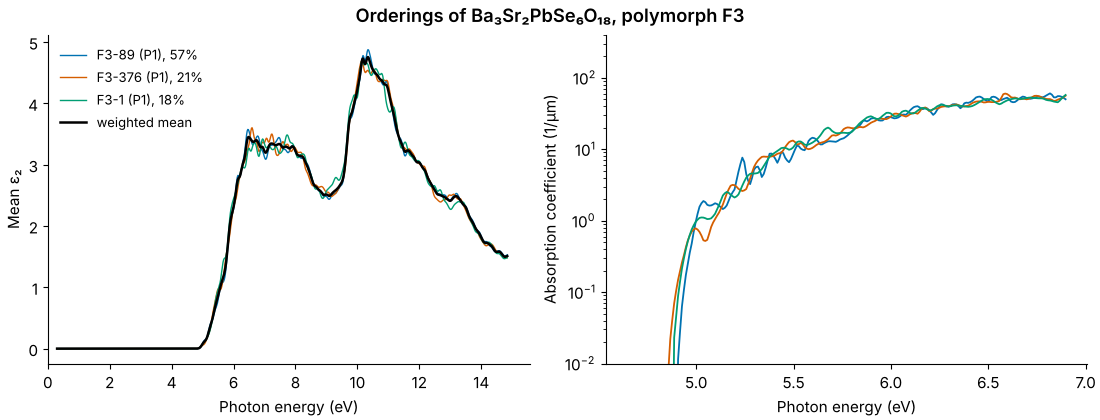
The mean ε₂ of each ordering, with the weight that it stands for at 300 K, and their weighted mean, smoothed by 0.05 eV (left), and each one's absorption near its edge (right). Any shift is each ordering's own.

### Limits

The shift rests on HSE06. Another hybrid can give another gap, which the error bars don't cover.

The exciton's radius is too small for the hydrogen model, so its binding is only a rough size.

Local fields differ between the axes, so they can change the birefringence by far more than its error bar here. A self-consistent response to a field includes them, and this spectrum doesn't.



Further known sources of error: the limited number of empty bands.

## Carrier masses

The bands are VASP's, in r²SCAN, with a Hubbard U where the polymorph has one.

### Carrier masses of Ba3Sr2PbSe6O18 (F3)

The values are means over the orderings F3-1 (18%), F3-89 (57%) and F3-376 (21%), by the shares that they stand for at 300 K. The other 4% of the polymorph is left out, and may differ. Each is treated as a perfect crystal, so the scattering by disorder among them is left out.

### Ordering F3-1

#### The bands

The cell, in Å, is the one relaxed in r²SCAN+rVV10, with 60 atoms. Tensors below are in its Cartesian frame, directions in square brackets are the nearest short multiples of its vectors, within 8°, and k-points are fractions of its reciprocal vectors.

```
    8.8456     0.0049    -0.0069
   -1.2694    10.4962     0.0051
   -0.5974    -3.0551    10.5726
```

The density was found in r²SCAN without spin–orbit coupling, in VASP, with plane waves to 500 eV on a 3×3×3 mesh. rVV10, which serves the forces, is left out.

VASP printed these iterations, with the energy, its change and the residuals:

```
       N       E                     dE             d eps       ncg     rms          rms(c)
DAV:   1    -0.860923320620E+03   -0.86092E+03   -0.16911E+01 11700   0.220E+01    0.168E+01
DAV:   2    -0.860216737827E+03    0.70658E+00   -0.25846E+00 12670   0.932E+00    0.101E+01
DAV:   3    -0.860259768953E+03   -0.43031E-01   -0.15368E+00 13560   0.513E+00    0.215E+00
DAV:   4    -0.860189623418E+03    0.70146E-01   -0.70969E-01 13170   0.431E+00    0.173E+00
DAV:   5    -0.860177946085E+03    0.11677E-01   -0.10291E-01 11640   0.159E+00    0.316E-01
DAV:   6    -0.860178811740E+03   -0.86566E-03   -0.33581E-02 13430   0.621E-01    0.449E-01
DAV:   7    -0.860177308280E+03    0.15035E-02   -0.47659E-03 11590   0.369E-01    0.169E-01
DAV:   8    -0.860177370016E+03   -0.61736E-04   -0.23498E-03 12380   0.158E-01    0.739E-02
DAV:   9    -0.860177311180E+03    0.58836E-04   -0.20076E-04  6030   0.104E-01    0.423E-02
DAV:  10    -0.860177292515E+03    0.18665E-04   -0.47189E-04  7930   0.768E-02    0.244E-02
DAV:  11    -0.860177255341E+03    0.37174E-04   -0.81855E-05  5970   0.637E-02    0.115E-02
DAV:  12    -0.860177253814E+03    0.15271E-05   -0.40534E-05  5690   0.423E-02
   1 F= -.86017725E+03 E0= -.86017725E+03  d E =-.191877E-28
```

Transport needs the bands' slopes within a few kT of each edge, which a uniform mesh smooths over where a valley is narrow. So the levels were found on a 6×4×4 mesh. No band bends sharply enough near an edge to need a finer spacing there. The mesh has 52 distinct k-points. 28 valence and 11 conduction bands come within 1.2 eV of the edges, and BoltzTraP2 fitted each by a Fourier series that reaches 97 Å in real space. The density, the levels and the fit took 3882 s on 60 CPUs (Intel Xeon).

These are the levels in eV that VASP returned at those k-points, beginning with the nearest to either edge. V1 is the highest valence level and C1 the lowest conduction level.

| k | V3 | V2 | V1 | C1 | C2 | C3 |
| --- | --- | --- | --- | --- | --- | --- |
| (0, 0, 0.5) | 2.4002 | 2.4767 | 2.6797 | 6.6992 | 6.8336 | 7.1700 |
| (0, 0, 0.25) | 2.3917 | 2.4749 | 2.6791 | 6.7233 | 6.8754 | 7.1651 |
| (0, 0, 0) | 2.3849 | 2.4724 | 2.6785 | 6.7461 | 6.9563 | 7.1311 |
| (0, 0.25, 0.5) | 2.3981 | 2.5031 | 2.6691 | 6.7366 | 6.9070 | 7.0739 |
| (0, 0.25, −0.25) | 2.4451 | 2.4870 | 2.6682 | 6.7636 | 6.9654 | 7.0952 |
| (0.167, 0, −0.25) | 2.4072 | 2.4868 | 2.6667 | 6.7546 | 6.8277 | 7.1420 |
| (0.167, 0, 0.5) | 2.4139 | 2.4848 | 2.6657 | 6.7055 | 6.8694 | 7.1709 |
| (0.167, 0, 0) | 2.3888 | 2.4879 | 2.6646 | 6.7641 | 6.9217 | 7.1509 |
| (0, 0.25, 0.25) | 2.4301 | 2.5000 | 2.6637 | 6.7683 | 6.8878 | 7.0778 |
| (0.167, 0, 0.25) | 2.3981 | 2.4856 | 2.6636 | 6.7225 | 6.9706 | 7.1539 |
| (0, 0.25, 0) | 2.4466 | 2.4952 | 2.6625 | 6.7985 | 6.9354 | 7.1202 |
| (0.167, 0.25, −0.25) | 2.4442 | 2.5052 | 2.6575 | 6.8369 | 6.8939 | 7.0359 |
| (0.167, −0.25, 0.5) | 2.4371 | 2.5038 | 2.6530 | 6.7122 | 6.9772 | 7.1666 |
| (0, 0.5, 0.5) | 2.3990 | 2.5280 | 2.6569 | 6.8148 | 6.9605 | 7.0399 |
| (0.167, 0.25, 0.5) | 2.4074 | 2.5152 | 2.6557 | 6.7808 | 6.8844 | 7.0141 |
| (0.333, 0, 0.5) | 2.4229 | 2.5080 | 2.6309 | 6.7168 | 6.9659 | 7.1853 |
| (0, 0.5, 0.25) | 2.4684 | 2.5122 | 2.6516 | 6.8518 | 6.9378 | 7.0114 |
| (0.167, −0.25, −0.25) | 2.4242 | 2.4914 | 2.6495 | 6.7637 | 6.8856 | 7.1496 |
| (0.167, 0.25, 0) | 2.4304 | 2.5208 | 2.6491 | 6.8447 | 6.9876 | 7.1053 |
| (0.167, −0.25, 0.25) | 2.4497 | 2.4846 | 2.6479 | 6.7296 | 6.9948 | 7.1455 |
| (0.167, 0.25, 0.25) | 2.4162 | 2.5188 | 2.6476 | 6.7956 | 6.9423 | 7.0511 |
| (0.5, 0, 0.5) | 2.4207 | 2.5281 | 2.6050 | 6.7226 | 7.0397 | 7.1637 |
| (0.333, −0.25, 0.5) | 2.4678 | 2.5193 | 2.6185 | 6.7231 | 7.0290 | 7.1493 |
| (0, 0.5, 0) | 2.4738 | 2.5212 | 2.6447 | 6.8961 | 6.9324 | 6.9997 |
| (0.167, −0.25, 0) | 2.4465 | 2.4745 | 2.6439 | 6.7879 | 6.8930 | 7.1340 |
| (0.167, 0.5, 0.5) | 2.4215 | 2.5330 | 2.6420 | 6.8063 | 6.9623 | 7.0205 |
| (0.167, 0.5, −0.25) | 2.4574 | 2.5182 | 2.6375 | 6.8574 | 7.0023 | 7.0384 |
| (0.333, 0, 0) | 2.3767 | 2.5139 | 2.6339 | 6.7986 | 6.8857 | 7.1835 |
| (0.333, −0.25, 0.25) | 2.4733 | 2.4971 | 2.6147 | 6.7368 | 6.9772 | 7.1788 |
| (0.333, 0, −0.25) | 2.4073 | 2.5132 | 2.6328 | 6.7600 | 6.8783 | 7.1526 |
| (0.167, 0.5, 0.25) | 2.4586 | 2.5184 | 2.6322 | 6.8340 | 6.9205 | 7.0268 |
| (0.333, 0, 0.25) | 2.4043 | 2.5076 | 2.6318 | 6.7405 | 7.0242 | 7.1416 |
| (0.167, 0.5, 0) | 2.4621 | 2.5239 | 2.6257 | 6.9128 | 6.9285 | 7.0338 |
| (0.333, 0.25, −0.25) | 2.4423 | 2.5220 | 2.6221 | 6.8120 | 6.9486 | 7.0232 |
| (0.5, 0.25, 0.5) | 2.4792 | 2.5323 | 2.5949 | 6.7480 | 7.0019 | 7.1215 |
| (0.333, 0.25, 0.5) | 2.4497 | 2.5285 | 2.6195 | 6.7719 | 6.9618 | 7.0129 |
| (0.333, −0.25, −0.25) | 2.4427 | 2.5063 | 2.6173 | 6.7839 | 6.9360 | 7.2130 |
| (0.5, 0, 0.25) | 2.3989 | 2.5271 | 2.6105 | 6.7532 | 6.9610 | 7.1948 |
| (0.5, 0, 0) | 2.3704 | 2.5270 | 2.6158 | 6.8106 | 6.8795 | 7.2075 |
| (0.333, 0.25, 0) | 2.4098 | 2.5332 | 2.6146 | 6.8795 | 6.9594 | 7.1238 |
| (0.333, −0.25, 0) | 2.4163 | 2.4929 | 2.6132 | 6.8140 | 6.8923 | 7.1819 |
| (0.333, 0.25, 0.25) | 2.4272 | 2.5315 | 2.6127 | 6.8121 | 7.0252 | 7.0916 |
| (0.333, 0.5, 0.5) | 2.4656 | 2.5439 | 2.6084 | 6.8087 | 6.9009 | 7.1021 |
| (0.333, 0.5, −0.25) | 2.4539 | 2.5273 | 2.6032 | 6.8687 | 6.9702 | 7.0978 |
| (0.5, 0.25, −0.25) | 2.4684 | 2.5171 | 2.5985 | 6.7674 | 6.9699 | 7.1039 |
| (0.333, 0.5, 0.25) | 2.4747 | 2.5221 | 2.5988 | 6.8372 | 6.9137 | 7.1074 |
| (0.5, 0.25, 0) | 2.4106 | 2.5184 | 2.5982 | 6.8543 | 6.9223 | 7.1815 |
| (0.5, 0.25, 0.25) | 2.4466 | 2.5270 | 2.5956 | 6.8059 | 7.0123 | 7.1705 |
| (0.333, 0.5, 0) | 2.4378 | 2.5212 | 2.5913 | 6.9265 | 6.9639 | 7.1082 |
| (0.5, 0.5, 0.5) | 2.4848 | 2.5484 | 2.5894 | 6.8211 | 6.8701 | 7.1569 |
| (0.5, 0.5, 0.25) | 2.4831 | 2.5183 | 2.5868 | 6.8647 | 6.9205 | 7.1564 |
| (0.5, 0.5, 0) | 2.4296 | 2.5085 | 2.5815 | 6.9292 | 7.0062 | 7.1202 |

BoltzTraP2 returned 2.6797 eV for the valence band's top and 6.6900 eV for the conduction band's bottom. Their difference is a gap of 4.010 eV, against 3.987 eV in the run that relaxed the cell, which had rVV10 and other settings. A semilocal gap is too narrow, and a hybrid functional widens it by mixing in exact exchange. In separate runs in our DFT code, the dielectric-dependent hybrid of r²SCAN made this state's gap 2.124 eV wider than r²SCAN did, so for transport the two sides were moved that much further apart. That matters only for carriers that heat excites across it, and leaves the masses as they are.

A series can swing between its points, so 36 further k-points beside the edges were calculated and kept out of the fit:

| k | V1 calculated | V1 fitted | C1 calculated | C1 fitted |
| --- | --- | --- | --- | --- |
| (−0.007, 0.007, −0.018) | 2.6784 | 2.6785 | 6.7458 | 6.7458 |
| (0.019, −0.039, −0.013) | 2.6778 | 2.6777 | 6.7472 | 6.7464 |
| (−0.047, −0.024, 0.048) | 2.6775 | 2.6776 | 6.7496 | 6.7503 |
| (0.038, −0.102, 0.088) | 2.6744 | 2.6747 | 6.7445 | 6.7424 |
| (−0.007, 0.007, 0.232) | 2.6790 | 2.6790 | 6.7269 | 6.7269 |
| (0.019, −0.039, 0.237) | 2.6785 | 2.6786 | 6.7223 | 6.7225 |
| (−0.047, −0.024, 0.298) | 2.6789 | 2.6789 | 6.7231 | 6.7251 |
| (0.038, −0.102, 0.338) | 2.6764 | 2.6766 | 6.7084 | 6.7070 |
| (−0.007, 0.007, 0.482) | 2.6797 | 2.6797 | 6.6994 | 6.6994 |
| (0.019, −0.039, 0.487) | 2.6792 | 2.6792 | 6.6989 | 6.6986 |
| (−0.047, −0.024, −0.452) | 2.6782 | 2.6782 | 6.7017 | 6.7008 |
| (0.038, −0.102, −0.412) | 2.6762 | 2.6762 | 6.7073 | 6.7050 |
| (−0.007, 0.257, 0.482) | 2.6682 | 2.6682 | 6.7373 | 6.7376 |
| (0.019, 0.211, 0.487) | 2.6716 | 2.6716 | 6.7300 | 6.7287 |
| (−0.047, 0.226, −0.452) | 2.6693 | 2.6692 | 6.7190 | 6.7175 |
| (0.038, 0.148, −0.412) | 2.6760 | 2.6761 | 6.7233 | 6.7247 |
| (−0.007, 0.257, −0.268) | 2.6678 | 2.6676 | 6.7606 | 6.7603 |
| (0.019, 0.211, −0.263) | 2.6718 | 2.6720 | 6.7545 | 6.7557 |
| (−0.047, 0.226, −0.202) | 2.6661 | 2.6663 | 6.7504 | 6.7479 |
| (0.038, 0.148, −0.162) | 2.6743 | 2.6749 | 6.7588 | 6.7618 |
| (0.159, 0.007, 0.232) | 2.6647 | 2.6647 | 6.7261 | 6.7265 |
| (0.185, −0.039, 0.237) | 2.6597 | 2.6599 | 6.7205 | 6.7195 |
| (0.12, −0.024, 0.298) | 2.6705 | 2.6705 | 6.7099 | 6.7082 |
| (0.205, −0.102, 0.338) | 2.6542 | 2.6546 | 6.7025 | 6.6964 |
| (0.159, 0.007, 0.482) | 2.6667 | 2.6667 | 6.7054 | 6.7049 |
| (0.185, −0.039, 0.487) | 2.6616 | 2.6619 | 6.7007 | 6.6989 |
| (0.12, −0.024, −0.452) | 2.6723 | 2.6724 | 6.7037 | 6.7039 |
| (0.205, −0.102, −0.412) | 2.6560 | 2.6565 | 6.7089 | 6.7079 |
| (0.159, −0.243, 0.482) | 2.6546 | 2.6546 | 6.7099 | 6.7089 |
| (0.185, −0.289, 0.487) | 2.6469 | 2.6466 | 6.7209 | 6.7240 |
| (0.12, −0.274, −0.452) | 2.6583 | 2.6583 | 6.7251 | 6.7282 |
| (0.205, −0.352, −0.412) | 2.6391 | 2.6388 | 6.7533 | 6.7647 |
| (0.326, 0.007, 0.482) | 2.6325 | 2.6325 | 6.7169 | 6.7165 |
| (0.352, −0.039, 0.487) | 2.6259 | 2.6260 | 6.7142 | 6.7115 |
| (0.286, −0.024, −0.452) | 2.6416 | 2.6420 | 6.7142 | 6.7156 |
| (0.371, −0.102, −0.412) | 2.6192 | 2.6199 | 6.7244 | 6.7223 |

Over all the bands, weighted by how near each level is to its edge, the root mean square miss is 2.5 meV. The series overshoots the calculated edges by 9 meV at most.

#### Valleys and band edges

A valley is a minimum of a band's distance from the gap. Minima with a barrier of under 15 meV between them count as one valley, which is placed at a point of symmetry if it holds one, and its depth is that of its lowest point. These lie within 0.3 eV of their edge. Copies are those that symmetry makes, less any that are joined in that way, and more copies or bands hold more carriers at the same energy.

| Carriers | k | Depth (eV) | Copies | Bands |
| --- | --- | --- | --- | --- |
| holes | (0, 0, 0.5) | 0.000 | 1 | 1 |
| holes | (0.5, 0.5, 0.5) | 0.131 | 1 | 1 |
| holes | (0.5, 0.5, 0.5) | 0.185 | 1 | 1 |
| holes | (0.25, −0.389, 0.139) | 0.257 | 2 | 1 |
| electrons | (0, 0, 0.5) | 0.000 | 1 | 1 |
| electrons | (0, 0, 0.5) | 0.131 | 1 | 1 |
| electrons | (0.5, 0.5, 0.5) | 0.180 | 1 | 1 |
| electrons | (0.229, 0.333, −0.444) | 0.290 | 2 | 1 |

The highest valence band is 0.10 eV wide among the calculated points, and the lowest conduction band 0.23 eV.

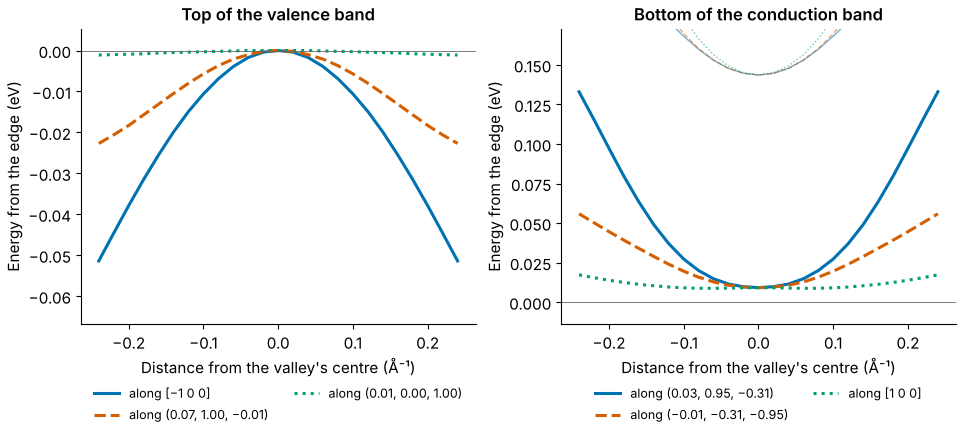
The interpolated bands of ordering F3-1 of Ba3Sr2PbSe6O18 (F3) near each edge, in r²SCAN, along the three principal axes of that side's conductivity. Thick lines are the band at the edge, and thin ones any of the next three that come into view. The two panels have their own scales.

The band at the holes' edge, in eV from that edge, through k = (0, 0, 0.5):

| Distance (Å⁻¹) | Along [−1 0 0] | Along (0.07, 1.00, −0.01) | Along (0.01, 0.00, 1.00) |
| --- | --- | --- | --- |
| −0.24 | −0.0514 | −0.0227 | −0.0011 |
| −0.22 | −0.0446 | −0.0206 | −0.0010 |
| −0.20 | −0.0379 | −0.0183 | −0.0009 |
| −0.18 | −0.0315 | −0.0157 | −0.0008 |
| −0.16 | −0.0255 | −0.0131 | −0.0006 |
| −0.14 | −0.0199 | −0.0105 | −0.0005 |
| −0.12 | −0.0149 | −0.0080 | −0.0004 |
| −0.10 | −0.0106 | −0.0057 | −0.0003 |
| −0.08 | −0.0069 | −0.0037 | −0.0002 |
| −0.06 | −0.0039 | −0.0021 | −0.0001 |
| −0.04 | −0.0017 | −0.0010 | 0.0000 |
| −0.02 | −0.0004 | −0.0002 | 0.0000 |
| 0.00 | 0.0000 | 0.0000 | 0.0000 |
| 0.02 | −0.0004 | −0.0002 | 0.0000 |
| 0.04 | −0.0017 | −0.0010 | 0.0000 |
| 0.06 | −0.0039 | −0.0021 | −0.0001 |
| 0.08 | −0.0069 | −0.0037 | −0.0002 |
| 0.10 | −0.0106 | −0.0057 | −0.0003 |
| 0.12 | −0.0149 | −0.0080 | −0.0004 |
| 0.14 | −0.0199 | −0.0105 | −0.0005 |
| 0.16 | −0.0255 | −0.0131 | −0.0006 |
| 0.18 | −0.0315 | −0.0157 | −0.0008 |
| 0.20 | −0.0379 | −0.0183 | −0.0009 |
| 0.22 | −0.0446 | −0.0206 | −0.0010 |
| 0.24 | −0.0514 | −0.0227 | −0.0011 |

Its rise is its mean move away from the gap at ±0.04 Å⁻¹, and a parabola has m/mₑ = 3.81 eV Å² × k² over that rise. These masses are the fitted series' at this one point, and the next section's average over all the warm carriers. A rise that is smaller than the fit's miss of 2.5 meV gives only a rough one.

| Along | Rise (meV) | Mass (mₑ) |
| --- | --- | --- |
| [−1 0 0] | 1.70 | 3.6 |
| (0.07, 1.00, −0.01) | 1.00 | 6.1 |
| (0.01, 0.00, 1.00) | 0.00 | flat |

The band at the electrons' edge, in eV from that edge, through k = (0, 0, 0.5):

| Distance (Å⁻¹) | Along (0.03, 0.95, −0.31) | Along (−0.01, −0.31, −0.95) | Along [1 0 0] |
| --- | --- | --- | --- |
| −0.24 | 0.1330 | 0.0559 | 0.0173 |
| −0.22 | 0.1154 | 0.0502 | 0.0155 |
| −0.20 | 0.0973 | 0.0446 | 0.0139 |
| −0.18 | 0.0796 | 0.0392 | 0.0125 |
| −0.16 | 0.0634 | 0.0340 | 0.0113 |
| −0.14 | 0.0490 | 0.0289 | 0.0104 |
| −0.12 | 0.0370 | 0.0240 | 0.0096 |
| −0.10 | 0.0273 | 0.0196 | 0.0091 |
| −0.08 | 0.0200 | 0.0158 | 0.0088 |
| −0.06 | 0.0148 | 0.0128 | 0.0088 |
| −0.04 | 0.0115 | 0.0107 | 0.0089 |
| −0.02 | 0.0098 | 0.0096 | 0.0091 |
| 0.00 | 0.0092 | 0.0092 | 0.0092 |
| 0.02 | 0.0098 | 0.0096 | 0.0091 |
| 0.04 | 0.0115 | 0.0107 | 0.0089 |
| 0.06 | 0.0148 | 0.0128 | 0.0088 |
| 0.08 | 0.0200 | 0.0158 | 0.0088 |
| 0.10 | 0.0273 | 0.0196 | 0.0091 |
| 0.12 | 0.0370 | 0.0240 | 0.0096 |
| 0.14 | 0.0490 | 0.0289 | 0.0104 |
| 0.16 | 0.0634 | 0.0340 | 0.0113 |
| 0.18 | 0.0796 | 0.0392 | 0.0125 |
| 0.20 | 0.0973 | 0.0446 | 0.0139 |
| 0.22 | 0.1154 | 0.0502 | 0.0155 |
| 0.24 | 0.1330 | 0.0559 | 0.0173 |

Its rises and masses are found in the same way. A rise that is smaller than the fit's miss gives only a rough mass.

| Along | Rise (meV) | Mass (mₑ) |
| --- | --- | --- |
| (0.03, 0.95, −0.31) | 2.30 | 2.7 |
| (−0.01, −0.31, −0.95) | 1.50 | 4.1 |
| [1 0 0] | −0.30 | bends towards the gap |

#### Effective masses

The mass that counts for conduction averages over every valley and band that the carriers occupy. With one time τ between collisions, σ = ne²τ/m, so the calculated σ/τ and n give the tensor 1/m without any knowledge of τ.

For holes at 300 K, BoltzTraP2 returned these densities and conductivities, with σ/τ in 10¹⁶ S/(m s):

| Fermi level into the band (eV) | Holes per cm³ | xx | xy | xz | yy | yz | zz |
| --- | --- | --- | --- | --- | --- | --- | --- |
| −0.280 | 1.05×10¹⁶ | 0.0054 | −0.0003 | −0.0001 | 0.0017 | 0.0000 | 0.0002 |
| −0.260 | 2.29×10¹⁶ | 0.0116 | −0.0006 | −0.0001 | 0.0038 | 0.0000 | 0.0003 |
| −0.240 | 4.96×10¹⁶ | 0.0253 | −0.0013 | −0.0003 | 0.0082 | 0.0000 | 0.0008 |
| −0.220 | 1.07×10¹⁷ | 0.0547 | −0.0028 | −0.0006 | 0.0178 | 0.0000 | 0.0016 |
| −0.200 | 2.33×10¹⁷ | 0.1186 | −0.0060 | −0.0013 | 0.0387 | −0.0001 | 0.0036 |
| −0.180 | 5.05×10¹⁷ | 0.2571 | −0.0131 | −0.0027 | 0.0838 | −0.0002 | 0.0077 |
| −0.160 | 1.09×10¹⁸ | 0.5568 | −0.0283 | −0.0059 | 0.1816 | −0.0004 | 0.0168 |
| −0.140 | 2.37×10¹⁸ | 1.2052 | −0.0613 | −0.0128 | 0.3929 | −0.0008 | 0.0363 |
| −0.120 | 5.12×10¹⁸ | 2.6035 | −0.1321 | −0.0276 | 0.8480 | −0.0018 | 0.0785 |
| −0.100 | 1.10×10¹⁹ | 5.6027 | −0.2831 | −0.0594 | 1.8219 | −0.0038 | 0.1690 |
| −0.080 | 2.37×10¹⁹ | 11.9574 | −0.5986 | −0.1264 | 3.8745 | −0.0080 | 0.3612 |
| −0.060 | 5.01×10¹⁹ | 25.0822 | −1.2319 | −0.2632 | 8.0672 | −0.0165 | 0.7599 |

Between those rows, the 1.0×10¹⁷ holes per cm³ of a net doping of 10¹⁷ have this σ/τ, in the same unit:

```
    0.050934    -0.002594    -0.000542
   -0.002594     0.016608    -0.000033
   -0.000542    -0.000033     0.001531
```

Dividing by ne²/mₑ = 0.2818, also in that unit, gives 1/m in 1/mₑ:

```
    0.18075    -0.00920    -0.00192
   -0.00920     0.05894    -0.00012
   -0.00192    -0.00012     0.00543
```

Its principal masses are 5.5 along [1 0 0], 17 along (0.07, 1.00, 0.00) and over 30 along (0.01, 0.00, 1.00). The conductivity mass of grains side by side is their harmonic mean, 12.2 mₑ. The Fermi level lies 0.222 eV from the edge, inside the gap, where one parabolic band of free electrons would hold 4.70×10¹⁵ per cm³. The density-of-states mass is therefore (1.00×10¹⁷/4.70×10¹⁵)^(2/3) = 7.67 mₑ.

With four different tenths of the k-points left out of the fit, though never the two at the edges, the conductivity mass is 12.25, 12.25, 12.25 and 12.25. Its largest change, 0.010 mₑ, is taken as the error from the sampling.

For electrons at 300 K, BoltzTraP2 returned these densities and conductivities, with σ/τ in 10¹⁶ S/(m s):

| Fermi level into the band (eV) | Electrons per cm³ | xx | xy | xz | yy | yz | zz |
| --- | --- | --- | --- | --- | --- | --- | --- |
| −0.250 | 1.22×10¹⁶ | 0.0047 | 0.0005 | −0.0001 | 0.0203 | −0.0036 | 0.0106 |
| −0.230 | 2.64×10¹⁶ | 0.0102 | 0.0011 | −0.0003 | 0.0440 | −0.0078 | 0.0231 |
| −0.210 | 5.72×10¹⁶ | 0.0220 | 0.0025 | −0.0006 | 0.0954 | −0.0169 | 0.0500 |
| −0.190 | 1.24×10¹⁷ | 0.0478 | 0.0053 | −0.0014 | 0.2069 | −0.0365 | 0.1085 |
| −0.170 | 2.69×10¹⁷ | 0.1035 | 0.0115 | −0.0030 | 0.4483 | −0.0791 | 0.2351 |
| −0.150 | 5.82×10¹⁷ | 0.2242 | 0.0250 | −0.0066 | 0.9710 | −0.1714 | 0.5092 |
| −0.130 | 1.26×10¹⁸ | 0.4853 | 0.0539 | −0.0144 | 2.1017 | −0.3709 | 1.1019 |
| −0.110 | 2.72×10¹⁸ | 1.0484 | 0.1160 | −0.0318 | 4.5414 | −0.8011 | 2.3801 |
| −0.090 | 5.87×10¹⁸ | 2.2562 | 0.2471 | −0.0715 | 9.7773 | −1.7232 | 5.1205 |
| −0.070 | 1.26×10¹⁹ | 4.8162 | 0.5163 | −0.1659 | 20.8891 | −3.6750 | 10.9229 |
| −0.050 | 2.65×10¹⁹ | 10.1112 | 1.0344 | −0.4066 | 43.9324 | −7.6997 | 22.8971 |
| −0.030 | 5.45×10¹⁹ | 20.5565 | 1.9002 | −1.0641 | 89.6185 | −15.5840 | 46.4014 |

Between those rows, the 1.0×10¹⁷ electrons per cm³ of a net doping of 10¹⁷ have this σ/τ, in the same unit:

```
    0.0385     0.0043    -0.0011
    0.0043     0.1669    -0.0295
   -0.0011    -0.0295     0.0875
```

Dividing by ne²/mₑ = 0.2818, also in that unit, gives 1/m in 1/mₑ:

```
    0.137     0.015    -0.004
    0.015     0.592    -0.105
   -0.004    -0.105     0.311
```

Its principal masses are 1.6 along (0.03, 0.95, −0.31), 3.6 along (0.01, 0.31, 0.95) and 7.3 along [1 0 0]. The conductivity mass of grains side by side is their harmonic mean, 2.89 mₑ. The Fermi level lies 0.196 eV from the edge, inside the gap, where one parabolic band of free electrons would hold 1.30×10¹⁶ per cm³. The density-of-states mass is therefore (1.00×10¹⁷/1.30×10¹⁶)^(2/3) = 3.89 mₑ.

With four different tenths of the k-points left out of the fit, though never the two at the edges, the conductivity mass is 2.881, 2.927, 2.857 and 2.909. Its largest change, 0.041 mₑ, is taken as the error from the sampling. BoltzTraP2's four fits and sums, for both carriers, took 17 s on 4 CPUs (Intel Xeon @ 2.80GHz).

Hotter carriers reach further from the edge, where a band is no longer a parabola and other valleys begin:

| Carriers | T (K) | Lightest | Middle | Heaviest | Conductivity mass | Density-of-states mass |
| --- | --- | --- | --- | --- | --- | --- |
| holes | 300 | 5.51 | 17.2 | over 30 | 12.2 | 7.67 |
| holes | 600 | 9.96 | 28.2 | over 30 | 21.1 | 6.00 |
| holes | 900 | 15.9 | over 30 | over 30 | 29.7 | 5.30 |
| electrons | 300 | 1.59 | 3.62 | 7.34 | 2.89 | 3.89 |
| electrons | 600 | 2.23 | 4.52 | 9.76 | 3.89 | 3.59 |
| electrons | 900 | 3.03 | 5.04 | 12.5 | 4.93 | 3.34 |

#### The undoped crystal

A band holds carriers as N = 2(m kT/2πħ²)^(3/2) levels at its edge would, with m the density-of-states mass above. Heat then excites nᵢ = √(N_c N_v) exp(−E_g/2kT) of each kind. The gap is 4.010 + 2.124 = 6.134 eV, with the correction from the dielectric-dependent hybrid of r²SCAN, and is kept at its value for atoms at rest. Hybrids differ in how much exact exchange they mix in, and so in the gap. In the calculation of this polymorph's optics, HSE06 widens it by 4.880 − 3.970 = 0.910 eV. That would multiply nᵢ at 300 K by exp((2.124 − 0.910) eV/2kT), which is about 1.6×10¹⁰, and shows how uncertain nᵢ is.

| T (K) | N_c (per cm³) | N_v (per cm³) | E_g/2kT | nᵢ (per cm³) | Fermi level above the valence top (eV) |
| --- | --- | --- | --- | --- | --- |
| 300 | 1.93×10²⁰ | 5.34×10²⁰ | 118.64 | 9.57×10⁻³² | 3.080 |
| 600 | 4.82×10²⁰ | 1.04×10²¹ | 59.32 | 1.22×10⁻⁵ | 3.087 |
| 900 | 7.95×10²⁰ | 1.59×10²¹ | 39.55 | 7520 | 3.094 |

### Ordering F3-89

#### The bands

The cell, in Å, is the one relaxed in r²SCAN+rVV10, with 60 atoms. Tensors below are in its Cartesian frame, directions in square brackets are the nearest short multiples of its vectors, within 8°, and k-points are fractions of its reciprocal vectors.

```
    8.8455     0.0713    -0.0275
   -1.2003    10.5715     0.1129
   -0.5627    -2.8771    10.4723
```

The density was found in r²SCAN without spin–orbit coupling, in VASP, with plane waves to 500 eV on a 3×3×3 mesh. rVV10, which serves the forces, is left out.

VASP printed these iterations, with the energy, its change and the residuals:

```
       N       E                     dE             d eps       ncg     rms          rms(c)
DAV:   1    -0.860592673235E+03   -0.86059E+03   -0.15193E+01 11320   0.195E+01    0.165E+01
DAV:   2    -0.860128516386E+03    0.46416E+00   -0.17243E+00 12720   0.745E+00    0.100E+01
DAV:   3    -0.860180037372E+03   -0.51521E-01   -0.10533E+00 13420   0.398E+00    0.178E+00
DAV:   4    -0.860129892245E+03    0.50145E-01   -0.49783E-01 13180   0.362E+00    0.147E+00
DAV:   5    -0.860126348276E+03    0.35440E-02   -0.68951E-02 11650   0.125E+00    0.257E-01
DAV:   6    -0.860126360587E+03   -0.12312E-04   -0.17055E-02 13160   0.442E-01    0.330E-01
DAV:   7    -0.860126139345E+03    0.22124E-03   -0.17552E-03 10850   0.208E-01    0.107E-01
DAV:   8    -0.860126056808E+03    0.82537E-04   -0.19051E-04  6160   0.896E-02    0.406E-02
DAV:   9    -0.860126033608E+03    0.23200E-04   -0.22794E-04  6200   0.758E-02    0.232E-02
DAV:  10    -0.860126059507E+03   -0.25898E-04   -0.11633E-04  6020   0.822E-02    0.160E-02
DAV:  11    -0.860126060484E+03   -0.97754E-06   -0.58111E-05  5900   0.453E-02
   1 F= -.86012606E+03 E0= -.86012606E+03  d E =-.191140E-65
```

Transport needs the bands' slopes within a few kT of each edge, which a uniform mesh smooths over where a valley is narrow. So the levels were found on a 6×4×4 mesh. No band bends sharply enough near an edge to need a finer spacing there. The mesh has 52 distinct k-points. 30 valence and 10 conduction bands come within 1.2 eV of the edges, and BoltzTraP2 fitted each by a Fourier series that reaches 97 Å in real space. The density, the levels and the fit took 2587 s on 60 CPUs (AMD EPYC).

These are the levels in eV that VASP returned at those k-points, beginning with the nearest to either edge. V1 is the highest valence level and C1 the lowest conduction level.

| k | V3 | V2 | V1 | C1 | C2 | C3 |
| --- | --- | --- | --- | --- | --- | --- |
| (0, 0, 0.5) | 2.4239 | 2.5105 | 2.5819 | 6.5977 | 6.8588 | 7.1649 |
| (0.333, −0.25, −0.25) | 2.4119 | 2.4932 | 2.5923 | 6.7553 | 6.8959 | 7.1588 |
| (0, 0, 0) | 2.4461 | 2.5013 | 2.5914 | 6.6800 | 6.9429 | 7.0741 |
| (0.167, −0.25, −0.25) | 2.4299 | 2.4993 | 2.5908 | 6.6908 | 6.8768 | 7.1171 |
| (0.167, 0, −0.25) | 2.4168 | 2.5073 | 2.5892 | 6.6764 | 6.8519 | 7.0958 |
| (0.167, 0, 0) | 2.4340 | 2.5041 | 2.5889 | 6.6972 | 6.9311 | 7.0959 |
| (0, 0.5, 0.25) | 2.4583 | 2.4929 | 2.5873 | 6.7387 | 6.9238 | 7.0559 |
| (0, 0.5, 0.5) | 2.4248 | 2.4938 | 2.5873 | 6.7194 | 6.9407 | 7.0764 |
| (0, 0, 0.25) | 2.4333 | 2.5064 | 2.5868 | 6.6369 | 6.8896 | 7.1190 |
| (0.333, 0, −0.25) | 2.4045 | 2.5056 | 2.5852 | 6.7233 | 6.8727 | 7.1139 |
| (0.333, 0, 0) | 2.4105 | 2.5061 | 2.5847 | 6.7356 | 6.9093 | 7.1398 |
| (0.167, 0.5, −0.25) | 2.4486 | 2.4954 | 2.5843 | 6.7677 | 6.9912 | 7.0497 |
| (0.167, −0.25, 0) | 2.4573 | 2.4902 | 2.5843 | 6.7100 | 6.9050 | 7.0878 |
| (0, 0.25, 0.25) | 2.4648 | 2.4951 | 2.5840 | 6.6649 | 6.9001 | 7.0908 |
| (0.333, −0.25, 0) | 2.4272 | 2.4917 | 2.5835 | 6.7441 | 6.9208 | 7.1163 |
| (0.5, 0, 0) | 2.3945 | 2.5064 | 2.5830 | 6.7579 | 6.8980 | 7.1649 |
| (0.5, 0.25, 0.25) | 2.4349 | 2.4904 | 2.5827 | 6.7880 | 6.9896 | 7.0685 |
| (0, 0.5, 0) | 2.4610 | 2.5176 | 2.5815 | 6.7569 | 6.9294 | 7.0353 |
| (0, 0.25, 0.5) | 2.4256 | 2.5040 | 2.5809 | 6.6461 | 6.9143 | 7.0586 |
| (0, 0.25, −0.25) | 2.4446 | 2.4971 | 2.5805 | 6.6936 | 6.9545 | 7.0355 |
| (0, 0.25, 0) | 2.4724 | 2.4991 | 2.5803 | 6.7147 | 6.9257 | 7.0874 |
| (0.167, 0, 0.25) | 2.4330 | 2.5061 | 2.5798 | 6.6470 | 6.9564 | 7.1428 |
| (0.167, 0, 0.5) | 2.4181 | 2.5089 | 2.5796 | 6.6262 | 6.8738 | 7.1485 |
| (0.167, 0.25, −0.25) | 2.4235 | 2.5068 | 2.5788 | 6.7576 | 6.9021 | 7.0200 |
| (0.5, 0, 0.25) | 2.4015 | 2.5037 | 2.5787 | 6.7231 | 6.9562 | 7.1472 |
| (0.167, 0.5, 0.5) | 2.4268 | 2.5005 | 2.5786 | 6.7210 | 6.9371 | 7.0685 |
| (0.167, −0.25, 0.5) | 2.4196 | 2.5028 | 2.5786 | 6.6442 | 6.9516 | 7.1207 |
| (0.167, 0.5, 0) | 2.4560 | 2.5136 | 2.5782 | 6.7860 | 6.9270 | 7.0603 |
| (0.5, 0.25, 0) | 2.4223 | 2.5006 | 2.5776 | 6.8041 | 6.9355 | 7.1354 |
| (0.167, 0.5, 0.25) | 2.4359 | 2.5062 | 2.5766 | 6.7384 | 6.8922 | 7.0947 |
| (0.167, 0.25, 0.5) | 2.4289 | 2.5032 | 2.5758 | 6.6917 | 6.8897 | 7.0233 |
| (0.333, 0, 0.25) | 2.4160 | 2.5043 | 2.5758 | 6.6892 | 7.0152 | 7.1137 |
| (0.333, 0, 0.5) | 2.4090 | 2.5051 | 2.5753 | 6.6783 | 6.9336 | 7.1600 |
| (0.333, −0.25, 0.5) | 2.4323 | 2.4970 | 2.5751 | 6.6783 | 7.0221 | 7.0766 |
| (0.167, 0.25, 0) | 2.4474 | 2.5153 | 2.5750 | 6.7601 | 6.9752 | 7.0843 |
| (0.167, 0.25, 0.25) | 2.4433 | 2.5084 | 2.5750 | 6.7013 | 6.9272 | 7.0932 |
| (0.333, 0.5, −0.25) | 2.4344 | 2.5049 | 2.5738 | 6.8113 | 6.9823 | 7.0528 |
| (0.167, −0.25, 0.25) | 2.4445 | 2.4895 | 2.5733 | 6.6619 | 6.9970 | 7.0835 |
| (0.5, 0, 0.5) | 2.4091 | 2.5034 | 2.5730 | 6.6999 | 7.0147 | 7.1095 |
| (0.333, 0.25, 0) | 2.4230 | 2.5145 | 2.5725 | 6.8189 | 6.9613 | 7.0999 |
| (0.333, 0.5, 0) | 2.4457 | 2.5086 | 2.5718 | 6.8557 | 6.9487 | 7.0962 |
| (0.333, 0.25, 0.25) | 2.4314 | 2.5071 | 2.5713 | 6.7644 | 6.9632 | 7.1202 |
| (0.333, 0.25, −0.25) | 2.4169 | 2.5077 | 2.5705 | 6.7707 | 6.9162 | 7.0405 |
| (0.5, 0.5, 0) | 2.4451 | 2.5035 | 2.5699 | 6.9114 | 6.9790 | 7.0411 |
| (0.5, 0.25, 0.5) | 2.4532 | 2.4913 | 2.5689 | 6.7151 | 6.9873 | 7.1038 |
| (0.5, 0.5, 0.25) | 2.4637 | 2.4902 | 2.5679 | 6.8069 | 6.9286 | 7.1260 |
| (0.333, 0.25, 0.5) | 2.4510 | 2.4965 | 2.5673 | 6.7283 | 6.9100 | 7.0500 |
| (0.333, 0.5, 0.25) | 2.4568 | 2.4984 | 2.5663 | 6.7618 | 6.9083 | 7.1415 |
| (0.333, −0.25, 0.25) | 2.4503 | 2.4887 | 2.5655 | 6.6768 | 6.9991 | 7.1284 |
| (0.5, 0.25, −0.25) | 2.4420 | 2.4972 | 2.5648 | 6.7228 | 6.9684 | 7.0962 |
| (0.333, 0.5, 0.5) | 2.4501 | 2.5088 | 2.5625 | 6.7343 | 6.9113 | 7.1109 |
| (0.5, 0.5, 0.5) | 2.4572 | 2.5121 | 2.5557 | 6.7476 | 6.8905 | 7.1663 |

BoltzTraP2 returned 2.5943 eV for the valence band's top and 6.5978 eV for the conduction band's bottom. Their difference is a gap of 4.004 eV, against 3.974 eV in the run that relaxed the cell, which had rVV10 and other settings. A semilocal gap is too narrow, and a hybrid functional widens it by mixing in exact exchange. In separate runs in our DFT code, the dielectric-dependent hybrid of r²SCAN made this state's gap 2.150 eV wider than r²SCAN did, so for transport the two sides were moved that much further apart. That matters only for carriers that heat excites across it, and leaves the masses as they are.

A series can swing between its points, so 40 further k-points beside the edges were calculated and kept out of the fit:

| k | V1 calculated | V1 fitted | C1 calculated | C1 fitted |
| --- | --- | --- | --- | --- |
| (−0.007, 0.007, −0.018) | 2.5913 | 2.5913 | 6.6797 | 6.6797 |
| (0.019, −0.039, −0.013) | 2.5912 | 2.5910 | 6.6803 | 6.6800 |
| (−0.047, −0.024, 0.048) | 2.5907 | 2.5909 | 6.6833 | 6.6831 |
| (0.038, −0.102, 0.088) | 2.5870 | 2.5874 | 6.6785 | 6.6779 |
| (−0.007, 0.007, 0.232) | 2.5878 | 2.5876 | 6.6417 | 6.6417 |
| (0.019, −0.039, 0.237) | 2.5854 | 2.5860 | 6.6418 | 6.6417 |
| (−0.047, −0.024, 0.298) | 2.5857 | 2.5863 | 6.6339 | 6.6350 |
| (0.038, −0.102, 0.338) | 2.5803 | 2.5815 | 6.6248 | 6.6237 |
| (−0.007, 0.007, 0.482) | 2.5820 | 2.5820 | 6.5980 | 6.5980 |
| (0.019, −0.039, 0.487) | 2.5817 | 2.5817 | 6.5992 | 6.5988 |
| (−0.047, −0.024, −0.452) | 2.5813 | 2.5814 | 6.6018 | 6.6014 |
| (0.038, −0.102, −0.412) | 2.5841 | 2.5833 | 6.6093 | 6.6082 |
| (−0.007, 0.257, 0.482) | 2.5813 | 2.5813 | 6.6464 | 6.6465 |
| (0.019, 0.211, 0.487) | 2.5802 | 2.5805 | 6.6349 | 6.6345 |
| (−0.047, 0.226, −0.452) | 2.5794 | 2.5796 | 6.6362 | 6.6353 |
| (0.038, 0.148, −0.412) | 2.5791 | 2.5808 | 6.6324 | 6.6339 |
| (0.159, 0.007, −0.018) | 2.5892 | 2.5894 | 6.6988 | 6.6986 |
| (0.185, −0.039, −0.013) | 2.5906 | 2.5897 | 6.6974 | 6.6957 |
| (0.12, −0.024, 0.048) | 2.5893 | 2.5888 | 6.6810 | 6.6810 |
| (0.205, −0.102, 0.088) | 2.5854 | 2.5839 | 6.6799 | 6.6785 |
| (0.159, 0.007, 0.482) | 2.5790 | 2.5792 | 6.6238 | 6.6236 |
| (0.185, −0.039, 0.487) | 2.5799 | 2.5794 | 6.6281 | 6.6265 |
| (0.12, −0.024, −0.452) | 2.5827 | 2.5823 | 6.6155 | 6.6158 |
| (0.205, −0.102, −0.412) | 2.5864 | 2.5848 | 6.6457 | 6.6449 |
| (0.159, 0.007, −0.268) | 2.5882 | 2.5884 | 6.6705 | 6.6714 |
| (0.185, −0.039, −0.263) | 2.5913 | 2.5901 | 6.6749 | 6.6738 |
| (0.12, −0.024, −0.202) | 2.5918 | 2.5909 | 6.6702 | 6.6688 |
| (0.205, −0.102, −0.162) | 2.5955 | 2.5931 | 6.6996 | 6.6935 |
| (0.159, −0.243, 0.482) | 2.5780 | 2.5779 | 6.6407 | 6.6401 |
| (0.185, −0.289, 0.487) | 2.5763 | 2.5768 | 6.6548 | 6.6570 |
| (0.12, −0.274, −0.452) | 2.5814 | 2.5819 | 6.6492 | 6.6508 |
| (0.205, −0.352, −0.412) | 2.5796 | 2.5813 | 6.6896 | 6.6970 |
| (0.159, −0.243, −0.268) | 2.5905 | 2.5904 | 6.6826 | 6.6827 |
| (0.185, −0.289, −0.263) | 2.5890 | 2.5901 | 6.7041 | 6.7064 |
| (0.12, −0.274, −0.202) | 2.5881 | 2.5889 | 6.6941 | 6.6945 |
| (0.205, −0.352, −0.162) | 2.5855 | 2.5878 | 6.7526 | 6.7540 |
| (0.326, −0.243, −0.268) | 2.5922 | 2.5922 | 6.7453 | 6.7464 |
| (0.352, −0.289, −0.263) | 2.5896 | 2.5895 | 6.7666 | 6.7698 |
| (0.286, −0.274, −0.202) | 2.5920 | 2.5923 | 6.7557 | 6.7537 |
| (0.371, −0.352, −0.162) | 2.5851 | 2.5850 | 6.8246 | 6.8208 |

Over all the bands, weighted by how near each level is to its edge, the root mean square miss is 2.0 meV. The series overshoots the calculated edges by 2 meV at most.

#### Valleys and band edges

A valley is a minimum of a band's distance from the gap. Minima with a barrier of under 15 meV between them count as one valley, which is placed at a point of symmetry if it holds one, and its depth is that of its lowest point. These lie within 0.3 eV of their edge. Copies are those that symmetry makes, less any that are joined in that way, and more copies or bands hold more carriers at the same energy.

| Carriers | k | Depth (eV) | Copies | Bands |
| --- | --- | --- | --- | --- |
| holes | (0, 0, 0) | 0.000 | 1 | 1 |
| holes | (0, 0.5, 0) | 0.076 | 1 | 1 |
| holes | (0, 0.5, 0) | 0.120 | 1 | 1 |
| holes | (0.5, 0.5, 0.5) | 0.125 | 1 | 1 |
| holes | (0.188, −0.306, 0.194) | 0.179 | 2 | 1 |
| holes | (0.396, −0.333, 0.139) | 0.257 | 2 | 1 |
| electrons | (0, 0, 0.5) | 0.000 | 1 | 1 |
| electrons | (−0.188, 0.083, 0.278) | 0.244 | 2 | 1 |

The highest valence band is 0.04 eV wide among the calculated points, and the lowest conduction band 0.31 eV.

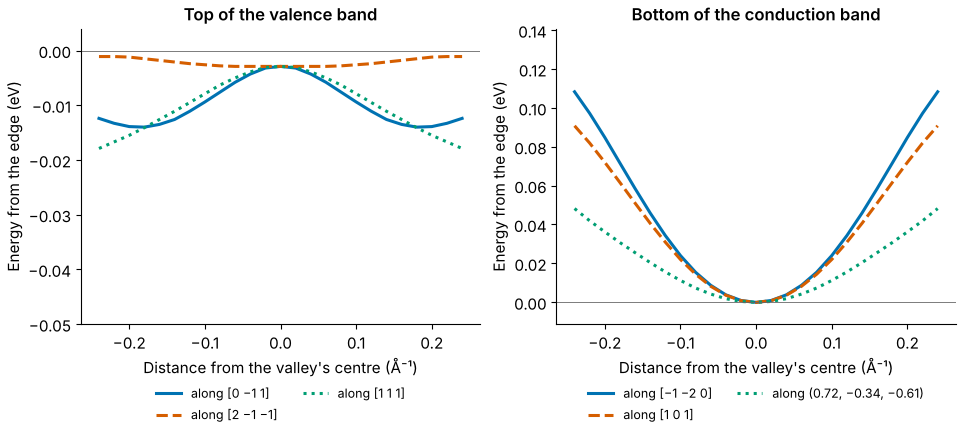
The interpolated bands of ordering F3-89 of Ba3Sr2PbSe6O18 (F3) near each edge, in r²SCAN, along the three principal axes of that side's conductivity. Thick lines are the band at the edge, and thin ones any of the next three that come into view. The two panels have their own scales.

The band at the holes' edge, in eV from that edge, through k = (0, 0, 0):

| Distance (Å⁻¹) | Along [0 −1 1] | Along [2 −1 −1] | Along [1 1 1] |
| --- | --- | --- | --- |
| −0.24 | −0.0124 | −0.0011 | −0.0179 |
| −0.22 | −0.0133 | −0.0011 | −0.0167 |
| −0.20 | −0.0139 | −0.0012 | −0.0155 |
| −0.18 | −0.0140 | −0.0015 | −0.0141 |
| −0.16 | −0.0135 | −0.0018 | −0.0126 |
| −0.14 | −0.0126 | −0.0021 | −0.0111 |
| −0.12 | −0.0111 | −0.0024 | −0.0095 |
| −0.10 | −0.0094 | −0.0026 | −0.0079 |
| −0.08 | −0.0076 | −0.0028 | −0.0063 |
| −0.06 | −0.0058 | −0.0029 | −0.0050 |
| −0.04 | −0.0043 | −0.0029 | −0.0039 |
| −0.02 | −0.0032 | −0.0029 | −0.0031 |
| 0.00 | −0.0029 | −0.0029 | −0.0029 |
| 0.02 | −0.0032 | −0.0029 | −0.0031 |
| 0.04 | −0.0043 | −0.0029 | −0.0039 |
| 0.06 | −0.0058 | −0.0029 | −0.0050 |
| 0.08 | −0.0076 | −0.0028 | −0.0063 |
| 0.10 | −0.0094 | −0.0026 | −0.0079 |
| 0.12 | −0.0111 | −0.0024 | −0.0095 |
| 0.14 | −0.0126 | −0.0021 | −0.0111 |
| 0.16 | −0.0135 | −0.0018 | −0.0126 |
| 0.18 | −0.0140 | −0.0015 | −0.0141 |
| 0.20 | −0.0139 | −0.0012 | −0.0155 |
| 0.22 | −0.0133 | −0.0011 | −0.0167 |
| 0.24 | −0.0124 | −0.0011 | −0.0179 |

Its rise is its mean move away from the gap at ±0.04 Å⁻¹, and a parabola has m/mₑ = 3.81 eV Å² × k² over that rise. These masses are the fitted series' at this one point, and the next section's average over all the warm carriers. A rise that is smaller than the fit's miss of 2.0 meV gives only a rough one.

| Along | Rise (meV) | Mass (mₑ) |
| --- | --- | --- |
| [0 −1 1] | 1.40 | 4.4 |
| [2 −1 −1] | 0.00 | flat |
| [1 1 1] | 1.00 | 6.1 |

The band at the electrons' edge, in eV from that edge, through k = (0, 0, 0.5):

| Distance (Å⁻¹) | Along [−1 −2 0] | Along [1 0 1] | Along (0.72, −0.34, −0.61) |
| --- | --- | --- | --- |
| −0.24 | 0.1083 | 0.0908 | 0.0482 |
| −0.22 | 0.0972 | 0.0819 | 0.0419 |
| −0.20 | 0.0848 | 0.0720 | 0.0362 |
| −0.18 | 0.0716 | 0.0616 | 0.0307 |
| −0.16 | 0.0585 | 0.0510 | 0.0255 |
| −0.14 | 0.0459 | 0.0406 | 0.0204 |
| −0.12 | 0.0343 | 0.0309 | 0.0156 |
| −0.10 | 0.0240 | 0.0220 | 0.0112 |
| −0.08 | 0.0154 | 0.0144 | 0.0073 |
| −0.06 | 0.0087 | 0.0082 | 0.0042 |
| −0.04 | 0.0038 | 0.0036 | 0.0018 |
| −0.02 | 0.0009 | 0.0008 | 0.0004 |
| 0.00 | −0.0001 | −0.0001 | −0.0001 |
| 0.02 | 0.0009 | 0.0008 | 0.0004 |
| 0.04 | 0.0038 | 0.0036 | 0.0018 |
| 0.06 | 0.0087 | 0.0082 | 0.0042 |
| 0.08 | 0.0154 | 0.0144 | 0.0073 |
| 0.10 | 0.0240 | 0.0220 | 0.0112 |
| 0.12 | 0.0343 | 0.0309 | 0.0156 |
| 0.14 | 0.0459 | 0.0406 | 0.0204 |
| 0.16 | 0.0585 | 0.0510 | 0.0255 |
| 0.18 | 0.0716 | 0.0616 | 0.0307 |
| 0.20 | 0.0848 | 0.0720 | 0.0362 |
| 0.22 | 0.0972 | 0.0819 | 0.0419 |
| 0.24 | 0.1083 | 0.0908 | 0.0482 |

Its rises and masses are found in the same way. A rise that is smaller than the fit's miss gives only a rough mass.

| Along | Rise (meV) | Mass (mₑ) |
| --- | --- | --- |
| [−1 −2 0] | 3.90 | 1.6 |
| [1 0 1] | 3.70 | 1.6 |
| (0.72, −0.34, −0.61) | 1.90 | 3.2 |

#### Effective masses

The mass that counts for conduction averages over every valley and band that the carriers occupy. With one time τ between collisions, σ = ne²τ/m, so the calculated σ/τ and n give the tensor 1/m without any knowledge of τ.

For holes at 300 K, BoltzTraP2 returned these densities and conductivities, with σ/τ in 10¹⁶ S/(m s):

| Fermi level into the band (eV) | Holes per cm³ | xx | xy | xz | yy | yz | zz |
| --- | --- | --- | --- | --- | --- | --- | --- |
| −0.300 | 1.08×10¹⁶ | 0.0005 | −0.0001 | −0.0001 | 0.0005 | −0.0001 | 0.0004 |
| −0.280 | 2.34×10¹⁶ | 0.0010 | −0.0001 | −0.0002 | 0.0012 | −0.0003 | 0.0009 |
| −0.260 | 5.07×10¹⁶ | 0.0022 | −0.0003 | −0.0004 | 0.0025 | −0.0006 | 0.0020 |
| −0.240 | 1.10×10¹⁷ | 0.0048 | −0.0006 | −0.0008 | 0.0055 | −0.0013 | 0.0043 |
| −0.220 | 2.38×10¹⁷ | 0.0103 | −0.0013 | −0.0018 | 0.0120 | −0.0028 | 0.0093 |
| −0.200 | 5.16×10¹⁷ | 0.0223 | −0.0028 | −0.0038 | 0.0260 | −0.0061 | 0.0201 |
| −0.180 | 1.12×10¹⁸ | 0.0484 | −0.0062 | −0.0083 | 0.0562 | −0.0133 | 0.0435 |
| −0.160 | 2.42×10¹⁸ | 0.1048 | −0.0133 | −0.0179 | 0.1218 | −0.0287 | 0.0941 |
| −0.140 | 5.25×10¹⁸ | 0.2265 | −0.0288 | −0.0388 | 0.2633 | −0.0620 | 0.2036 |
| −0.120 | 1.13×10¹⁹ | 0.4885 | −0.0622 | −0.0837 | 0.5676 | −0.1334 | 0.4388 |
| −0.100 | 2.44×10¹⁹ | 1.0473 | −0.1334 | −0.1798 | 1.2158 | −0.2850 | 0.9401 |
| −0.080 | 5.23×10¹⁹ | 2.2172 | −0.2827 | −0.3819 | 2.5691 | −0.5986 | 1.9869 |

Between those rows, the 1.0×10¹⁷ holes per cm³ of a net doping of 10¹⁷ have this σ/τ, in the same unit:

```
    0.004324    -0.000551    -0.000740
   -0.000551     0.005028    -0.001185
   -0.000740    -0.001185     0.003887
```

Dividing by ne²/mₑ = 0.2818, also in that unit, gives 1/m in 1/mₑ:

```
    0.01535    -0.00196    -0.00263
   -0.00196     0.01784    -0.00420
   -0.00263    -0.00420     0.01380
```

Its principal masses are over 30 along [0 1 −1], over 30 along [2 −1 −1] and over 30 along [1 1 1]. The conductivity mass of grains side by side is their harmonic mean, 63.9 mₑ, which says only that the band is flat and its carriers are localised. The Fermi level lies 0.242 eV from the edge, inside the gap, where one parabolic band of free electrons would hold 2.12×10¹⁵ per cm³. The density-of-states mass is therefore (1.00×10¹⁷/2.12×10¹⁵)^(2/3) = 13.0 mₑ.

With four different tenths of the k-points left out of the fit, though never the two at the edges, the conductivity mass is 65.79, 63.51, 64.61 and 65.53. Its largest change, 1.9 mₑ, is taken as the error from the sampling.

For electrons at 300 K, BoltzTraP2 returned these densities and conductivities, with σ/τ in 10¹⁶ S/(m s):

| Fermi level into the band (eV) | Electrons per cm³ | xx | xy | xz | yy | yz | zz |
| --- | --- | --- | --- | --- | --- | --- | --- |
| −0.230 | 1.26×10¹⁶ | 0.0116 | 0.0034 | 0.0029 | 0.0175 | −0.0016 | 0.0118 |
| −0.210 | 2.74×10¹⁶ | 0.0252 | 0.0075 | 0.0064 | 0.0380 | −0.0034 | 0.0257 |
| −0.190 | 5.94×10¹⁶ | 0.0547 | 0.0162 | 0.0138 | 0.0824 | −0.0073 | 0.0556 |
| −0.170 | 1.29×10¹⁷ | 0.1185 | 0.0350 | 0.0300 | 0.1786 | −0.0158 | 0.1206 |
| −0.150 | 2.79×10¹⁷ | 0.2566 | 0.0759 | 0.0649 | 0.3869 | −0.0342 | 0.2611 |
| −0.130 | 6.04×10¹⁷ | 0.5555 | 0.1642 | 0.1404 | 0.8377 | −0.0741 | 0.5653 |
| −0.110 | 1.31×10¹⁸ | 1.2006 | 0.3548 | 0.3032 | 1.8112 | −0.1603 | 1.2215 |
| −0.090 | 2.82×10¹⁸ | 2.5857 | 0.7636 | 0.6520 | 3.9040 | −0.3463 | 2.6303 |
| −0.070 | 6.04×10¹⁸ | 5.5283 | 1.6300 | 1.3892 | 8.3616 | −0.7451 | 5.6215 |
| −0.050 | 1.28×10¹⁹ | 11.6447 | 3.4218 | 2.9045 | 17.6771 | −1.5896 | 11.8313 |
| −0.030 | 2.66×10¹⁹ | 23.8315 | 6.9529 | 5.8518 | 36.4365 | −3.3351 | 24.1718 |
| −0.010 | 5.30×10¹⁹ | 46.3834 | 13.3314 | 11.0240 | 71.8263 | −6.7796 | 46.8838 |
| +0.010 | 9.99×10¹⁹ | 83.7516 | 23.3503 | 18.6395 | 132.2760 | −13.0731 | 84.1138 |

Between those rows, the 1.0×10¹⁷ electrons per cm³ of a net doping of 10¹⁷ have this σ/τ, in the same unit:

```
    0.0920     0.0272     0.0233
    0.0272     0.1388    -0.0123
    0.0233    -0.0123     0.0937
```

Dividing by ne²/mₑ = 0.2818, also in that unit, gives 1/m in 1/mₑ:

```
    0.327     0.097     0.083
    0.097     0.492    -0.044
    0.083    -0.044     0.332
```

Its principal masses are 1.9 along [1 2 0], 2.5 along [1 0 1] and 4.7 along (0.72, −0.34, −0.61). The conductivity mass of grains side by side is their harmonic mean, 2.61 mₑ. The Fermi level lies 0.177 eV from the edge, inside the gap, where one parabolic band of free electrons would hold 2.72×10¹⁶ per cm³. The density-of-states mass is therefore (1.00×10¹⁷/2.72×10¹⁶)^(2/3) = 2.38 mₑ.

With four different tenths of the k-points left out of the fit, though never the two at the edges, the conductivity mass is 2.567, 2.597, 2.600 and 2.604. Its largest change, 0.038 mₑ, is taken as the error from the sampling. BoltzTraP2's four fits and sums, for both carriers, took 18 s on 4 CPUs (Intel Xeon @ 2.80GHz).

Hotter carriers reach further from the edge, where a band is no longer a parabola and other valleys begin:

| Carriers | T (K) | Lightest | Middle | Heaviest | Conductivity mass | Density-of-states mass |
| --- | --- | --- | --- | --- | --- | --- |
| holes | 300 | over 30 | over 30 | over 30 | over 30 | 13.0 |
| holes | 600 | over 30 | over 30 | over 30 | over 30 | 9.19 |
| holes | 900 | over 30 | over 30 | over 30 | over 30 | 7.65 |
| electrons | 300 | 1.86 | 2.48 | 4.75 | 2.61 | 2.38 |
| electrons | 600 | 2.90 | 4.40 | 5.68 | 4.01 | 2.59 |
| electrons | 900 | 4.15 | 6.41 | 6.74 | 5.50 | 2.57 |

#### The undoped crystal

A band holds carriers as N = 2(m kT/2πħ²)^(3/2) levels at its edge would, with m the density-of-states mass above. Heat then excites nᵢ = √(N_c N_v) exp(−E_g/2kT) of each kind. The gap is 4.004 + 2.150 = 6.154 eV, with the correction from the dielectric-dependent hybrid of r²SCAN, and is kept at its value for atoms at rest. Hybrids differ in how much exact exchange they mix in, and so in the gap. In the calculation of this polymorph's optics, HSE06 widens it by 4.880 − 3.970 = 0.910 eV. That would multiply nᵢ at 300 K by exp((2.150 − 0.910) eV/2kT), which is about 2.6×10¹⁰, and shows how uncertain nᵢ is.

| T (K) | N_c (per cm³) | N_v (per cm³) | E_g/2kT | nᵢ (per cm³) | Fermi level above the valence top (eV) |
| --- | --- | --- | --- | --- | --- |
| 300 | 9.24×10¹⁹ | 1.18×10²¹ | 119.01 | 6.79×10⁻³² | 3.110 |
| 600 | 2.97×10²⁰ | 1.98×10²¹ | 59.51 | 1.10×10⁻⁵ | 3.126 |
| 900 | 5.37×10²⁰ | 2.76×10²¹ | 39.67 | 7180 | 3.140 |

#### The Hall effect

With one kind of carrier alone, a Hall measurement gives n/r in place of the carriers' density n. With one time between collisions, the factor r is 1 for a single parabolic band, and departs from it where bands are warped or where light and heavy carriers conduct together. The sums were taken on a mesh of 55×49×49. For each carrier, S is the sum of v²(−∂f/∂E) along an axis, in 1/mₑ, and A is that of the slopes times the band's curvature in the plane of two axes, in 1/mₑ². For a field along axis 3, r₃ = A₁₂/(S₁S₂), and likewise for the others. None is given where the carriers would have to move along an axis with a mass over 3, since they would hop. A time that changes with energy would raise r. The fit and these sums took 13 s on 16 CPUs (Intel Xeon @ 2.80GHz).

For electrons, axes 1, 2 and 3 lie along [−1 −2 0], [1 0 1] and (0.72, −0.34, −0.61).

| T (K) | Per cm³ | S₁ | S₂ | S₃ | A₂₃ | A₁₃ | A₁₂ | r₃ |
| --- | --- | --- | --- | --- | --- | --- | --- | --- |
| 300 | 10¹⁷ | 0.5368 | 0.4037 | 0.2107 | 0.07343 | 0.1047 | 0.2142 | 0.99 |
| 300 | 10¹⁹ | 0.5336 | 0.3993 | 0.2095 | 0.07156 | 0.1031 | 0.2103 | 0.99 |
| 300 | 10²⁰ | 0.5035 | 0.3618 | 0.2004 | 0.05649 | 0.09009 | 0.1763 | 0.97 |
| 600 | 10¹⁷ | 0.3368 | 0.2347 | 0.1765 | 0.01668 | 0.04431 | 0.08314 | 1.06 |
| 600 | 10¹⁹ | 0.3347 | 0.2330 | 0.1761 | 0.01610 | 0.04369 | 0.08178 | 1.06 |
| 600 | 10²⁰ | 0.3162 | 0.2178 | 0.1731 | 0.01108 | 0.03824 | 0.07018 | 1.03 |
| 900 | 10¹⁷ | 0.2301 | 0.1584 | 0.1569 | −5.356×10⁻⁴ | 0.02116 | 0.03984 | 1.12 |
| 900 | 10¹⁹ | 0.2289 | 0.1575 | 0.1567 | −7.744×10⁻⁴ | 0.02087 | 0.03926 | 1.11 |
| 900 | 10²⁰ | 0.2179 | 0.1495 | 0.1547 | −0.002833 | 0.01826 | 0.03430 | 1.08 |

### Ordering F3-376

#### The bands

The cell, in Å, is the one relaxed in r²SCAN+rVV10, with 60 atoms. Tensors below are in its Cartesian frame, directions in square brackets are the nearest short multiples of its vectors, within 8°, and k-points are fractions of its reciprocal vectors.

```
    8.8493    -0.0017     0.0010
   -1.3059    10.5897     0.0001
   -0.5296    -2.9868    10.4958
```

The density was found in r²SCAN without spin–orbit coupling, in VASP, with plane waves to 500 eV on a 3×3×3 mesh. rVV10, which serves the forces, is left out.

VASP printed these iterations, with the energy, its change and the residuals:

```
       N       E                     dE             d eps       ncg     rms          rms(c)
DAV:   1    -0.860678561017E+03   -0.86068E+03   -0.16322E+01 11520   0.204E+01    0.164E+01
DAV:   2    -0.860084827475E+03    0.59373E+00   -0.20024E+00 12800   0.808E+00    0.964E+00
DAV:   3    -0.860140317141E+03   -0.55490E-01   -0.11901E+00 13450   0.412E+00    0.202E+00
DAV:   4    -0.860092474472E+03    0.47843E-01   -0.59041E-01 13150   0.381E+00    0.140E+00
DAV:   5    -0.860082279576E+03    0.10195E-01   -0.79062E-02 11790   0.146E+00    0.255E-01
DAV:   6    -0.860083064559E+03   -0.78498E-03   -0.25752E-02 13200   0.504E-01    0.323E-01
DAV:   7    -0.860082566157E+03    0.49840E-03   -0.24842E-03 10870   0.270E-01    0.103E-01
DAV:   8    -0.860082569150E+03   -0.29929E-05   -0.73474E-04 10230   0.103E-01    0.419E-02
DAV:   9    -0.860082559960E+03    0.91906E-05   -0.12959E-04  6020   0.755E-02    0.361E-02
DAV:  10    -0.860082553883E+03    0.60771E-05   -0.68348E-05  6020   0.621E-02
   1 F= -.86008255E+03 E0= -.86008255E+03  d E =-.246958E-52
```

Transport needs the bands' slopes within a few kT of each edge, which a uniform mesh smooths over where a valley is narrow. So the levels were found on a 6×4×4 mesh. No band bends sharply enough near an edge to need a finer spacing there. The mesh has 52 distinct k-points. 28 valence and 10 conduction bands come within 1.2 eV of the edges, and BoltzTraP2 fitted each by a Fourier series that reaches 97 Å in real space. The density, the levels and the fit took 2324 s on 60 CPUs (AMD EPYC).

These are the levels in eV that VASP returned at those k-points, beginning with the nearest to either edge. V1 is the highest valence level and C1 the lowest conduction level.

| k | V3 | V2 | V1 | C1 | C2 | C3 |
| --- | --- | --- | --- | --- | --- | --- |
| (0, 0, 0.5) | 2.3874 | 2.4386 | 2.6449 | 6.6247 | 6.8582 | 7.0416 |
| (0, 0.25, 0.5) | 2.3683 | 2.4736 | 2.6401 | 6.6661 | 6.9139 | 6.9974 |
| (0.167, 0, 0.5) | 2.3792 | 2.4440 | 2.6376 | 6.6482 | 6.8746 | 7.0752 |
| (0.167, 0.25, 0.5) | 2.3862 | 2.4729 | 2.6351 | 6.7124 | 6.8639 | 7.0004 |
| (0, 0.5, 0.5) | 2.3871 | 2.5034 | 2.6336 | 6.7287 | 6.9248 | 7.0454 |
| (0, 0, 0.25) | 2.4094 | 2.4541 | 2.6318 | 6.6442 | 6.8947 | 7.0649 |
| (0, 0.25, −0.25) | 2.4152 | 2.4790 | 2.6312 | 6.6843 | 6.9650 | 7.0320 |
| (0.167, 0.25, −0.25) | 2.4209 | 2.4677 | 2.6302 | 6.7549 | 6.8848 | 7.0286 |
| (0.167, 0, −0.25) | 2.3988 | 2.4617 | 2.6282 | 6.6829 | 6.8362 | 7.0952 |
| (0.167, −0.25, 0.5) | 2.3932 | 2.4756 | 2.6279 | 6.6655 | 6.9653 | 7.0611 |
| (0.167, 0.5, 0.5) | 2.4045 | 2.4995 | 2.6242 | 6.7417 | 6.9075 | 7.0430 |
| (0.167, 0, 0.25) | 2.3994 | 2.4468 | 2.6241 | 6.6596 | 6.9960 | 7.0727 |
| (0.333, 0, 0.5) | 2.3660 | 2.4536 | 2.6224 | 6.6928 | 6.9422 | 7.1355 |
| (0, 0.25, 0.25) | 2.4324 | 2.4810 | 2.6214 | 6.6815 | 6.9087 | 6.9917 |
| (0, 0.5, 0.25) | 2.4161 | 2.5153 | 2.6190 | 6.7432 | 6.9094 | 7.0229 |
| (0.333, 0.25, 0.5) | 2.4070 | 2.4762 | 2.6173 | 6.7526 | 6.8884 | 7.0292 |
| (0.167, −0.25, 0.25) | 2.4176 | 2.4734 | 2.6170 | 6.6658 | 6.9965 | 7.1212 |
| (0.333, 0, −0.25) | 2.3770 | 2.4623 | 2.6165 | 6.7416 | 6.8532 | 7.1156 |
| (0, 0, 0) | 2.4269 | 2.4736 | 2.6159 | 6.6611 | 6.9936 | 7.0400 |
| (0.333, 0.25, −0.25) | 2.4181 | 2.4535 | 2.6157 | 6.8010 | 6.8903 | 7.0234 |
| (0.167, 0.25, 0.25) | 2.4165 | 2.4827 | 2.6156 | 6.7204 | 6.9316 | 7.0151 |
| (0.5, 0, 0.5) | 2.3598 | 2.4582 | 2.6145 | 6.7133 | 7.0220 | 7.1319 |
| (0.333, 0, 0.25) | 2.3703 | 2.4448 | 2.6133 | 6.7059 | 7.0727 | 7.1002 |
| (0.167, 0, 0) | 2.4144 | 2.4680 | 2.6126 | 6.6877 | 6.9447 | 7.1192 |
| (0.167, 0.5, −0.25) | 2.4400 | 2.4931 | 2.6126 | 6.7848 | 6.9554 | 7.0211 |
| (0.167, −0.25, −0.25) | 2.4246 | 2.4826 | 2.6109 | 6.7015 | 6.8784 | 7.0646 |
| (0.167, 0.25, 0) | 2.4396 | 2.4794 | 2.6099 | 6.7586 | 6.9926 | 7.0609 |
| (0.5, 0, 0.25) | 2.3586 | 2.4532 | 2.6095 | 6.7433 | 6.9629 | 7.1295 |
| (0, 0.25, 0) | 2.4500 | 2.4911 | 2.6093 | 6.7001 | 6.9489 | 7.0543 |
| (0.333, 0, 0) | 2.3802 | 2.4552 | 2.6074 | 6.7474 | 6.9214 | 7.1252 |
| (0.333, −0.25, 0.5) | 2.4100 | 2.4873 | 2.6073 | 6.7006 | 7.0240 | 7.0943 |
| (0.167, 0.5, 0.25) | 2.4066 | 2.5167 | 2.6055 | 6.7415 | 6.8877 | 7.0643 |
| (0.5, 0, 0) | 2.3528 | 2.4480 | 2.6052 | 6.7821 | 6.9174 | 7.1180 |
| (0.333, 0.5, 0.5) | 2.4471 | 2.4968 | 2.6021 | 6.7727 | 6.8820 | 7.0752 |
| (0.5, 0.25, 0.5) | 2.4132 | 2.4886 | 2.6018 | 6.7380 | 6.9873 | 7.0751 |
| (0, 0.5, 0) | 2.4361 | 2.5287 | 2.6010 | 6.7583 | 6.9167 | 6.9991 |
| (0.333, 0.25, 0) | 2.4141 | 2.4587 | 2.6008 | 6.8343 | 6.9886 | 7.0653 |
| (0.333, 0.25, 0.25) | 2.3988 | 2.4816 | 2.6007 | 6.7822 | 6.9636 | 7.0966 |
| (0.333, −0.25, 0.25) | 2.4320 | 2.4617 | 2.6007 | 6.6948 | 7.0107 | 7.1145 |
| (0.5, 0.25, −0.25) | 2.4259 | 2.4551 | 2.6007 | 6.7488 | 7.0103 | 7.0241 |
| (0.167, −0.25, 0) | 2.4424 | 2.4851 | 2.5968 | 6.6970 | 6.9215 | 7.0764 |
| (0.333, −0.25, −0.25) | 2.3952 | 2.4955 | 2.5924 | 6.7676 | 6.9015 | 7.1417 |
| (0.167, 0.5, 0) | 2.4425 | 2.5133 | 2.5923 | 6.7842 | 6.9353 | 7.0122 |
| (0.333, 0.5, −0.25) | 2.4372 | 2.4900 | 2.5910 | 6.8496 | 6.9502 | 7.0343 |
| (0.5, 0.25, 0) | 2.3794 | 2.4628 | 2.5890 | 6.8247 | 6.9611 | 7.1010 |
| (0.5, 0.25, 0.25) | 2.3916 | 2.4929 | 2.5881 | 6.8059 | 6.9961 | 7.0775 |
| (0.5, 0.5, 0.5) | 2.4611 | 2.5039 | 2.5878 | 6.7910 | 6.8712 | 7.1148 |
| (0.333, −0.25, 0) | 2.4025 | 2.4760 | 2.5856 | 6.7486 | 6.9375 | 7.0990 |
| (0.333, 0.5, 0.25) | 2.4389 | 2.5051 | 2.5834 | 6.7783 | 6.9025 | 7.1203 |
| (0.5, 0.5, 0.25) | 2.4443 | 2.5026 | 2.5740 | 6.8414 | 6.9191 | 7.1126 |
| (0.333, 0.5, 0) | 2.4351 | 2.4933 | 2.5730 | 6.8586 | 6.9814 | 7.0391 |
| (0.5, 0.5, 0) | 2.4090 | 2.4972 | 2.5609 | 6.9433 | 6.9909 | 7.0265 |

BoltzTraP2 returned 2.6449 eV for the valence band's top and 6.6247 eV for the conduction band's bottom. Their difference is a gap of 3.980 eV, against 3.946 eV in the run that relaxed the cell, which had rVV10 and other settings. A semilocal gap is too narrow, and a hybrid functional widens it by mixing in exact exchange. In separate runs in our DFT code, the dielectric-dependent hybrid of r²SCAN made this state's gap 2.131 eV wider than r²SCAN did, so for transport the two sides were moved that much further apart. That matters only for carriers that heat excites across it, and leaves the masses as they are.

A series can swing between its points, so 32 further k-points beside the edges were calculated and kept out of the fit:

| k | V1 calculated | V1 fitted | C1 calculated | C1 fitted |
| --- | --- | --- | --- | --- |
| (−0.007, 0.007, −0.018) | 2.6160 | 2.6160 | 6.6610 | 6.6609 |
| (0.019, −0.039, −0.013) | 2.6155 | 2.6155 | 6.6618 | 6.6615 |
| (−0.047, −0.024, 0.048) | 2.6171 | 2.6170 | 6.6652 | 6.6653 |
| (0.038, −0.102, 0.088) | 2.6177 | 2.6176 | 6.6618 | 6.6606 |
| (−0.007, 0.007, 0.232) | 2.6301 | 2.6301 | 6.6468 | 6.6466 |
| (0.019, −0.039, 0.237) | 2.6310 | 2.6311 | 6.6453 | 6.6450 |
| (−0.047, −0.024, 0.298) | 2.6368 | 2.6369 | 6.6452 | 6.6458 |
| (0.038, −0.102, 0.338) | 2.6386 | 2.6389 | 6.6383 | 6.6369 |
| (−0.007, 0.007, 0.482) | 2.6448 | 2.6448 | 6.6250 | 6.6249 |
| (0.019, −0.039, 0.487) | 2.6446 | 2.6446 | 6.6257 | 6.6253 |
| (−0.047, −0.024, −0.452) | 2.6435 | 2.6434 | 6.6281 | 6.6280 |
| (0.038, −0.102, −0.412) | 2.6403 | 2.6400 | 6.6344 | 6.6333 |
| (−0.007, 0.257, 0.482) | 2.6392 | 2.6391 | 6.6671 | 6.6673 |
| (0.019, 0.211, 0.487) | 2.6414 | 2.6412 | 6.6573 | 6.6572 |
| (−0.047, 0.226, −0.452) | 2.6396 | 2.6397 | 6.6545 | 6.6533 |
| (0.038, 0.148, −0.412) | 2.6436 | 2.6438 | 6.6500 | 6.6507 |
| (−0.007, −0.493, 0.482) | 2.6336 | 2.6336 | 6.7290 | 6.7289 |
| (0.019, 0.461, 0.487) | 2.6336 | 2.6337 | 6.7275 | 6.7272 |
| (−0.047, 0.476, −0.452) | 2.6321 | 2.6321 | 6.7259 | 6.7264 |
| (0.038, 0.398, −0.412) | 2.6349 | 2.6350 | 6.7248 | 6.7245 |
| (0.159, 0.007, 0.232) | 2.6231 | 2.6232 | 6.6610 | 6.6614 |
| (0.185, −0.039, 0.237) | 2.6216 | 2.6216 | 6.6605 | 6.6593 |
| (0.12, −0.024, 0.298) | 2.6310 | 2.6310 | 6.6436 | 6.6424 |
| (0.205, −0.102, 0.338) | 2.6257 | 2.6257 | 6.6521 | 6.6472 |
| (0.159, 0.007, 0.482) | 2.6380 | 2.6380 | 6.6464 | 6.6463 |
| (0.185, −0.039, 0.487) | 2.6347 | 2.6346 | 6.6492 | 6.6472 |
| (0.12, −0.024, −0.452) | 2.6403 | 2.6403 | 6.6389 | 6.6386 |
| (0.205, −0.102, −0.412) | 2.6285 | 2.6282 | 6.6640 | 6.6625 |
| (0.159, 0.257, 0.482) | 2.6345 | 2.6345 | 6.7109 | 6.7105 |
| (0.185, 0.211, 0.487) | 2.6345 | 2.6345 | 6.7033 | 6.7056 |
| (0.12, 0.226, −0.452) | 2.6403 | 2.6405 | 6.6921 | 6.6943 |
| (0.205, 0.148, −0.412) | 2.6366 | 2.6369 | 6.7010 | 6.7071 |

Over all the bands, weighted by how near each level is to its edge, the root mean square miss is 2.0 meV. The series doesn't overshoot the calculated edges.

#### Valleys and band edges

A valley is a minimum of a band's distance from the gap. Minima with a barrier of under 15 meV between them count as one valley, which is placed at a point of symmetry if it holds one, and its depth is that of its lowest point. These lie within 0.3 eV of their edge. Copies are those that symmetry makes, less any that are joined in that way, and more copies or bands hold more carriers at the same energy.

| Carriers | k | Depth (eV) | Copies | Bands |
| --- | --- | --- | --- | --- |
| holes | (0, 0, 0.5) | 0.000 | 1 | 1 |
| holes | (0, 0.5, 0) | 0.116 | 1 | 1 |
| holes | (0.5, 0.5, 0.5) | 0.184 | 1 | 1 |
| holes | (0.5, 0.5, 0) | 0.254 | 1 | 1 |
| holes | (0.5, 0.5, 0) | 0.299 | 1 | 1 |
| electrons | (0, 0, 0.5) | 0.000 | 1 | 1 |
| electrons | (0.208, 0.028, −0.306) | 0.200 | 2 | 1 |

The highest valence band is 0.08 eV wide among the calculated points, and the lowest conduction band 0.32 eV.

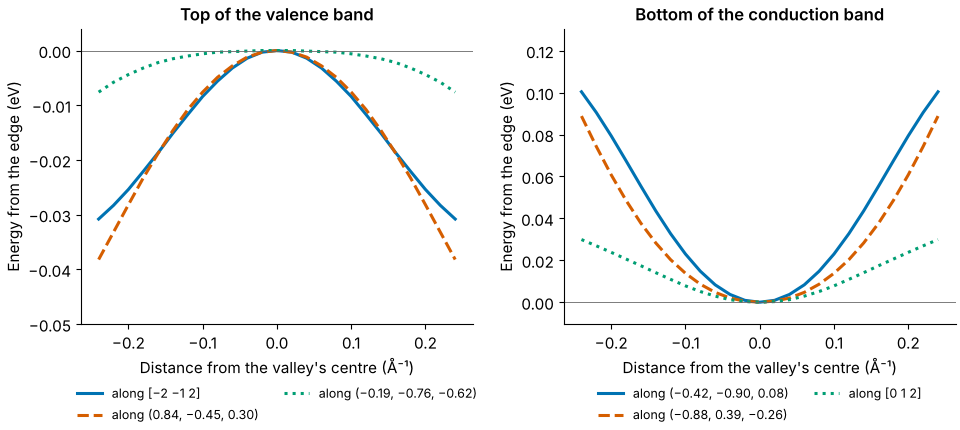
The interpolated bands of ordering F3-376 of Ba3Sr2PbSe6O18 (F3) near each edge, in r²SCAN, along the three principal axes of that side's conductivity. Thick lines are the band at the edge, and thin ones any of the next three that come into view. The two panels have their own scales.

The band at the holes' edge, in eV from that edge, through k = (0, 0, 0.5):

| Distance (Å⁻¹) | Along [−2 −1 2] | Along (0.84, −0.45, 0.30) | Along (−0.19, −0.76, −0.62) |
| --- | --- | --- | --- |
| −0.24 | −0.0308 | −0.0382 | −0.0076 |
| −0.22 | −0.0283 | −0.0332 | −0.0058 |
| −0.20 | −0.0254 | −0.0282 | −0.0044 |
| −0.18 | −0.0221 | −0.0233 | −0.0032 |
| −0.16 | −0.0187 | −0.0188 | −0.0022 |
| −0.14 | −0.0151 | −0.0146 | −0.0015 |
| −0.12 | −0.0117 | −0.0108 | −0.0010 |
| −0.10 | −0.0084 | −0.0076 | −0.0006 |
| −0.08 | −0.0056 | −0.0049 | −0.0003 |
| −0.06 | −0.0032 | −0.0028 | −0.0002 |
| −0.04 | −0.0014 | −0.0012 | −0.0001 |
| −0.02 | −0.0003 | −0.0003 | 0.0000 |
| 0.00 | 0.0000 | 0.0000 | 0.0000 |
| 0.02 | −0.0003 | −0.0003 | 0.0000 |
| 0.04 | −0.0014 | −0.0012 | −0.0001 |
| 0.06 | −0.0032 | −0.0028 | −0.0002 |
| 0.08 | −0.0056 | −0.0049 | −0.0003 |
| 0.10 | −0.0084 | −0.0076 | −0.0006 |
| 0.12 | −0.0117 | −0.0108 | −0.0010 |
| 0.14 | −0.0151 | −0.0146 | −0.0015 |
| 0.16 | −0.0187 | −0.0188 | −0.0022 |
| 0.18 | −0.0221 | −0.0233 | −0.0032 |
| 0.20 | −0.0254 | −0.0282 | −0.0044 |
| 0.22 | −0.0283 | −0.0332 | −0.0058 |
| 0.24 | −0.0308 | −0.0382 | −0.0076 |

Its rise is its mean move away from the gap at ±0.04 Å⁻¹, and a parabola has m/mₑ = 3.81 eV Å² × k² over that rise. These masses are the fitted series' at this one point, and the next section's average over all the warm carriers. A rise that is smaller than the fit's miss of 2.0 meV gives only a rough one.

| Along | Rise (meV) | Mass (mₑ) |
| --- | --- | --- |
| [−2 −1 2] | 1.40 | 4.4 |
| (0.84, −0.45, 0.30) | 1.20 | 5.1 |
| (−0.19, −0.76, −0.62) | 0.10 | flat |

The band at the electrons' edge, in eV from that edge, through k = (0, 0, 0.5):

| Distance (Å⁻¹) | Along (−0.42, −0.90, 0.08) | Along (−0.88, 0.39, −0.26) | Along [0 1 2] |
| --- | --- | --- | --- |
| −0.24 | 0.1004 | 0.0888 | 0.0299 |
| −0.22 | 0.0905 | 0.0743 | 0.0269 |
| −0.20 | 0.0794 | 0.0608 | 0.0238 |
| −0.18 | 0.0675 | 0.0486 | 0.0206 |
| −0.16 | 0.0554 | 0.0377 | 0.0174 |
| −0.14 | 0.0436 | 0.0283 | 0.0141 |
| −0.12 | 0.0327 | 0.0203 | 0.0109 |
| −0.10 | 0.0230 | 0.0138 | 0.0078 |
| −0.08 | 0.0148 | 0.0086 | 0.0051 |
| −0.06 | 0.0083 | 0.0047 | 0.0029 |
| −0.04 | 0.0037 | 0.0020 | 0.0012 |
| −0.02 | 0.0009 | 0.0005 | 0.0003 |
| 0.00 | 0.0000 | 0.0000 | 0.0000 |
| 0.02 | 0.0009 | 0.0005 | 0.0003 |
| 0.04 | 0.0037 | 0.0020 | 0.0012 |
| 0.06 | 0.0083 | 0.0047 | 0.0029 |
| 0.08 | 0.0148 | 0.0086 | 0.0051 |
| 0.10 | 0.0230 | 0.0138 | 0.0078 |
| 0.12 | 0.0327 | 0.0203 | 0.0109 |
| 0.14 | 0.0436 | 0.0283 | 0.0141 |
| 0.16 | 0.0554 | 0.0377 | 0.0174 |
| 0.18 | 0.0675 | 0.0486 | 0.0206 |
| 0.20 | 0.0794 | 0.0608 | 0.0238 |
| 0.22 | 0.0905 | 0.0743 | 0.0269 |
| 0.24 | 0.1004 | 0.0888 | 0.0299 |

Its rises and masses are found in the same way. A rise that is smaller than the fit's miss gives only a rough mass.

| Along | Rise (meV) | Mass (mₑ) |
| --- | --- | --- |
| (−0.42, −0.90, 0.08) | 3.70 | 1.6 |
| (−0.88, 0.39, −0.26) | 2.00 | 3.0 |
| [0 1 2] | 1.20 | 5.1 |

#### Effective masses

The mass that counts for conduction averages over every valley and band that the carriers occupy. With one time τ between collisions, σ = ne²τ/m, so the calculated σ/τ and n give the tensor 1/m without any knowledge of τ.

For holes at 300 K, BoltzTraP2 returned these densities and conductivities, with σ/τ in 10¹⁶ S/(m s):

| Fermi level into the band (eV) | Holes per cm³ | xx | xy | xz | yy | yz | zz |
| --- | --- | --- | --- | --- | --- | --- | --- |
| −0.280 | 1.27×10¹⁶ | 0.0019 | 0.0000 | −0.0002 | 0.0015 | −0.0005 | 0.0018 |
| −0.260 | 2.75×10¹⁶ | 0.0041 | 0.0000 | −0.0005 | 0.0032 | −0.0011 | 0.0038 |
| −0.240 | 5.95×10¹⁶ | 0.0089 | 0.0000 | −0.0012 | 0.0069 | −0.0023 | 0.0082 |
| −0.220 | 1.29×10¹⁷ | 0.0192 | 0.0000 | −0.0025 | 0.0150 | −0.0050 | 0.0179 |
| −0.200 | 2.80×10¹⁷ | 0.0417 | −0.0001 | −0.0055 | 0.0325 | −0.0109 | 0.0387 |
| −0.180 | 6.06×10¹⁷ | 0.0904 | −0.0002 | −0.0119 | 0.0704 | −0.0237 | 0.0838 |
| −0.160 | 1.31×10¹⁸ | 0.1957 | −0.0004 | −0.0258 | 0.1526 | −0.0513 | 0.1816 |
| −0.140 | 2.84×10¹⁸ | 0.4235 | −0.0009 | −0.0559 | 0.3302 | −0.1110 | 0.3929 |
| −0.120 | 6.15×10¹⁸ | 0.9144 | −0.0018 | −0.1205 | 0.7134 | −0.2394 | 0.8480 |
| −0.100 | 1.33×10¹⁹ | 1.9654 | −0.0032 | −0.2585 | 1.5355 | −0.5133 | 1.8214 |
| −0.080 | 2.85×10¹⁹ | 4.1840 | −0.0040 | −0.5480 | 3.2784 | −1.0867 | 3.8720 |
| −0.060 | 6.04×10¹⁹ | 8.7288 | 0.0041 | −1.1332 | 6.8831 | −2.2407 | 8.0538 |

Between those rows, the 1.0×10¹⁷ holes per cm³ of a net doping of 10¹⁷ have this σ/τ, in the same unit:

```
    0.014911    -0.000033    -0.001968
   -0.000033     0.011616    -0.003913
   -0.001968    -0.003913     0.013835
```

Dividing by ne²/mₑ = 0.2818, also in that unit, gives 1/m in 1/mₑ:

```
    0.05291    -0.00012    -0.00699
   -0.00012     0.04122    -0.01389
   -0.00699    -0.01389     0.04910
```

Its principal masses are 16 along [−2 −1 2], 20 along (0.84, −0.45, 0.30) and over 30 along (0.19, 0.76, 0.62). The conductivity mass of grains side by side is their harmonic mean, 20.9 mₑ. The Fermi level lies 0.227 eV from the edge, inside the gap, where one parabolic band of free electrons would hold 3.92×10¹⁵ per cm³. The density-of-states mass is therefore (1.00×10¹⁷/3.92×10¹⁵)^(2/3) = 8.67 mₑ.

With four different tenths of the k-points left out of the fit, though never the two at the edges, the conductivity mass is 21.23, 21.02, 21.09 and 21.00. Its largest change, 0.28 mₑ, is taken as the error from the sampling.

For electrons at 300 K, BoltzTraP2 returned these densities and conductivities, with σ/τ in 10¹⁶ S/(m s):

| Fermi level into the band (eV) | Electrons per cm³ | xx | xy | xz | yy | yz | zz |
| --- | --- | --- | --- | --- | --- | --- | --- |
| −0.240 | 1.37×10¹⁶ | 0.0131 | 0.0036 | 0.0012 | 0.0187 | −0.0019 | 0.0052 |
| −0.220 | 2.96×10¹⁶ | 0.0283 | 0.0078 | 0.0025 | 0.0406 | −0.0041 | 0.0113 |
| −0.200 | 6.42×10¹⁶ | 0.0614 | 0.0169 | 0.0054 | 0.0881 | −0.0088 | 0.0245 |
| −0.180 | 1.39×10¹⁷ | 0.1331 | 0.0366 | 0.0117 | 0.1909 | −0.0190 | 0.0532 |
| −0.160 | 3.02×10¹⁷ | 0.2885 | 0.0793 | 0.0254 | 0.4137 | −0.0413 | 0.1153 |
| −0.140 | 6.53×10¹⁷ | 0.6247 | 0.1717 | 0.0550 | 0.8958 | −0.0893 | 0.2497 |
| −0.120 | 1.41×10¹⁸ | 1.3515 | 0.3713 | 0.1187 | 1.9381 | −0.1933 | 0.5399 |
| −0.100 | 3.05×10¹⁸ | 2.9171 | 0.8002 | 0.2550 | 4.1833 | −0.4170 | 1.1643 |
| −0.080 | 6.56×10¹⁸ | 6.2655 | 1.7131 | 0.5423 | 8.9860 | −0.8949 | 2.4962 |
| −0.060 | 1.40×10¹⁹ | 13.3207 | 3.6174 | 1.1286 | 19.1086 | −1.8995 | 5.2874 |
| −0.040 | 2.93×10¹⁹ | 27.7462 | 7.4278 | 2.2473 | 39.8167 | −3.9437 | 10.9332 |
| −0.020 | 5.92×10¹⁹ | 55.6293 | 14.4651 | 4.1070 | 79.8666 | −7.8598 | 21.6375 |

Between those rows, the 1.0×10¹⁷ electrons per cm³ of a net doping of 10¹⁷ have this σ/τ, in the same unit:

```
    0.095660     0.026318     0.008442
    0.026318     0.137178    -0.013687
    0.008442    -0.013687     0.038231
```

Dividing by ne²/mₑ = 0.2818, also in that unit, gives 1/m in 1/mₑ:

```
    0.33947     0.09340     0.02996
    0.09340     0.48680    -0.04857
    0.02996    -0.04857     0.13567
```

Its principal masses are 1.9 along (0.42, 0.90, −0.08), 3.3 along (0.88, −0.39, 0.26) and 8.3 along [0 1 2]. The conductivity mass of grains side by side is their harmonic mean, 3.12 mₑ. The Fermi level lies 0.189 eV from the edge, inside the gap, where one parabolic band of free electrons would hold 1.71×10¹⁶ per cm³. The density-of-states mass is therefore (1.00×10¹⁷/1.71×10¹⁶)^(2/3) = 3.25 mₑ.

With four different tenths of the k-points left out of the fit, though never the two at the edges, the conductivity mass is 3.083, 3.132, 3.114 and 3.110. Its largest change, 0.036 mₑ, is taken as the error from the sampling. BoltzTraP2's four fits and sums, for both carriers, took 20 s on 4 CPUs (Intel Xeon @ 2.80GHz).

Hotter carriers reach further from the edge, where a band is no longer a parabola and other valleys begin:

| Carriers | T (K) | Lightest | Middle | Heaviest | Conductivity mass | Density-of-states mass |
| --- | --- | --- | --- | --- | --- | --- |
| holes | 300 | 15.9 | 19.8 | over 30 | 20.9 | 8.67 |
| holes | 600 | 28.1 | over 30 | over 30 | over 30 | 6.60 |
| holes | 900 | over 30 | over 30 | over 30 | over 30 | 5.69 |
| electrons | 300 | 1.87 | 3.25 | 8.33 | 3.12 | 3.25 |
| electrons | 600 | 2.82 | 4.05 | 9.53 | 4.25 | 3.13 |
| electrons | 900 | 3.95 | 4.81 | 10.7 | 5.41 | 2.94 |

#### The undoped crystal

A band holds carriers as N = 2(m kT/2πħ²)^(3/2) levels at its edge would, with m the density-of-states mass above. Heat then excites nᵢ = √(N_c N_v) exp(−E_g/2kT) of each kind. The gap is 3.980 + 2.131 = 6.111 eV, with the correction from the dielectric-dependent hybrid of r²SCAN, and is kept at its value for atoms at rest. Hybrids differ in how much exact exchange they mix in, and so in the gap. In the calculation of this polymorph's optics, HSE06 widens it by 4.880 − 3.970 = 0.910 eV. That would multiply nᵢ at 300 K by exp((2.131 − 0.910) eV/2kT), which is about 1.8×10¹⁰, and shows how uncertain nᵢ is.

| T (K) | N_c (per cm³) | N_v (per cm³) | E_g/2kT | nᵢ (per cm³) | Fermi level above the valence top (eV) |
| --- | --- | --- | --- | --- | --- |
| 300 | 1.47×10²⁰ | 6.41×10²⁰ | 118.19 | 1.44×10⁻³¹ | 3.074 |
| 600 | 3.92×10²⁰ | 1.20×10²¹ | 59.09 | 1.49×10⁻⁵ | 3.084 |
| 900 | 6.57×10²⁰ | 1.77×10²¹ | 39.40 | 8380 | 3.094 |

### The polymorph's means

Each ordering counts by the share that it stands for at 300 K, among those that have the value.

| Ordering | Share | Holes' mass | Electrons' mass |
| --- | --- | --- | --- |
| F3-1 | 0.179 | 12.2 | 2.89 |
| F3-89 | 0.572 | 63.9 | 2.61 |
| F3-376 | 0.211 | 20.9 | 3.12 |
| Mean | 0.961 | none | 2.77 |

#### Limits

A mass's error bar is its largest change when a tenth of the k-points is left out of the fit. That covers the sampling alone, and not the functional or the model. Along (0.01, 0.31, 0.95) and [1 0 0] the electrons' mass is over 3, so their motion that way would be by hopping, and band transport's values along it aren't to be believed. Spin–orbit coupling is left out of F3-1, F3-89 and F3-376, though heavy elements make up much of a band edge in the run that relaxed the cell, so that side's mass is uncertain. No Boltzmann mobility of F3-1 is given for holes. The holes' conductivity mass is over 3 electron masses, so they would go only about an atomic spacing between collisions, and band transport doesn't describe them. No Boltzmann mobility of F3-1 is given for electrons. It would need the static permittivity and the elastic constants of this cell from DFT. Whether the crystal can be doped is a question for its defects.

## Thermoelectric transport

The bands are VASP's, in r²SCAN, with a Hubbard U where the polymorph has one.

### Thermoelectric transport in Ba3Sr2PbSe6O18 (F3)

The values are means over the orderings F3-1 (18%), F3-89 (57%) and F3-376 (21%), by the shares that they stand for at 300 K. The other 4% of the polymorph is left out, and may differ. Each is treated as a perfect crystal, so the scattering by disorder among them is left out. The bands, and any rates of scattering, are those of the calculation of the carriers.

### Ordering F3-1

#### From the bands alone

The Seebeck coefficient S is the mean entropy that a carrier takes with it, over its charge. It depends on how the time between collisions changes with energy, and not on its size, so with few carriers, all of one kind, the bands nearly settle it. Rigid bands are filled to each doping. Two simple models show how much it hangs on the scattering: one time for all carriers, and a rate in proportion to the density of states, as sound waves give. σ/τ is the conductivity for each second of that one time. A mean S is tr(σS)/tr σ, in which each direction counts by its conductivity, so off-diagonal terms can put it outside the three entries shown. The second model's rate can turn the sign of S, which is that model's doing and no prediction. Where heat excites about as many carriers as the doping gives, electrons and holes cancel in S, which then hangs on the gap and on the ratio of their times.

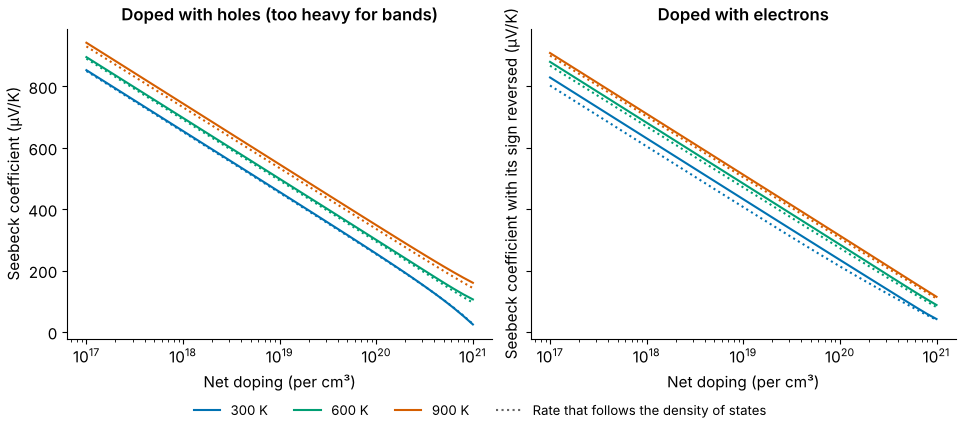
The Seebeck coefficient of ordering F3-1 of Ba3Sr2PbSe6O18 (F3) from its bands alone, for grains side by side. Solid lines give every carrier the same time between collisions, and dotted ones a rate of scattering in proportion to the density of states. Where the carriers are too heavy for bands, the values are only formal.

With holes, which are too heavy for band transport, so that these are formal values, BoltzTraP2's sums give the following, with S in μV/K:

| T (K) | Net doping per cm³ | Fermi level into the band (eV) | S xx | S yy | S zz | Mean S | Mean S in the second model | σ/τ (S/(m s)) |
| --- | --- | --- | --- | --- | --- | --- | --- | --- |
| 300 | 10¹⁷ | −0.222 | +856 | +842 | +885 | +853 | +850 | 2.30×10¹⁴ |
| 300 | 3×10¹⁷ | −0.193 | +762 | +747 | +791 | +758 | +756 | 6.91×10¹⁴ |
| 300 | 10¹⁸ | −0.162 | +658 | +643 | +688 | +655 | +652 | 2.30×10¹⁵ |
| 300 | 3×10¹⁸ | −0.134 | +563 | +549 | +593 | +560 | +557 | 6.90×10¹⁵ |
| 300 | 10¹⁹ | −0.103 | +459 | +445 | +490 | +456 | +453 | 2.29×10¹⁶ |
| 300 | 3×10¹⁹ | −0.074 | +364 | +350 | +395 | +361 | +358 | 6.83×10¹⁶ |
| 300 | 10²⁰ | −0.041 | +258 | +245 | +291 | +255 | +253 | 2.21×10¹⁷ |
| 300 | 3×10²⁰ | −0.007 | +155 | +147 | +196 | +154 | +153 | 6.07×10¹⁷ |
| 300 | 10²¹ | +0.045 | +17 | +39 | +120 | +24 | +26 | 1.31×10¹⁸ |
| 600 | 10¹⁷ | −0.478 | +878 | +918 | +1036 | +895 | +890 | 1.34×10¹⁴ |
| 600 | 3×10¹⁷ | −0.422 | +784 | +824 | +942 | +801 | +796 | 4.01×10¹⁴ |
| 600 | 10¹⁸ | −0.359 | +680 | +720 | +838 | +697 | +692 | 1.34×10¹⁵ |
| 600 | 3×10¹⁸ | −0.302 | +585 | +625 | +743 | +603 | +597 | 4.01×10¹⁵ |
| 600 | 10¹⁹ | −0.240 | +481 | +522 | +640 | +499 | +494 | 1.33×10¹⁶ |
| 600 | 3×10¹⁹ | −0.183 | +386 | +427 | +546 | +404 | +399 | 3.97×10¹⁶ |
| 600 | 10²⁰ | −0.119 | +281 | +325 | +444 | +300 | +294 | 1.29×10¹⁷ |
| 600 | 3×10²⁰ | −0.057 | +182 | +234 | +354 | +204 | +198 | 3.59×10¹⁷ |
| 600 | 10²¹ | +0.026 | +65 | +151 | +265 | +106 | +95 | 9.09×10¹⁷ |
| 900 | 10¹⁷ | −0.750 | +908 | +974 | +1069 | +942 | +930 | 9.48×10¹³ |
| 900 | 3×10¹⁷ | −0.665 | +814 | +880 | +975 | +848 | +836 | 2.84×10¹⁴ |
| 900 | 10¹⁸ | −0.572 | +710 | +776 | +871 | +744 | +732 | 9.47×10¹⁴ |
| 900 | 3×10¹⁸ | −0.487 | +615 | +682 | +776 | +650 | +637 | 2.84×10¹⁵ |
| 900 | 10¹⁹ | −0.393 | +512 | +578 | +673 | +546 | +534 | 9.45×10¹⁵ |
| 900 | 3×10¹⁹ | −0.307 | +417 | +484 | +578 | +451 | +439 | 2.82×10¹⁶ |
| 900 | 10²⁰ | −0.212 | +313 | +381 | +474 | +348 | +335 | 9.25×10¹⁶ |
| 900 | 3×10²⁰ | −0.122 | +217 | +289 | +379 | +255 | +241 | 2.64×10¹⁷ |
| 900 | 10²¹ | −0.011 | +111 | +195 | +272 | +160 | +143 | 7.51×10¹⁷ |

With four different tenths of the k-points left out of the fit, the mean S at 300 K and 10¹⁹ holes per cm³ is +455.7, +455.5, +455.8 and +456.1.

With electrons, BoltzTraP2's sums give the following, with S in μV/K:

| T (K) | Net doping per cm³ | Fermi level into the band (eV) | S xx | S yy | S zz | Mean S | Mean S in the second model | σ/τ (S/(m s)) |
| --- | --- | --- | --- | --- | --- | --- | --- | --- |
| 300 | 10¹⁷ | −0.196 | −831 | −835 | −822 | −829 | −803 | 9.76×10¹⁴ |
| 300 | 3×10¹⁷ | −0.167 | −736 | −740 | −728 | −734 | −708 | 2.93×10¹⁵ |
| 300 | 10¹⁸ | −0.136 | −633 | −636 | −624 | −631 | −605 | 9.76×10¹⁵ |
| 300 | 3×10¹⁸ | −0.107 | −538 | −542 | −529 | −536 | −510 | 2.93×10¹⁶ |
| 300 | 10¹⁹ | −0.076 | −434 | −438 | −425 | −432 | −407 | 9.73×10¹⁶ |
| 300 | 3×10¹⁹ | −0.047 | −340 | −343 | −331 | −338 | −313 | 2.90×10¹⁷ |
| 300 | 10²⁰ | −0.012 | −237 | −240 | −227 | −235 | −214 | 9.43×10¹⁷ |
| 300 | 3×10²⁰ | +0.027 | −144 | −144 | −134 | −141 | −127 | 2.63×10¹⁸ |
| 300 | 10²¹ | +0.096 | −61 | −29 | −45 | −42 | −40 | 6.35×10¹⁸ |
| 600 | 10¹⁷ | −0.438 | −902 | −873 | −877 | −880 | −868 | 7.25×10¹⁴ |
| 600 | 3×10¹⁷ | −0.382 | −807 | −778 | −782 | −785 | −773 | 2.17×10¹⁵ |
| 600 | 10¹⁸ | −0.319 | −704 | −674 | −678 | −682 | −669 | 7.25×10¹⁵ |
| 600 | 3×10¹⁸ | −0.262 | −609 | −580 | −584 | −587 | −575 | 2.17×10¹⁶ |
| 600 | 10¹⁹ | −0.200 | −505 | −476 | −480 | −483 | −471 | 7.23×10¹⁶ |
| 600 | 3×10¹⁹ | −0.142 | −411 | −381 | −385 | −389 | −376 | 2.16×10¹⁷ |
| 600 | 10²⁰ | −0.077 | −308 | −276 | −281 | −285 | −273 | 7.04×10¹⁷ |
| 600 | 3×10²⁰ | −0.011 | −216 | −178 | −186 | −189 | −180 | 1.99×10¹⁸ |
| 600 | 10²¹ | +0.084 | −124 | −65 | −79 | −88 | −81 | 5.30×10¹⁸ |
| 900 | 10¹⁷ | −0.696 | −938 | −896 | −902 | −909 | −900 | 5.72×10¹⁴ |
| 900 | 3×10¹⁷ | −0.611 | −844 | −802 | −807 | −814 | −806 | 1.72×10¹⁵ |
| 900 | 10¹⁸ | −0.518 | −740 | −698 | −704 | −711 | −702 | 5.72×10¹⁵ |
| 900 | 3×10¹⁸ | −0.433 | −646 | −603 | −609 | −616 | −608 | 1.71×10¹⁶ |
| 900 | 10¹⁹ | −0.339 | −542 | −499 | −505 | −512 | −504 | 5.70×10¹⁶ |
| 900 | 3×10¹⁹ | −0.253 | −447 | −405 | −410 | −418 | −409 | 1.70×10¹⁷ |
| 900 | 10²⁰ | −0.157 | −344 | −300 | −306 | −314 | −305 | 5.58×10¹⁷ |
| 900 | 3×10²⁰ | −0.063 | −250 | −204 | −210 | −218 | −211 | 1.59×10¹⁸ |
| 900 | 10²¹ | +0.061 | −151 | −96 | −101 | −115 | −109 | 4.46×10¹⁸ |

With four different tenths of the k-points left out of the fit, the mean S at 300 K and 10¹⁹ electrons per cm³ is −432.2, −433.6, −428.8 and −432.0.

### Ordering F3-89

#### From the bands alone

The Seebeck coefficient S is the mean entropy that a carrier takes with it, over its charge. It depends on how the time between collisions changes with energy, and not on its size, so with few carriers, all of one kind, the bands nearly settle it. Rigid bands are filled to each doping. Two simple models show how much it hangs on the scattering: one time for all carriers, and a rate in proportion to the density of states, as sound waves give. σ/τ is the conductivity for each second of that one time. A mean S is tr(σS)/tr σ, in which each direction counts by its conductivity, so off-diagonal terms can put it outside the three entries shown. The second model's rate can turn the sign of S, which is that model's doing and no prediction. Where heat excites about as many carriers as the doping gives, electrons and holes cancel in S, which then hangs on the gap and on the ratio of their times.

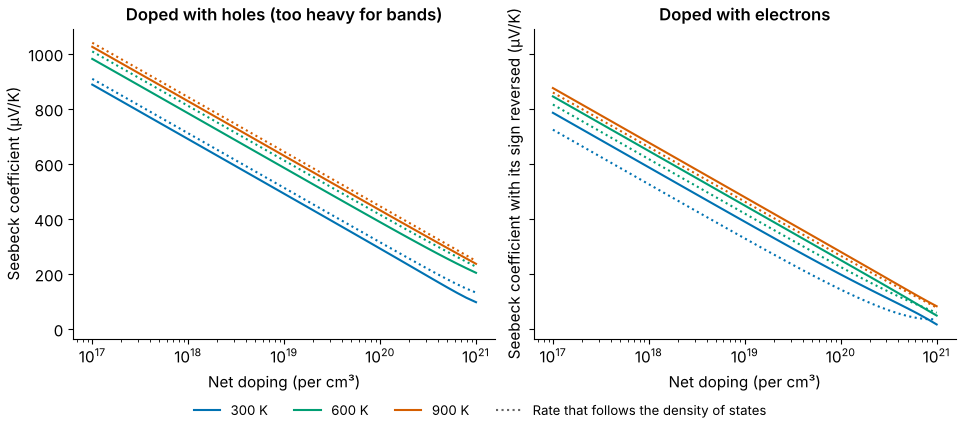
The Seebeck coefficient of ordering F3-89 of Ba3Sr2PbSe6O18 (F3) from its bands alone, for grains side by side. Solid lines give every carrier the same time between collisions, and dotted ones a rate of scattering in proportion to the density of states. Where the carriers are too heavy for bands, the values are only formal.

With holes, which are too heavy for band transport, so that these are formal values, BoltzTraP2's sums give the following, with S in μV/K:

| T (K) | Net doping per cm³ | Fermi level into the band (eV) | S xx | S yy | S zz | Mean S | Mean S in the second model | σ/τ (S/(m s)) |
| --- | --- | --- | --- | --- | --- | --- | --- | --- |
| 300 | 10¹⁷ | −0.242 | +893 | +890 | +887 | +888 | +909 | 4.41×10¹³ |
| 300 | 3×10¹⁷ | −0.214 | +798 | +795 | +793 | +793 | +815 | 1.32×10¹⁴ |
| 300 | 10¹⁸ | −0.183 | +695 | +692 | +689 | +690 | +711 | 4.41×10¹⁴ |
| 300 | 3×10¹⁸ | −0.154 | +600 | +597 | +595 | +595 | +616 | 1.32×10¹⁵ |
| 300 | 10¹⁹ | −0.123 | +496 | +493 | +491 | +491 | +513 | 4.40×10¹⁵ |
| 300 | 3×10¹⁹ | −0.095 | +401 | +399 | +396 | +396 | +418 | 1.31×10¹⁶ |
| 300 | 10²⁰ | −0.063 | +297 | +294 | +291 | +292 | +315 | 4.23×10¹⁶ |
| 300 | 3×10²⁰ | −0.032 | +201 | +199 | +195 | +196 | +222 | 1.17×10¹⁷ |
| 300 | 10²¹ | +0.011 | +102 | +104 | +94 | +97 | +132 | 2.82×10¹⁷ |
| 600 | 10¹⁷ | −0.511 | +986 | +990 | +971 | +981 | +1009 | 3.02×10¹³ |
| 600 | 3×10¹⁷ | −0.455 | +891 | +896 | +876 | +887 | +914 | 9.08×10¹³ |
| 600 | 10¹⁸ | −0.392 | +788 | +793 | +773 | +784 | +811 | 3.03×10¹⁴ |
| 600 | 3×10¹⁸ | −0.336 | +693 | +698 | +678 | +689 | +716 | 9.08×10¹⁴ |
| 600 | 10¹⁹ | −0.273 | +589 | +594 | +574 | +585 | +612 | 3.02×10¹⁵ |
| 600 | 3×10¹⁹ | −0.216 | +495 | +500 | +480 | +491 | +518 | 9.04×10¹⁵ |
| 600 | 10²⁰ | −0.153 | +392 | +397 | +377 | +388 | +415 | 2.99×10¹⁶ |
| 600 | 3×10²⁰ | −0.093 | +300 | +306 | +285 | +296 | +323 | 8.73×10¹⁶ |
| 600 | 10²¹ | −0.018 | +206 | +214 | +190 | +204 | +226 | 2.72×10¹⁷ |
| 900 | 10¹⁷ | −0.793 | +1023 | +1038 | +1011 | +1025 | +1040 | 2.78×10¹³ |
| 900 | 3×10¹⁷ | −0.708 | +928 | +944 | +918 | +931 | +946 | 8.35×10¹³ |
| 900 | 10¹⁸ | −0.614 | +825 | +840 | +814 | +828 | +842 | 2.78×10¹⁴ |
| 900 | 3×10¹⁸ | −0.529 | +730 | +746 | +719 | +733 | +748 | 8.35×10¹⁴ |
| 900 | 10¹⁹ | −0.436 | +626 | +642 | +616 | +629 | +644 | 2.78×10¹⁵ |
| 900 | 3×10¹⁹ | −0.350 | +532 | +547 | +521 | +535 | +549 | 8.34×10¹⁵ |
| 900 | 10²⁰ | −0.256 | +428 | +444 | +418 | +431 | +446 | 2.77×10¹⁶ |
| 900 | 3×10²⁰ | −0.167 | +334 | +350 | +324 | +338 | +351 | 8.25×10¹⁶ |
| 900 | 10²¹ | −0.062 | +232 | +250 | +223 | +237 | +247 | 2.70×10¹⁷ |

With four different tenths of the k-points left out of the fit, the mean S at 300 K and 10¹⁹ holes per cm³ is +490.5, +489.8, +490.7 and +490.2.

With electrons, BoltzTraP2's sums give the following, with S in μV/K:

| T (K) | Net doping per cm³ | Fermi level into the band (eV) | S xx | S yy | S zz | Mean S | Mean S in the second model | σ/τ (S/(m s)) |
| --- | --- | --- | --- | --- | --- | --- | --- | --- |
| 300 | 10¹⁷ | −0.177 | −788 | −797 | −780 | −786 | −724 | 1.08×10¹⁵ |
| 300 | 3×10¹⁷ | −0.148 | −694 | −703 | −685 | −691 | −630 | 3.24×10¹⁵ |
| 300 | 10¹⁸ | −0.117 | −590 | −599 | −582 | −587 | −526 | 1.08×10¹⁶ |
| 300 | 3×10¹⁸ | −0.088 | −496 | −504 | −487 | −493 | −432 | 3.24×10¹⁶ |
| 300 | 10¹⁹ | −0.057 | −393 | −401 | −384 | −390 | −329 | 1.07×10¹⁷ |
| 300 | 3×10¹⁹ | −0.027 | −300 | −308 | −292 | −297 | −237 | 3.17×10¹⁷ |
| 300 | 10²⁰ | +0.010 | −203 | −208 | −194 | −198 | −143 | 1.00×10¹⁸ |
| 300 | 3×10²⁰ | +0.052 | −119 | −119 | −113 | −113 | −71 | 2.59×10¹⁸ |
| 300 | 10²¹ | +0.124 | −15 | −5 | −27 | −16 | −35 | 5.15×10¹⁸ |
| 600 | 10¹⁷ | −0.413 | −851 | −846 | −850 | −845 | −816 | 7.03×10¹⁴ |
| 600 | 3×10¹⁷ | −0.357 | −757 | −751 | −755 | −750 | −721 | 2.11×10¹⁵ |
| 600 | 10¹⁸ | −0.294 | −653 | −648 | −651 | −647 | −617 | 7.02×10¹⁵ |
| 600 | 3×10¹⁸ | −0.237 | −558 | −553 | −557 | −552 | −523 | 2.10×10¹⁶ |
| 600 | 10¹⁹ | −0.175 | −455 | −449 | −453 | −448 | −419 | 6.99×10¹⁶ |
| 600 | 3×10¹⁹ | −0.117 | −360 | −354 | −359 | −354 | −326 | 2.07×10¹⁷ |
| 600 | 10²⁰ | −0.051 | −256 | −250 | −256 | −250 | −225 | 6.64×10¹⁷ |
| 600 | 3×10²⁰ | +0.017 | −160 | −152 | −162 | −155 | −139 | 1.78×10¹⁸ |
| 600 | 10²¹ | +0.119 | −48 | −33 | −57 | −49 | −59 | 3.95×10¹⁸ |
| 900 | 10¹⁷ | −0.666 | −880 | −870 | −881 | −875 | −859 | 5.12×10¹⁴ |
| 900 | 3×10¹⁷ | −0.581 | −786 | −776 | −787 | −781 | −765 | 1.54×10¹⁵ |
| 900 | 10¹⁸ | −0.487 | −682 | −672 | −683 | −677 | −661 | 5.12×10¹⁵ |
| 900 | 3×10¹⁸ | −0.402 | −587 | −577 | −588 | −583 | −566 | 1.53×10¹⁶ |
| 900 | 10¹⁹ | −0.308 | −484 | −473 | −485 | −479 | −463 | 5.10×10¹⁶ |
| 900 | 3×10¹⁹ | −0.222 | −389 | −378 | −390 | −384 | −368 | 1.52×10¹⁷ |
| 900 | 10²⁰ | −0.125 | −284 | −274 | −286 | −280 | −266 | 4.90×10¹⁷ |
| 900 | 3×10²⁰ | −0.030 | −188 | −176 | −190 | −185 | −174 | 1.35×10¹⁸ |
| 900 | 10²¹ | +0.103 | −81 | −66 | −85 | −82 | −78 | 3.30×10¹⁸ |

With four different tenths of the k-points left out of the fit, the mean S at 300 K and 10¹⁹ electrons per cm³ is −388.4, −388.4, −388.9 and −390.1.

### Ordering F3-376

#### From the bands alone

The Seebeck coefficient S is the mean entropy that a carrier takes with it, over its charge. It depends on how the time between collisions changes with energy, and not on its size, so with few carriers, all of one kind, the bands nearly settle it. Rigid bands are filled to each doping. Two simple models show how much it hangs on the scattering: one time for all carriers, and a rate in proportion to the density of states, as sound waves give. σ/τ is the conductivity for each second of that one time. A mean S is tr(σS)/tr σ, in which each direction counts by its conductivity, so off-diagonal terms can put it outside the three entries shown. The second model's rate can turn the sign of S, which is that model's doing and no prediction. Where heat excites about as many carriers as the doping gives, electrons and holes cancel in S, which then hangs on the gap and on the ratio of their times.

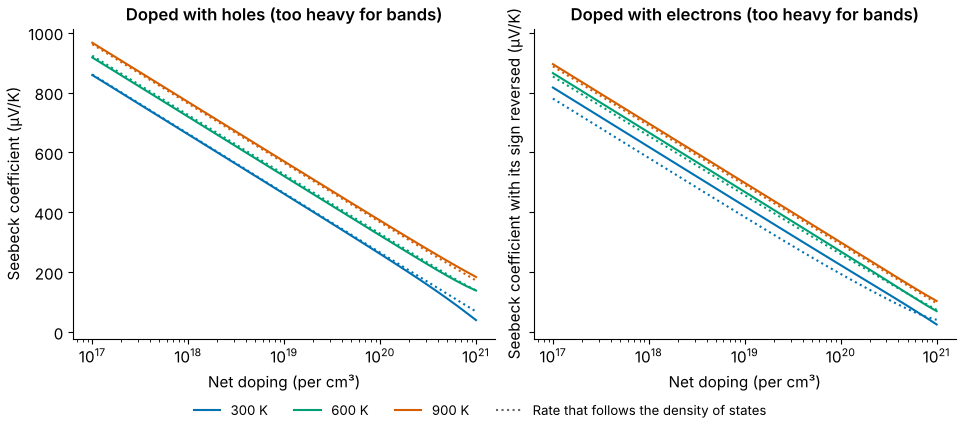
The Seebeck coefficient of ordering F3-376 of Ba3Sr2PbSe6O18 (F3) from its bands alone, for grains side by side. Solid lines give every carrier the same time between collisions, and dotted ones a rate of scattering in proportion to the density of states. Where the carriers are too heavy for bands, the values are only formal.

With holes, which are too heavy for band transport, so that these are formal values, BoltzTraP2's sums give the following, with S in μV/K:

| T (K) | Net doping per cm³ | Fermi level into the band (eV) | S xx | S yy | S zz | Mean S | Mean S in the second model | σ/τ (S/(m s)) |
| --- | --- | --- | --- | --- | --- | --- | --- | --- |
| 300 | 10¹⁷ | −0.227 | +853 | +888 | +848 | +859 | +861 | 1.35×10¹⁴ |
| 300 | 3×10¹⁷ | −0.198 | +759 | +794 | +754 | +764 | +766 | 4.04×10¹⁴ |
| 300 | 10¹⁸ | −0.167 | +655 | +690 | +650 | +660 | +662 | 1.35×10¹⁵ |
| 300 | 3×10¹⁸ | −0.139 | +560 | +596 | +555 | +566 | +568 | 4.03×10¹⁵ |
| 300 | 10¹⁹ | −0.107 | +456 | +492 | +451 | +462 | +464 | 1.34×10¹⁶ |
| 300 | 3×10¹⁹ | −0.079 | +361 | +397 | +356 | +366 | +369 | 3.98×10¹⁶ |
| 300 | 10²⁰ | −0.046 | +255 | +292 | +250 | +261 | +266 | 1.28×10¹⁷ |
| 300 | 3×10²⁰ | −0.014 | +154 | +193 | +149 | +161 | +171 | 3.47×10¹⁷ |
| 300 | 10²¹ | +0.034 | +22 | +80 | +19 | +40 | +69 | 7.49×10¹⁷ |
| 600 | 10¹⁷ | −0.486 | +894 | +958 | +900 | +917 | +923 | 8.02×10¹³ |
| 600 | 3×10¹⁷ | −0.429 | +799 | +863 | +805 | +823 | +829 | 2.41×10¹⁴ |
| 600 | 10¹⁸ | −0.367 | +696 | +760 | +701 | +719 | +725 | 8.02×10¹⁴ |
| 600 | 3×10¹⁸ | −0.310 | +601 | +665 | +607 | +625 | +630 | 2.40×10¹⁵ |
| 600 | 10¹⁹ | −0.248 | +497 | +561 | +503 | +521 | +527 | 8.00×10¹⁵ |
| 600 | 3×10¹⁹ | −0.190 | +402 | +467 | +408 | +426 | +432 | 2.39×10¹⁶ |
| 600 | 10²⁰ | −0.126 | +298 | +364 | +304 | +323 | +329 | 7.79×10¹⁶ |
| 600 | 3×10²⁰ | −0.065 | +202 | +271 | +210 | +230 | +235 | 2.20×10¹⁷ |
| 600 | 10²¹ | +0.017 | +102 | +177 | +118 | +139 | +139 | 6.05×10¹⁷ |
| 900 | 10¹⁷ | −0.759 | +941 | +995 | +953 | +966 | +961 | 6.30×10¹³ |
| 900 | 3×10¹⁷ | −0.673 | +847 | +900 | +858 | +872 | +867 | 1.89×10¹⁴ |
| 900 | 10¹⁸ | −0.580 | +743 | +797 | +755 | +768 | +763 | 6.30×10¹⁴ |
| 900 | 3×10¹⁸ | −0.495 | +649 | +702 | +660 | +674 | +669 | 1.89×10¹⁵ |
| 900 | 10¹⁹ | −0.401 | +545 | +598 | +556 | +570 | +565 | 6.29×10¹⁵ |
| 900 | 3×10¹⁹ | −0.316 | +450 | +504 | +462 | +476 | +470 | 1.88×10¹⁶ |
| 900 | 10²⁰ | −0.221 | +347 | +400 | +359 | +373 | +367 | 6.20×10¹⁶ |
| 900 | 3×10²⁰ | −0.131 | +254 | +306 | +267 | +280 | +273 | 1.80×10¹⁷ |
| 900 | 10²¹ | −0.020 | +160 | +204 | +175 | +184 | +172 | 5.46×10¹⁷ |

With four different tenths of the k-points left out of the fit, the mean S at 300 K and 10¹⁹ holes per cm³ is +461.4, +461.6, +460.7 and +461.3.

With electrons, which are too heavy for band transport, so that these are formal values, BoltzTraP2's sums give the following, with S in μV/K:

| T (K) | Net doping per cm³ | Fermi level into the band (eV) | S xx | S yy | S zz | Mean S | Mean S in the second model | σ/τ (S/(m s)) |
| --- | --- | --- | --- | --- | --- | --- | --- | --- |
| 300 | 10¹⁷ | −0.189 | −828 | −821 | −814 | −817 | −780 | 9.04×10¹⁴ |
| 300 | 3×10¹⁷ | −0.160 | −733 | −726 | −720 | −722 | −685 | 2.71×10¹⁵ |
| 300 | 10¹⁸ | −0.129 | −630 | −623 | −616 | −619 | −582 | 9.03×10¹⁵ |
| 300 | 3×10¹⁸ | −0.100 | −535 | −528 | −522 | −524 | −487 | 2.71×10¹⁶ |
| 300 | 10¹⁹ | −0.069 | −431 | −424 | −419 | −420 | −384 | 9.00×10¹⁶ |
| 300 | 3×10¹⁹ | −0.039 | −337 | −329 | −326 | −326 | −292 | 2.68×10¹⁷ |
| 300 | 10²⁰ | −0.004 | −233 | −225 | −227 | −223 | −194 | 8.71×10¹⁷ |
| 300 | 3×10²⁰ | +0.036 | −138 | −128 | −146 | −130 | −112 | 2.41×10¹⁸ |
| 300 | 10²¹ | +0.109 | −24 | −7 | −58 | −25 | −41 | 5.45×10¹⁸ |
| 600 | 10¹⁷ | −0.428 | −869 | −856 | −894 | −865 | −854 | 6.63×10¹⁴ |
| 600 | 3×10¹⁷ | −0.371 | −775 | −762 | −799 | −770 | −759 | 1.99×10¹⁵ |
| 600 | 10¹⁸ | −0.309 | −671 | −658 | −695 | −667 | −655 | 6.63×10¹⁵ |
| 600 | 3×10¹⁸ | −0.252 | −576 | −563 | −601 | −572 | −561 | 1.99×10¹⁶ |
| 600 | 10¹⁹ | −0.189 | −472 | −459 | −497 | −468 | −457 | 6.61×10¹⁶ |
| 600 | 3×10¹⁹ | −0.131 | −377 | −364 | −403 | −373 | −363 | 1.97×10¹⁷ |
| 600 | 10²⁰ | −0.066 | −272 | −259 | −300 | −269 | −260 | 6.40×10¹⁷ |
| 600 | 3×10²⁰ | +0.001 | −174 | −160 | −208 | −173 | −169 | 1.78×10¹⁸ |
| 600 | 10²¹ | +0.103 | −59 | −43 | −113 | −70 | −74 | 4.43×10¹⁸ |
| 900 | 10¹⁷ | −0.682 | −892 | −880 | −929 | −895 | −888 | 5.21×10¹⁴ |
| 900 | 3×10¹⁷ | −0.596 | −798 | −785 | −835 | −800 | −793 | 1.56×10¹⁵ |
| 900 | 10¹⁸ | −0.503 | −694 | −681 | −731 | −697 | −689 | 5.21×10¹⁵ |
| 900 | 3×10¹⁸ | −0.418 | −599 | −587 | −637 | −602 | −595 | 1.56×10¹⁶ |
| 900 | 10¹⁹ | −0.324 | −495 | −483 | −533 | −498 | −491 | 5.20×10¹⁶ |
| 900 | 3×10¹⁹ | −0.238 | −400 | −388 | −438 | −404 | −396 | 1.55×10¹⁷ |
| 900 | 10²⁰ | −0.141 | −296 | −283 | −335 | −300 | −293 | 5.06×10¹⁷ |
| 900 | 3×10²⁰ | −0.046 | −199 | −186 | −241 | −205 | −199 | 1.43×10¹⁸ |
| 900 | 10²¹ | +0.085 | −91 | −78 | −139 | −104 | −96 | 3.85×10¹⁸ |

With four different tenths of the k-points left out of the fit, the mean S at 300 K and 10¹⁹ electrons per cm³ is −418.8, −419.1, −419.3 and −421.1.

#### Limits

The error bar on a Seebeck coefficient from the bands alone is its largest change when a tenth of the k-points is left out of the fit. That covers the sampling alone, and not the functional or the model. Along (0.01, 0.31, 0.95) and [1 0 0] the electrons' mass is over 3, so their motion that way would be by hopping, and band transport's values along it aren't to be believed. Spin–orbit coupling is left out of F3-1, F3-89 and F3-376, though heavy elements make up much of a band edge in the run that relaxed the cell, so that side's mass is uncertain. No power factor of F3-1 is given for holes. The holes' conductivity mass is over 3 electron masses, so they would go only about an atomic spacing between collisions, and band transport doesn't describe them. No power factor of F3-1 is given for electrons. It would need the static permittivity and the elastic constants of this cell from DFT. The holes are so heavy that they may hop, and the Seebeck coefficient of a band then doesn't apply. The bands are taken as rigid, and as they are at 0 K. Whether the crystal can be doped so far, or survives these temperatures, isn't decided here.
